# Simulated properties of Na2Li2TiSiF12, polymorph F1

The nominal charges in Na2Li2TiSiF12 are Na +1, Li +1, Ti +4, Si +4 and F -1. A structure search gave the polymorphs and their orderings their names. “The learned potential” is the interatomic potential of that search. PET-MAD and PET-OMat are open learned potentials, and are named wherever they're used. Our DFT code, like VASP, is a plane-wave DFT code. These logs supplement a report on the compound, whose other calculations supply the inputs that aren't derived here.

S16, one ordering of polymorph F1, as relaxed in r²SCAN+rVV10 with no U, in fractional coordinates:
C2; a 9.532, b 17.250, c 6.874, α 90.0, β 133.9, γ 90.0
Na 2b 0.000 0.695 0.500
Na 2a 0.500 0.803 0.000
Na 2b 0.500 0.690 0.500
Na 2a 0.000 0.811 0.000
Li 4c 0.244 0.976 0.994
Li 4c 0.260 0.523 0.512
Ti 2b 0.500 0.879 0.500
Ti 2a 0.000 0.619 0.000
Si 2b 0.000 0.882 0.500
Si 2a 0.500 0.619 0.000
F 4c 0.170 0.812 0.634
F 4c 0.320 0.800 0.363
F 4c 0.301 0.954 0.333
F 4c 0.174 0.953 0.642
F 4c 0.737 0.608 0.690
F 4c 0.740 0.616 0.285
F 4c 0.533 0.549 0.859
F 4c 0.449 0.887 0.187
F 4c 0.969 0.543 0.168
F 4c 0.538 0.689 0.868
F 4c 0.959 0.697 0.139
F 4c 0.043 0.886 0.783
Na has 6 F at 2.17–2.35 Å; Li has 6 F at 1.94–2.13 Å; Ti has 6 F at 1.85–1.89 Å; Si has 6 F at 1.69–1.71 Å.
By those neighbours, the Na polyhedra share corners with one another and form sheets; the Li polyhedra share corners with one another and form sheets; no two Ti share an anion; no two Si share an anion. All the bonds between cations and anions together form a three-dimensional network.

F1-2, one ordering of polymorph F1, as relaxed in r²SCAN+rVV10 with no U, in fractional coordinates:
P2; a 4.759, b 8.641, c 4.953, α 90.0, β 91.3, γ 90.0
Na 1d 0.500 0.895 0.500
Na 1a 0.000 0.122 0.000
Li 1c 0.500 0.443 0.000
Li 1b 0.000 0.538 0.500
Ti 1a 0.000 0.738 0.000
Si 1d 0.500 0.262 0.500
F 2e 0.708 0.122 0.635
F 2e 0.291 0.400 0.353
F 2e 0.784 0.721 0.685
F 2e 0.225 0.583 0.843
F 2e 0.695 0.268 0.219
F 2e 0.222 0.895 0.862
Na has 6 F at 2.21–2.34 Å; Li has 6 F at 1.93–2.11 Å; Ti has 6 F at 1.86–1.89 Å; Si has 6 F at 1.69–1.71 Å.
By those neighbours, the Na polyhedra share corners with one another and form sheets; the Li polyhedra share corners with one another and form sheets; no two Ti share an anion; no two Si share an anion. All the bonds between cations and anions together form a three-dimensional network.

F1-1, one ordering of polymorph F1, as relaxed in r²SCAN+rVV10 with no U, in fractional coordinates:
P21212; a 4.766, b 4.953, c 17.261, α 90.0, β 90.0, γ 90.0
Na 2a 0.500 0.500 0.314
Na 2a 0.500 0.500 0.799
Li 2b 0.500 0.000 0.024
Li 2b 0.000 0.500 0.477
Ti 2a 0.500 0.500 0.123
Si 2a 0.500 0.500 0.615
F 4c 0.778 0.862 0.798
F 4c 0.214 0.688 0.885
F 4c 0.772 0.838 0.954
F 4c 0.697 0.783 0.611
F 4c 0.794 0.866 0.316
F 4c 0.794 0.856 0.455
Na has 6 F at 2.21–2.32 Å; Li has 6 F at 1.95–2.09 Å; Ti has 6 F at 1.86–1.89 Å; Si has 6 F at 1.69–1.71 Å.
By those neighbours, the Na polyhedra share corners with one another and form sheets; the Li polyhedra share corners with one another and form sheets; no two Ti share an anion; no two Si share an anion. All the bonds between cations and anions together form a three-dimensional network.

A calculation below may use another cell or other axes, or relax the structure again.

## Charges and bonding of Na2Li2TiSiF12 in polymorph F1

Values are weighted means over 2 orderings of this polymorph, ordering F1-2 (P2) (53%) and ordering F1-1 (P21212) (47%), which together stand for 100% of its weight at 300 K. Each one's share includes the orderings that it stands for, which have no DFT of their own.

Bader's analysis divides space at the surfaces across which the electron density has no gradient, so that each nucleus has a basin. The basins were found in the density of all electrons, rebuilt from the projector-augmented waves, with the weights of Yu and Trinkle in critic2. The smooth valence density was then added up in them, since a grid can't resolve the cusps at the nuclei.

### Ordering F1-2 (P2)

The cell has 18 atoms, and these vectors in Å, which fix the axes x, y and z and all fractional coordinates: a₁ = (-4.7590, 0.0000, -0.0032); a₂ = (0.1126, 0.0000, -4.9520); a₃ = (0.0000, -8.6415, 0.0000). The density is that of r²SCAN+rVV10 in VASP at 600 eV, on a 5×5×3 mesh of k-points, and is tabulated on a grid of 80×90×150 points.

```
       N       E                     dE             d eps       ncg     rms          rms(c)
DAV:   1    -0.134371070051E+03   -0.13437E+03   -0.34752E+00  6624   0.255E+01    0.318E+00
DAV:   2    -0.134256951698E+03    0.11412E+00   -0.85785E-01  6794   0.170E+01    0.194E+00
DAV:   3    -0.134233838597E+03    0.23113E-01   -0.82646E-02  7464   0.417E+00    0.126E+00
DAV:   4    -0.134221792479E+03    0.12046E-01   -0.30553E-02  7580   0.251E+00    0.306E-01
DAV:   5    -0.134220460652E+03    0.13318E-02   -0.11977E-02  6202   0.109E+00    0.210E-01
DAV:   6    -0.134220331533E+03    0.12912E-03   -0.30144E-03  5740   0.783E-01    0.873E-02
DAV:   7    -0.134220022350E+03    0.30918E-03   -0.74797E-04  6586   0.340E-01    0.454E-02
DAV:   8    -0.134219976572E+03    0.45778E-04   -0.39739E-04  7068   0.246E-01    0.197E-02
DAV:   9    -0.134219986314E+03   -0.97420E-05   -0.16637E-04  5706   0.145E-01    0.181E-02
DAV:  10    -0.134219981019E+03    0.52949E-05   -0.46550E-06  3130   0.336E-02
   1 F= -.13421998E+03 E0= -.13421998E+03  d E =-.329858E-33
```

This is critic2's table, with the atoms in order of atomic number. Volumes are in bohr³, each of 0.14818 Å³. The last column has the valence electrons in each basin, and the columns cp, ncp and mult, which label the sites, aren't used. Nor are Pop and Lap, the sums of the whole density and its Laplacian, which the cusps spoil.

```
* Integrated atomic properties
# Integrable properties 1 to 4
# Id   cp   ncp   Name  Z   mult     Volume            Pop             Lap          electrons
  1    1    1      Li   3   --   2.01496311E+01  2.07907888E+00 -3.32198569E-03  2.07896141E+00
  2    2    2      Li   3   --   2.04239251E+01  2.07633611E+00  7.80357674E-03  2.07589520E+00
  3    3    3      F    9   --   9.93345378E+01  9.84198937E+00  2.58211743E-02  7.85596302E+00
  4    4    3      F    9   --   9.93345378E+01  9.84198937E+00  2.58211743E-02  7.85596302E+00
  5    5    4      F    9   --   9.29973362E+01  9.90254951E+00 -7.47240717E-02  7.86831358E+00
  6    6    4      F    9   --   9.29973362E+01  9.90254951E+00 -7.47240717E-02  7.86831358E+00
  7    7    5      F    9   --   9.66023918E+01  9.70159211E+00  3.55849455E-02  7.71670182E+00
  8    8    5      F    9   --   9.66023918E+01  9.70159211E+00  3.55849455E-02  7.71670182E+00
  9    9    6      F    9   --   9.52984866E+01  9.74970525E+00 -1.95430682E-02  7.74760938E+00
  10   10   7      F    9   --   9.36396527E+01  9.83938977E+00  4.88585772E-02  7.86303285E+00
  11   11   6      F    9   --   9.52984866E+01  9.74970525E+00 -1.95430682E-02  7.74760938E+00
  12   12   8      F    9   --   1.04988652E+02  9.69130783E+00 -5.48538356E-02  7.71202244E+00
  13   13   8      F    9   --   1.04988652E+02  9.69130783E+00 -5.48538356E-02  7.71202244E+00
  14   14   7      F    9   --   9.36396527E+01  9.83938977E+00  4.88585773E-02  7.86303285E+00
  15   15   9      Na   11  --   5.35164202E+01  1.02189137E+01  2.12110098E-02  6.09882558E+00
  16   16   10     Na   11  --   5.46595662E+01  1.01358155E+01  7.74652403E-02  6.09359639E+00
  17   17   11     Si   14  --   1.59941992E+01  1.10286150E+01 -3.47224587E-02  6.54865863E-01
  18   18   12     Ti   22  --   4.38751868E+01  2.02541461E+01  9.27717431E-03  9.47056618E+00
------------------------------------------------------------------------------------------------
  Sum                            1.37434104E+03  1.73245973E+02  3.52067507E-12  1.19999997E+02
```

critic2 took 2.7 s, reading the grids included, with 16 threads (Intel(R) Xeon(R) Processor).

The basins hold 120.000 of the cell's 120 valence electrons, and fill 203.66 of its 203.66 Å³. An atom's charge is the valence count that the calculation gives it, less the electrons N in its basin. Its radius is that of a sphere of the basin's volume.

| Site | Atoms | Fractional position | Valence | N | Charge (e) | Volume (Å³) | Radius (Å) |
| --- | --- | --- | --- | --- | --- | --- | --- |
| Na1 | 1 | 0.500 0.500 0.105 | 7 | 6.099 | +0.901 | 7.93 | 1.24 |
| Na2 | 1 | 0.000 0.000 0.877 | 7 | 6.094 | +0.906 | 8.10 | 1.25 |
| Li1 | 1 | 0.500 0.000 0.557 | 3 | 2.079 | +0.921 | 2.99 | 0.89 |
| Li2 | 1 | 0.000 0.500 0.462 | 3 | 2.076 | +0.924 | 3.03 | 0.90 |
| Ti | 1 | 0.000 0.000 0.262 | 12 | 9.471 | +2.529 | 6.50 | 1.16 |
| Si | 1 | 0.500 0.500 0.738 | 4 | 0.655 | +3.345 | 2.37 | 0.83 |
| F1 | 2 | 0.292 0.365 0.878 | 7 | 7.856 | -0.856 | 14.72 | 1.52 |
| F2 | 2 | 0.709 0.647 0.600 | 7 | 7.868 | -0.868 | 13.78 | 1.49 |
| F3 | 2 | 0.216 0.315 0.279 | 7 | 7.717 | -0.717 | 14.31 | 1.51 |
| F4 | 2 | 0.775 0.157 0.417 | 7 | 7.748 | -0.748 | 14.12 | 1.50 |
| F5 | 2 | 0.305 0.781 0.732 | 7 | 7.863 | -0.863 | 13.88 | 1.49 |
| F6 | 2 | 0.778 0.138 0.105 | 7 | 7.712 | -0.712 | 15.56 | 1.55 |

For an error bar the charges were found again in r²SCAN with lighter settings: 500 eV, a 2×2×1 mesh, a grid of 72×72×120 points and no rVV10.

```
* Integrated atomic properties
# Integrable properties 1 to 4
# Id   cp   ncp   Name  Z   mult     Volume            Pop             Lap          electrons
  1    1    1      Li   3   --   2.03171905E+01  2.08234421E+00  1.24170455E-02  2.07998958E+00
  2    2    2      Li   3   --   2.06803350E+01  2.07765049E+00  2.13647407E-03  2.07766769E+00
  3    3    3      F    9   --   9.91720889E+01  9.84706531E+00  7.91572980E-02  7.85549050E+00
  4    4    3      F    9   --   9.91720889E+01  9.84706531E+00  7.91572980E-02  7.85549050E+00
  5    5    4      F    9   --   9.29422176E+01  9.90293300E+00 -4.63710768E-02  7.86842711E+00
  6    6    4      F    9   --   9.29422176E+01  9.90293300E+00 -4.63710768E-02  7.86842711E+00
  7    7    5      F    9   --   9.65373639E+01  9.62989537E+00 -1.05239799E-01  7.71585745E+00
  8    8    5      F    9   --   9.65373639E+01  9.62989537E+00 -1.05239799E-01  7.71585745E+00
  9    9    6      F    9   --   9.53411323E+01  9.78804410E+00  7.65298822E-02  7.74736253E+00
  10   10   7      F    9   --   9.34814527E+01  9.93899355E+00 -1.39946061E-01  7.86256265E+00
  11   11   6      F    9   --   9.53411323E+01  9.78804410E+00  7.65298822E-02  7.74736253E+00
  12   12   8      F    9   --   1.04903818E+02  9.72394163E+00  6.65074471E-02  7.71069633E+00
  13   13   8      F    9   --   1.04903818E+02  9.72394163E+00  6.65074471E-02  7.71069633E+00
  14   14   7      F    9   --   9.34814527E+01  9.93899355E+00 -1.39946061E-01  7.86256265E+00
  15   15   9      Na   11  --   5.38421435E+01  1.01047582E+01 -6.47684583E-02  6.09953783E+00
  16   16   10     Na   11  --   5.49682020E+01  1.02408549E+01 -1.74849855E-02  6.09437631E+00
  17   17   11     Si   14  --   1.59491017E+01  1.06893190E+01  1.59215156E-01  6.53817783E-01
  18   18   12     Ti   22  --   4.38279220E+01  1.92734557E+01  4.72093880E-02  9.47382493E+00
------------------------------------------------------------------------------------------------
  Sum                            1.37434104E+03  1.72130128E+02 -2.51307308E-12  1.20000007E+02
```

critic2 took 2.3 s, reading the grids included, with 16 threads (Intel(R) Xeon(R) Processor @ 2.80GHz).

Then they were found with those settings in the hybrid HSE06.

```
       N       E                     dE             d eps       ncg     rms          rms(c)
DAV:   1    -0.127502740271E+03   -0.12750E+03   -0.10961E+00   796   0.147E+01    0.159E+00
DAV:   2    -0.127484147708E+03    0.18593E-01   -0.12724E-01  1008   0.401E+00    0.112E+00
DAV:   3    -0.127474790250E+03    0.93575E-02   -0.22923E-02   976   0.184E+00    0.847E-01
DAV:   4    -0.127474409997E+03    0.38025E-03   -0.41278E-03   764   0.832E-01    0.658E-01
DAV:   5    -0.127473697388E+03    0.71261E-03   -0.22874E-03   584   0.489E-01    0.486E-01
DAV:   6    -0.127473379043E+03    0.31835E-03   -0.88907E-04   420   0.332E-01    0.360E-01
DAV:   7    -0.127473262910E+03    0.11613E-03   -0.40606E-04   312   0.282E-01    0.269E-01
DAV:   8    -0.127473212820E+03    0.50091E-04   -0.31382E-04   308   0.284E-01    0.203E-01
DAV:   9    -0.127473195478E+03    0.17342E-04   -0.26764E-04   308   0.256E-01    0.154E-01
DAV:  10    -0.127473194383E+03    0.10955E-05   -0.22415E-04   308   0.247E-01    0.117E-01
DAV:  11    -0.127473200481E+03   -0.60979E-05   -0.18901E-04   320   0.215E-01    0.894E-02
DAV:  12    -0.127473208710E+03   -0.82299E-05   -0.15220E-04   308   0.205E-01    0.684E-02
DAV:  13    -0.127473216909E+03   -0.81991E-05   -0.12221E-04   292   0.173E-01    0.530E-02
DAV:  14    -0.127473224112E+03   -0.72027E-05   -0.95322E-05   284   0.162E-01
   1 F= -.12747322E+03 E0= -.12747322E+03  d E =-.115988E-23
```

```
* Integrated atomic properties
# Integrable properties 1 to 4
# Id   cp   ncp   Name  Z   mult     Volume            Pop             Lap          electrons
  1    1    1      Li   3   --   2.04180489E+01  2.08298091E+00  1.23149120E-02  2.08062821E+00
  2    2    2      Li   3   --   2.07935269E+01  2.07868321E+00  2.13418352E-03  2.07871941E+00
  3    3    3      F    9   --   9.91068209E+01  9.84471367E+00  7.93621311E-02  7.85309747E+00
  4    4    3      F    9   --   9.91067585E+01  9.84471312E+00  7.93682031E-02  7.85309734E+00
  5    5    4      F    9   --   9.28411539E+01  9.90035924E+00 -4.50212391E-02  7.86555852E+00
  6    6    4      F    9   --   9.28411256E+01  9.90035946E+00 -4.50177806E-02  7.86555878E+00
  7    7    5      F    9   --   9.66116020E+01  9.64420560E+00 -1.08617260E-01  7.73039867E+00
  8    8    5      F    9   --   9.66116262E+01  9.64420641E+00 -1.08623722E-01  7.73039891E+00
  9    9    6      F    9   --   9.53981992E+01  9.80014215E+00  6.97870003E-02  7.75957949E+00
  10   10   7      F    9   --   9.34016750E+01  9.93639425E+00 -1.29773260E-01  7.85968704E+00
  11   11   6      F    9   --   9.53982033E+01  9.80014342E+00  6.97851587E-02  7.75957828E+00
  12   12   8      F    9   --   1.05067337E+02  9.73857162E+00  6.91995370E-02  7.72562607E+00
  13   13   8      F    9   --   1.05067371E+02  9.73857059E+00  6.91972795E-02  7.72562743E+00
  14   14   7      F    9   --   9.34016990E+01  9.93639473E+00 -1.29775920E-01  7.85968695E+00
  15   15   9      Na   11  --   5.38943349E+01  1.01038386E+01 -6.48026814E-02  6.09889232E+00
  16   16   10     Na   11  --   5.50687059E+01  1.02400728E+01 -2.14294095E-02  6.09362239E+00
  17   17   11     Si   14  --   1.60827805E+01  1.07052344E+01  1.54443907E-01  6.69039464E-01
  18   18   12     Ti   22  --   4.32300735E+01  1.91905644E+01  4.74689599E-02  9.39121050E+00
------------------------------------------------------------------------------------------------
  Sum                            1.37434104E+03  1.72130149E+02 -1.55685881E-12  1.20000007E+02
```

The error bar is the root of the sum of the squares of the two changes in each element's mean. It covers the settings and the choice between these two functionals, and not the choice of how to divide space.

| Element | First run (e) | Lighter settings (e) | HSE06 (e) | ± |
| --- | --- | --- | --- | --- |
| Na | +0.904 | +0.903 | +0.904 | 0.001 |
| Li | +0.923 | +0.921 | +0.920 | 0.002 |
| Ti | +2.529 | +2.526 | +2.609 | 0.083 |
| Si | +3.345 | +3.346 | +3.331 | 0.015 |
| F | -0.794 | -0.793 | -0.799 | 0.006 |

Hirshfeld's rule divides space otherwise. It shares the density at each point among the atoms in proportion to their free, neutral densities, and usually gives smaller charges. Here it was applied to the smooth valence density of the first run.

```
* Integrated atomic properties
# Integrable properties 1 to 4
# Id   cp   ncp   Name  Z   mult     Volume            Pop             Lap          electrons
  1    1    1      Li   3   --   7.52565460E+01  2.81735326E+00  3.15234404E+00  2.80155868E+00
  2    2    2      Li   3   --   7.48788169E+01  2.81757350E+00  3.14793072E+00  2.80395645E+00
  3    3    3      F    9   --   6.27841075E+01  9.15225513E+00 -2.49792599E+00  7.16047197E+00
  4    4    3      F    9   --   6.27841075E+01  9.15225513E+00 -2.49792599E+00  7.16047197E+00
  5    5    4      F    9   --   5.92263818E+01  9.18359162E+00 -2.65755379E+00  7.14687093E+00
  6    6    4      F    9   --   5.92263818E+01  9.18359162E+00 -2.65755379E+00  7.14687093E+00
  7    7    5      F    9   --   6.24408483E+01  9.17545752E+00 -2.15717824E+00  7.19138204E+00
  8    8    5      F    9   --   6.24408483E+01  9.17545752E+00 -2.15717824E+00  7.19138204E+00
  9    9    6      F    9   --   6.15646971E+01  9.20294447E+00 -2.23087367E+00  7.20381476E+00
  10   10   7      F    9   --   6.00494267E+01  9.13268864E+00 -2.57342623E+00  7.15159681E+00
  11   11   6      F    9   --   6.15646971E+01  9.20294447E+00 -2.23087367E+00  7.20381476E+00
  12   12   8      F    9   --   6.58921386E+01  9.18072529E+00 -2.08061882E+00  7.20132668E+00
  13   13   8      F    9   --   6.58921386E+01  9.18072529E+00 -2.08061882E+00  7.20132668E+00
  14   14   7      F    9   --   6.00494267E+01  9.13268864E+00 -2.57342623E+00  7.15159681E+00
  15   15   9      Na   11  --   1.15962883E+02  1.08470335E+01  2.58467169E+00  6.72842735E+00
  16   16   10     Na   11  --   1.18294829E+02  1.07619668E+01  2.62138716E+00  6.72037113E+00
  17   17   11     Si   14  --   1.02785221E+02  1.38794828E+01  9.53284091E+00  3.54983441E+00
  18   18   12     Ti   22  --   1.43247546E+02  2.20672377E+01  7.35597898E+00  1.12849224E+01
------------------------------------------------------------------------------------------------
  Sum                            1.37434104E+03  1.73245973E+02 -1.05044862E-11  1.19999997E+02
```

critic2 took 10.6 s, reading the grids included, with 16 threads (Intel(R) Xeon(R) Processor).

| Element | Valence | Mean N | Hirshfeld charge (e) | Bader charge (e) |
| --- | --- | --- | --- | --- |
| Na | 7 | 6.724 | +0.276 | +0.904 |
| Li | 3 | 2.803 | +0.197 | +0.923 |
| Ti | 12 | 11.285 | +0.715 | +2.529 |
| Si | 4 | 3.550 | +0.450 | +3.345 |
| F | 7 | 7.176 | -0.176 | -0.794 |

The nominal charges are oxidation states that were assumed with the composition, and not calculated, so they need not be this structure's. Against them the mean Bader charges are Na +0.90 for +1 (90%), Li +0.92 for +1 (92%), Ti +2.53 for +4 (63%), Si +3.35 for +4 (84%) and F -0.79 for -1 (79%).

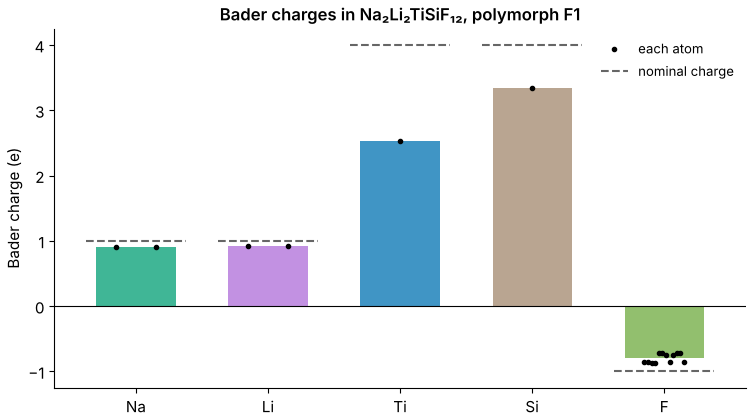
Ordering F1-2 (P2). The Bader charge of each atom (dots) and each element's mean (bars), with the assumed nominal charges (dashed).

Neighbours are pairs with no third atom in the sphere that they span, and within 1.2 times either atom's nearest distance, with each distance scaled by the two covalent radii. A contact with under a fifth of the density of the densest one between the same elements is left out, as is one whose line dips twice. Along each pair's straight line the density of all electrons was interpolated, and its least value found. That lies close to the bond critical point of an unbent bond. It is low where closed shells touch, and higher where electrons are shared. Its place divides the distance into two radii.

| Pair | Distance (Å) | In the cell | Least density (e/Å³) | First radius (Å) | Second radius (Å) |
| --- | --- | --- | --- | --- | --- |
| Ti–F3 | 1.857 | 2 | 0.833 | 0.95 | 0.91 |
| Ti–F6 | 1.858 | 2 | 0.830 | 0.95 | 0.91 |
| Ti–F4 | 1.892 | 2 | 0.754 | 0.96 | 0.93 |
| Si–F1 | 1.689 | 2 | 0.802 | 0.69 | 1.00 |
| Si–F5 | 1.691 | 2 | 0.797 | 0.69 | 1.00 |
| Si–F2 | 1.711 | 2 | 0.753 | 0.70 | 1.01 |
| Na1–F3 | 2.206 | 2 | 0.156 | 1.01 | 1.19 |
| Na2–F5 | 2.224 | 2 | 0.146 | 1.02 | 1.20 |
| Na1–F6 | 2.253 | 2 | 0.136 | 1.04 | 1.22 |
| Na2–F1 | 2.255 | 2 | 0.136 | 1.04 | 1.22 |
| Na1–F1 | 2.289 | 2 | 0.128 | 1.05 | 1.24 |
| Na2–F6 | 2.341 | 2 | 0.110 | 1.08 | 1.26 |
| Li1–F4 | 1.932 | 2 | 0.161 | 0.75 | 1.18 |
| Li2–F2 | 1.975 | 2 | 0.140 | 0.77 | 1.20 |
| Li2–F4 | 2.026 | 2 | 0.125 | 0.77 | 1.26 |
| Li1–F2 | 2.065 | 2 | 0.112 | 0.78 | 1.28 |
| Li1–F5 | 2.068 | 2 | 0.112 | 0.79 | 1.28 |
| Li2–F3 | 2.109 | 2 | 0.098 | 0.80 | 1.31 |

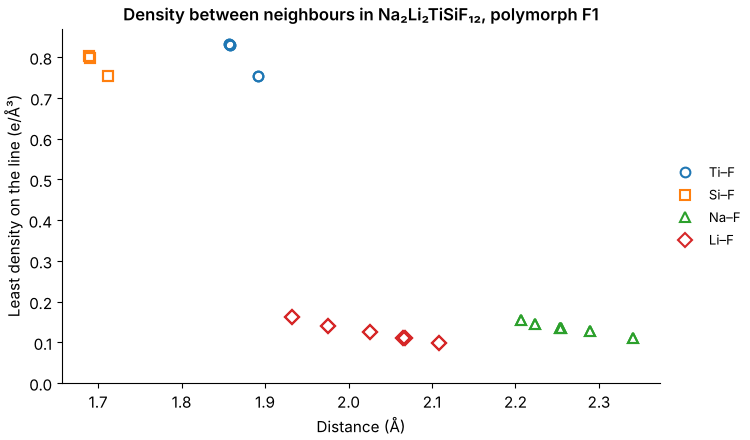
Ordering F1-2 (P2). The least electron density on the straight line between each pair of neighbours, against their distance.

This is the density in e/Å³ along the densest contact of each pair of elements, against the share of the way from the first atom to the second.

| Share | Ti–F, 1.86 Å | Si–F, 1.69 Å | Na–F, 2.21 Å | Li–F, 1.93 Å |
| --- | --- | --- | --- | --- |
| 0.15 | 15.9 | 31.8 | 12.8 | 4.18 |
| 0.20 | 10.1 | 12.5 | 5.58 | 1.62 |
| 0.25 | 7.29 | 4.7 | 2.34 | 0.666 |
| 0.30 | 4.54 | 1.92 | 0.992 | 0.305 |
| 0.35 | 2.63 | 1.02 | 0.441 | 0.18 |
| 0.40 | 1.54 | 0.809 | 0.225 | 0.164 |
| 0.45 | 1.01 | 0.846 | 0.158 | 0.208 |
| 0.50 | 0.837 | 1.01 | 0.173 | 0.307 |
| 0.55 | 0.911 | 1.31 | 0.257 | 0.484 |
| 0.60 | 1.22 | 1.79 | 0.431 | 0.795 |
| 0.65 | 1.8 | 2.52 | 0.77 | 1.34 |
| 0.70 | 2.79 | 3.67 | 1.42 | 2.28 |
| 0.75 | 4.42 | 5.4 | 2.63 | 3.88 |
| 0.80 | 6.91 | 7.82 | 4.84 | 6.46 |
| 0.85 | 10.2 | 10.9 | 8.41 | 10.1 |

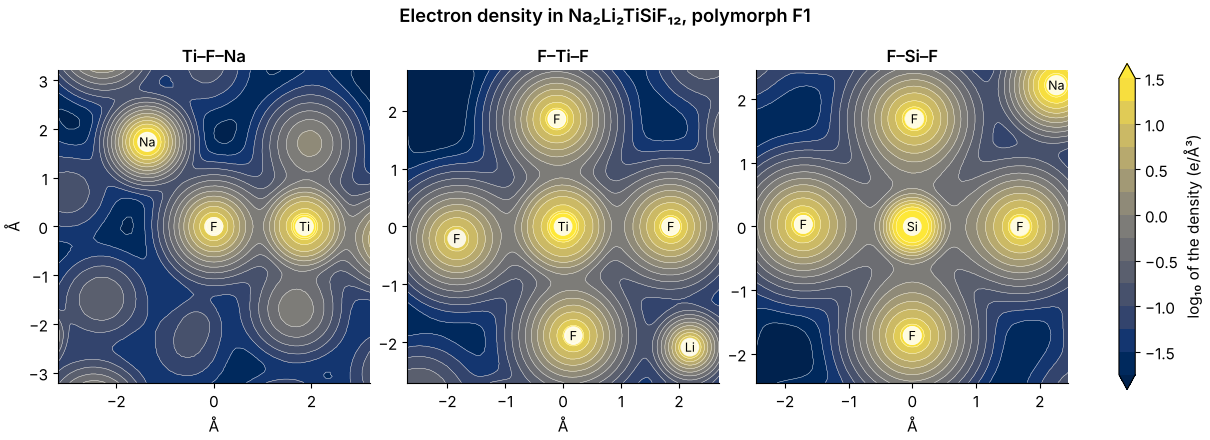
Ordering F1-2 (P2). The density of all electrons in planes through Ti–F–Na, F–Ti–F and F–Si–F, with contours a quarter of a decade apart. Atoms within 0.35 Å of a plane are labelled.

The electron localisation function, ELF, is near 1 where electrons pair, 0.5 in a uniform gas, and near 0 between closed shells. It was found from the smooth valence orbitals on a grid of 30×30×54 points, so it is only qualitative near a nucleus, and means nothing inside the cores. These are its values along the same lines.

| Share | Ti–F | Si–F | Na–F | Li–F |
| --- | --- | --- | --- | --- |
| 0.25 | 0.84 | 0.20 | 0.31 | 0.69 |
| 0.30 | 0.82 | 0.37 | 0.32 | 0.18 |
| 0.35 | 0.69 | 0.56 | 0.18 | 0.02 |
| 0.40 | 0.44 | 0.69 | 0.05 | 0.02 |
| 0.45 | 0.21 | 0.76 | 0.02 | 0.14 |
| 0.50 | 0.17 | 0.79 | 0.06 | 0.44 |
| 0.55 | 0.32 | 0.82 | 0.30 | 0.68 |
| 0.60 | 0.57 | 0.83 | 0.61 | 0.79 |
| 0.65 | 0.77 | 0.83 | 0.77 | 0.83 |
| 0.70 | 0.82 | 0.81 | 0.83 | 0.85 |
| 0.75 | 0.80 | 0.77 | 0.85 | 0.84 |

| Pair | Mean ELF where the density is least |
| --- | --- |
| Ti–F | 0.18 |
| Si–F | 0.70 |
| Na–F | 0.02 |
| Li–F | 0.01 |

Only the outer shell of Si counts in this ELF, which raises it beside that element even where a bond is ionic. A high value there doesn't show covalent bonding.

Its maxima above 0.6 that lie over 0.45 Å from every nucleus mark bonding pairs, lone pairs, or the closed outer shell of an anion or a cation. One this close to a heavy atom can lie inside its core. In a void with almost no density the function is unreliable. Those over 0.5 Å beyond the nearest atom's covalent radius aren't listed. This is the highest beside each site.

| Nearest site | ELF | Fractional position | Distance (Å) | Next nearest | Its distance (Å) |
| --- | --- | --- | --- | --- | --- |
| F5 | 0.86 | 0.800 0.233 0.759 | 0.56 | Na2 | 1.83 |
| F1 | 0.86 | 0.233 0.267 0.870 | 0.56 | Na2 | 1.71 |
| F2 | 0.85 | 0.200 0.400 0.574 | 0.54 | Li2 | 1.45 |
| F4 | 0.85 | 0.800 0.267 0.426 | 0.56 | Li2 | 1.51 |
| F6 | 0.85 | 0.333 0.833 0.111 | 0.56 | Na1 | 1.85 |
| F3 | 0.85 | 0.200 0.367 0.333 | 0.54 | Li2 | 1.62 |
| Ti | 0.84 | 0.067 0.967 0.296 | 0.47 | F4 | 1.43 |

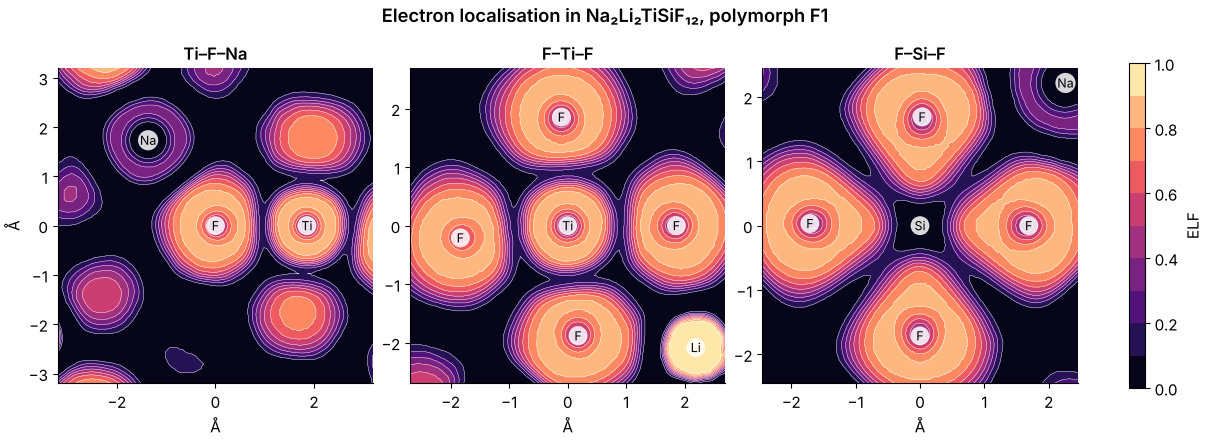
Ordering F1-2 (P2). The electron localisation function of the valence electrons in planes through Ti–F–Na, F–Ti–F and F–Si–F. Atoms within 0.35 Å of a plane are labelled, and values inside their cores mean nothing. Any specks or ragged edges where the density is low are numerical noise.

VASP averages an electron's electrostatic energy in the smooth density over a small sphere round each nucleus. Between atoms of one element, a lower energy tends to bind the core electrons more tightly. It isn't a core level, which also feels exchange and correlation, and the true shape of the atom's own shells inside its sphere. So calculated core levels can split by more or less. These are VASP's values in eV, with the atoms in order of atomic number.

```
 average (electrostatic) potential at core
       1 -42.1637       2 -42.3106       3-120.6415       4-120.6415       5-120.8010
       6-120.8010       7-120.6555       8-120.6555       9-120.6013      10-120.7378
      11-120.6013      12-120.6675      13-120.6675      14-120.7378      15 -50.2562
      16 -50.3516      17 -91.3502      18-109.7437
```

| Site | Energy at the core (eV) | Below the element's mean (eV) | Madelung potential of the Bader charges (V) | Of the nominal charges (V) |
| --- | --- | --- | --- | --- |
| Na1 | -50.256 | -0.05 | -10.51 | -12.45 |
| Na2 | -50.352 | +0.05 | -10.66 | -12.50 |
| Li1 | -42.164 | -0.07 | -11.71 | -13.52 |
| Li2 | -42.311 | +0.07 | -11.81 | -13.42 |
| Ti | -109.744 | 0.00 | -25.12 | -37.71 |
| Si | -91.350 | 0.00 | -34.89 | -41.86 |
| F1 | -120.641 | -0.04 | +12.93 | +14.76 |
| F2 | -120.801 | +0.12 | +13.29 | +15.00 |
| F3 | -120.656 | -0.03 | +9.36 | +13.96 |
| F4 | -120.601 | -0.08 | +9.84 | +13.97 |
| F5 | -120.738 | +0.05 | +13.26 | +15.00 |
| F6 | -120.668 | -0.02 | +9.18 | +13.73 |

The Madelung potentials are Ewald sums over point charges at the other nuclei. A higher one binds electrons more tightly, but it leaves out the atom's own charge and the shapes of its neighbours, so it need not follow small shifts. Their energy, E = ½ Σ qV, is -9.18 eV per atom with the Bader charges and -15.08 with the nominal ones.

### Ordering F1-1 (P21212)

The cell has 36 atoms, and these vectors in Å, which fix the axes x, y and z and all fractional coordinates: a₁ = (4.7656, 0.0000, 0.0000); a₂ = (0.0000, 4.9531, 0.0000); a₃ = (0.0000, 0.0000, 17.2610). The density is that of r²SCAN+rVV10 in VASP at 600 eV, on a 5×5×2 mesh of k-points, and is tabulated on a grid of 80×90×288 points.

```
       N       E                     dE             d eps       ncg     rms          rms(c)
DAV:   1    -0.268750404989E+03   -0.26875E+03   -0.54314E+00  8948   0.189E+01    0.416E+00
DAV:   2    -0.268470872964E+03    0.27953E+00   -0.89760E-01  9848   0.117E+01    0.268E+00
DAV:   3    -0.268456919254E+03    0.13954E-01   -0.10172E-01 10224   0.335E+00    0.174E+00
DAV:   4    -0.268452787053E+03    0.41322E-02   -0.39416E-02 10544   0.196E+00    0.303E-01
DAV:   5    -0.268452723714E+03    0.63339E-04   -0.12040E-02  8704   0.948E-01    0.184E-01
DAV:   6    -0.268452829513E+03   -0.10580E-03   -0.39863E-03 10944   0.491E-01    0.911E-02
DAV:   7    -0.268452704255E+03    0.12526E-03   -0.33169E-04  9136   0.237E-01    0.480E-02
DAV:   8    -0.268452732528E+03   -0.28273E-04   -0.37093E-04  9476   0.175E-01    0.187E-02
DAV:   9    -0.268452756055E+03   -0.23527E-04   -0.87524E-05  6968   0.808E-02    0.993E-03
DAV:  10    -0.268452753002E+03    0.30528E-05   -0.86475E-06  4072   0.290E-02
   1 F= -.26845275E+03 E0= -.26845275E+03  d E =-.232098E-13
```

This is critic2's table, with the atoms in order of atomic number. Volumes are in bohr³, each of 0.14818 Å³. The last column has the valence electrons in each basin, and the columns cp, ncp and mult, which label the sites, aren't used. Nor are Pop and Lap, the sums of the whole density and its Laplacian, which the cusps spoil.

```
* Integrated atomic properties
# Integrable properties 1 to 4
# Id   cp   ncp   Name  Z   mult     Volume            Pop             Lap          electrons
  1    1    1      Li   3   --   2.00502994E+01  2.08084418E+00  4.06069165E-03  2.07900122E+00
  2    2    2      Li   3   --   2.05501579E+01  2.07620648E+00 -1.49134842E-03  2.07612873E+00
  3    3    2      Li   3   --   2.05501579E+01  2.07620648E+00 -1.49134842E-03  2.07612873E+00
  4    4    1      Li   3   --   2.00502994E+01  2.08084418E+00  4.06069165E-03  2.07900122E+00
  5    5    3      F    9   --   1.04289684E+02  9.71474623E+00  6.18678460E-02  7.71386736E+00
  6    6    3      F    9   --   1.04289684E+02  9.71474623E+00  6.18678460E-02  7.71386736E+00
  7    7    3      F    9   --   1.04289684E+02  9.71474623E+00  6.18678460E-02  7.71386736E+00
  8    8    4      F    9   --   9.66918645E+01  9.81835520E+00  4.18696825E-02  7.71831737E+00
  9    9    5      F    9   --   9.50563293E+01  9.71346400E+00 -5.73542944E-02  7.74368534E+00
  10   10   5      F    9   --   9.50563293E+01  9.71346400E+00 -5.73542944E-02  7.74368534E+00
  11   11   5      F    9   --   9.50563293E+01  9.71346400E+00 -5.73542944E-02  7.74368534E+00
  12   12   3      F    9   --   1.04289684E+02  9.71474623E+00  6.18678460E-02  7.71386736E+00
  13   13   6      F    9   --   9.39092050E+01  9.87757625E+00 -1.87983970E-02  7.86310015E+00
  14   14   6      F    9   --   9.39092050E+01  9.87757625E+00 -1.87983970E-02  7.86310015E+00
  15   15   5      F    9   --   9.50563293E+01  9.71346400E+00 -5.73542944E-02  7.74368534E+00
  16   16   4      F    9   --   9.66918645E+01  9.81835520E+00  4.18696825E-02  7.71831737E+00
  17   17   7      F    9   --   1.00275339E+02  9.85995379E+00 -2.58150392E-03  7.85604859E+00
  18   18   7      F    9   --   1.00275339E+02  9.85995379E+00 -2.58150392E-03  7.85604859E+00
  19   19   7      F    9   --   1.00275339E+02  9.85995379E+00 -2.58150393E-03  7.85604859E+00
  20   20   6      F    9   --   9.39092050E+01  9.87757625E+00 -1.87983970E-02  7.86310015E+00
  21   21   8      F    9   --   9.28636163E+01  9.87832739E+00  9.72109360E-03  7.86883575E+00
  22   22   8      F    9   --   9.28636163E+01  9.87832739E+00  9.72109360E-03  7.86883575E+00
  23   23   8      F    9   --   9.28636163E+01  9.87832739E+00  9.72109361E-03  7.86883575E+00
  24   24   7      F    9   --   1.00275339E+02  9.85995379E+00 -2.58150392E-03  7.85604859E+00
  25   25   4      F    9   --   9.66918645E+01  9.81835520E+00  4.18696825E-02  7.71831737E+00
  26   26   4      F    9   --   9.66918645E+01  9.81835520E+00  4.18696825E-02  7.71831737E+00
  27   27   8      F    9   --   9.28636163E+01  9.87832739E+00  9.72109361E-03  7.86883575E+00
  28   28   6      F    9   --   9.39092050E+01  9.87757625E+00 -1.87983970E-02  7.86310015E+00
  29   29   9      Na   11  --   5.47438038E+01  1.00878907E+01 -1.08614345E-01  6.09334527E+00
  30   30   9      Na   11  --   5.47438038E+01  1.00878907E+01 -1.08614345E-01  6.09334527E+00
  31   31   10     Na   11  --   5.34765168E+01  1.03469044E+01  2.12119945E-03  6.09855272E+00
  32   32   10     Na   11  --   5.34765168E+01  1.03469044E+01  2.12119946E-03  6.09855272E+00
  33   33   11     Si   14  --   1.59708141E+01  1.13782414E+01 -2.19994206E-03  6.54997909E-01
  34   34   11     Si   14  --   1.59708141E+01  1.13782414E+01 -2.19994203E-03  6.54997909E-01
  35   35   12     Ti   22  --   4.38022482E+01  2.02554801E+01  3.66748910E-02  9.47026668E+00
  36   36   12     Ti   22  --   4.38022482E+01  2.02554801E+01  3.66748910E-02  9.47026668E+00
------------------------------------------------------------------------------------------------
  Sum                            2.74953183E+03  3.47900826E+02 -1.45779153E-11  2.40000003E+02
```

critic2 took 3.5 s, reading the grids included, with 16 threads (AMD EPYC).

The basins hold 240.000 of the cell's 240 valence electrons, and fill 407.44 of its 407.44 Å³. An atom's charge is the valence count that the calculation gives it, less the electrons N in its basin. Its radius is that of a sphere of the basin's volume.

| Site | Atoms | Fractional position | Valence | N | Charge (e) | Volume (Å³) | Radius (Å) |
| --- | --- | --- | --- | --- | --- | --- | --- |
| Na1 | 2 | 0.500 0.500 0.314 | 7 | 6.093 | +0.907 | 8.11 | 1.25 |
| Na2 | 2 | 0.500 0.500 0.799 | 7 | 6.099 | +0.901 | 7.92 | 1.24 |
| Li1 | 2 | 0.500 0.000 0.024 | 3 | 2.079 | +0.921 | 2.97 | 0.89 |
| Li2 | 2 | 0.000 0.500 0.477 | 3 | 2.076 | +0.924 | 3.05 | 0.90 |
| Ti | 2 | 0.500 0.500 0.123 | 12 | 9.470 | +2.530 | 6.49 | 1.16 |
| Si | 2 | 0.500 0.500 0.615 | 4 | 0.655 | +3.345 | 2.37 | 0.83 |
| F1 | 4 | 0.778 0.862 0.798 | 7 | 7.714 | -0.714 | 15.45 | 1.55 |
| F2 | 4 | 0.214 0.688 0.885 | 7 | 7.718 | -0.718 | 14.33 | 1.51 |
| F3 | 4 | 0.772 0.838 0.954 | 7 | 7.744 | -0.744 | 14.09 | 1.50 |
| F4 | 4 | 0.697 0.783 0.611 | 7 | 7.863 | -0.863 | 13.92 | 1.49 |
| F5 | 4 | 0.794 0.866 0.316 | 7 | 7.856 | -0.856 | 14.86 | 1.53 |
| F6 | 4 | 0.794 0.856 0.455 | 7 | 7.869 | -0.869 | 13.76 | 1.49 |

For an error bar the charges were found again in r²SCAN with lighter settings: 500 eV, a 2×2×1 mesh, a grid of 72×72×240 points and no rVV10.

```
* Integrated atomic properties
# Integrable properties 1 to 4
# Id   cp   ncp   Name  Z   mult     Volume            Pop             Lap          electrons
  1    1    1      Li   3   --   2.02422063E+01  2.08151553E+00  7.34214835E-03  2.08027685E+00
  2    2    2      Li   3   --   2.07587878E+01  2.07755797E+00 -1.58955722E-02  2.07763730E+00
  3    3    2      Li   3   --   2.07587878E+01  2.07755797E+00 -1.58955722E-02  2.07763730E+00
  4    4    1      Li   3   --   2.02422063E+01  2.08151553E+00  7.34214835E-03  2.08027685E+00
  5    5    3      F    9   --   1.04280472E+02  9.72324077E+00  5.54878347E-02  7.71326419E+00
  6    6    3      F    9   --   1.04280472E+02  9.72324077E+00  5.54878347E-02  7.71326419E+00
  7    7    3      F    9   --   1.04280472E+02  9.72324077E+00  5.54878347E-02  7.71326419E+00
  8    8    4      F    9   --   9.67595792E+01  9.62495343E+00 -5.39621112E-02  7.71805590E+00
  9    9    5      F    9   --   9.49860121E+01  9.71302640E+00  2.13115614E-02  7.74285956E+00
  10   10   5      F    9   --   9.49860121E+01  9.71302640E+00  2.13115614E-02  7.74285956E+00
  11   11   5      F    9   --   9.49860121E+01  9.71302640E+00  2.13115614E-02  7.74285956E+00
  12   12   3      F    9   --   1.04280472E+02  9.72324077E+00  5.54878347E-02  7.71326419E+00
  13   13   6      F    9   --   9.37077071E+01  9.81218911E+00 -1.29340865E-01  7.86218556E+00
  14   14   6      F    9   --   9.37077071E+01  9.81218911E+00 -1.29340865E-01  7.86218556E+00
  15   15   5      F    9   --   9.49860121E+01  9.71302640E+00  2.13115614E-02  7.74285956E+00
  16   16   4      F    9   --   9.67595792E+01  9.62495343E+00 -5.39621112E-02  7.71805590E+00
  17   17   7      F    9   --   1.00047150E+02  9.83834973E+00  1.30497396E-01  7.85547504E+00
  18   18   7      F    9   --   1.00047150E+02  9.83834973E+00  1.30497396E-01  7.85547504E+00
  19   19   7      F    9   --   1.00047150E+02  9.83834973E+00  1.30497396E-01  7.85547504E+00
  20   20   6      F    9   --   9.37077071E+01  9.81218911E+00 -1.29340865E-01  7.86218556E+00
  21   21   8      F    9   --   9.28434249E+01  9.87117206E+00  5.06261673E-03  7.86902946E+00
  22   22   8      F    9   --   9.28434249E+01  9.87117206E+00  5.06261673E-03  7.86902946E+00
  23   23   8      F    9   --   9.28434249E+01  9.87117206E+00  5.06261673E-03  7.86902946E+00
  24   24   7      F    9   --   1.00047150E+02  9.83834973E+00  1.30497396E-01  7.85547504E+00
  25   25   4      F    9   --   9.67595792E+01  9.62495343E+00 -5.39621112E-02  7.71805590E+00
  26   26   4      F    9   --   9.67595792E+01  9.62495343E+00 -5.39621112E-02  7.71805590E+00
  27   27   8      F    9   --   9.28434249E+01  9.87117206E+00  5.06261673E-03  7.86902946E+00
  28   28   6      F    9   --   9.37077071E+01  9.81218911E+00 -1.29340865E-01  7.86218556E+00
  29   29   9      Na   11  --   5.50338970E+01  1.01047530E+01 -7.98138831E-02  6.09414630E+00
  30   30   9      Na   11  --   5.50338970E+01  1.01047530E+01 -7.98138831E-02  6.09414630E+00
  31   31   10     Na   11  --   5.38148013E+01  1.05066529E+01 -2.11584882E-01  6.09950550E+00
  32   32   10     Na   11  --   5.38148013E+01  1.05066529E+01 -2.11584882E-01  6.09950550E+00
  33   33   11     Si   14  --   1.59245577E+01  1.06828232E+01  1.90048079E-01  6.53630604E-01
  34   34   11     Si   14  --   1.59245577E+01  1.06828232E+01  1.90048079E-01  6.53630604E-01
  35   35   12     Ti   22  --   4.37429750E+01  1.94011325E+01  5.17912431E-02  9.47307040E+00
  36   36   12     Ti   22  --   4.37429750E+01  1.94011325E+01  5.17912431E-02  9.47307040E+00
------------------------------------------------------------------------------------------------
  Sum                            2.74953183E+03  3.44040596E+02 -9.03414843E-12  2.40000013E+02
```

critic2 took 2.4 s, reading the grids included, with 16 threads (Intel(R) Xeon(R) Processor).

Then they were found with those settings in the hybrid HSE06.

```
       N       E                     dE             d eps       ncg     rms          rms(c)
DAV:   1    -0.254937516031E+03   -0.25494E+03   -0.22357E+00  1620   0.149E+01    0.234E+00
DAV:   2    -0.254897326850E+03    0.40189E-01   -0.22510E-01  1965   0.363E+00    0.159E+00
DAV:   3    -0.254878282263E+03    0.19045E-01   -0.43758E-02  1845   0.182E+00    0.117E+00
DAV:   4    -0.254877943063E+03    0.33920E-03   -0.97863E-03  1920   0.801E-01    0.915E-01
DAV:   5    -0.254876529800E+03    0.14133E-02   -0.21266E-03  1050   0.372E-01    0.678E-01
DAV:   6    -0.254875939849E+03    0.58995E-03   -0.14860E-03   900   0.280E-01    0.506E-01
DAV:   7    -0.254875757181E+03    0.18267E-03   -0.66004E-04   750   0.228E-01    0.378E-01
DAV:   8    -0.254875676778E+03    0.80403E-04   -0.45991E-04   675   0.213E-01    0.288E-01
DAV:   9    -0.254875644384E+03    0.32394E-04   -0.33706E-04   675   0.200E-01    0.217E-01
DAV:  10    -0.254875637537E+03    0.68464E-05   -0.28710E-04   675   0.179E-01    0.165E-01
DAV:  11    -0.254875639324E+03   -0.17864E-05   -0.21263E-04   720   0.165E-01    0.125E-01
DAV:  12    -0.254875643918E+03   -0.45942E-05   -0.17079E-04   675   0.143E-01    0.958E-02
DAV:  13    -0.254875648193E+03   -0.42750E-05   -0.12622E-04   585   0.128E-01    0.731E-02
DAV:  14    -0.254875651493E+03   -0.33005E-05   -0.98597E-05   585   0.110E-01
   1 F= -.25487565E+03 E0= -.25487565E+03  d E =-.476836E-36
```

```
* Integrated atomic properties
# Integrable properties 1 to 4
# Id   cp   ncp   Name  Z   mult     Volume            Pop             Lap          electrons
  1    1    1      Li   3   --   2.03244980E+01  2.08230624E+00  7.43452451E-03  2.08108026E+00
  2    2    2      Li   3   --   2.08850474E+01  2.07834724E+00 -1.53480780E-02  2.07828044E+00
  3    3    2      Li   3   --   2.08850606E+01  2.07834772E+00 -1.53479940E-02  2.07828083E+00
  4    4    1      Li   3   --   2.03245019E+01  2.08230663E+00  7.43456954E-03  2.08108050E+00
  5    5    3      F    9   --   1.04440588E+02  9.73771150E+00  5.62214030E-02  7.72810733E+00
  6    6    3      F    9   --   1.04440644E+02  9.73771152E+00  5.62235160E-02  7.72810670E+00
  7    7    3      F    9   --   1.04440578E+02  9.73771071E+00  5.62293146E-02  7.72810659E+00
  8    8    4      F    9   --   9.68287681E+01  9.63927957E+00 -5.68236150E-02  7.73245243E+00
  9    9    5      F    9   --   9.50318264E+01  9.72577236E+00  2.15695607E-02  7.75552563E+00
  10   10   5      F    9   --   9.50318738E+01  9.72577292E+00  2.15790102E-02  7.75552167E+00
  11   11   5      F    9   --   9.50318544E+01  9.72577229E+00  2.15804143E-02  7.75552258E+00
  12   12   3      F    9   --   1.04440627E+02  9.73771112E+00  5.62260099E-02  7.72810490E+00
  13   13   6      F    9   --   9.36328365E+01  9.80958191E+00 -1.30311421E-01  7.85935820E+00
  14   14   6      F    9   --   9.36327969E+01  9.80958278E+00 -1.30310778E-01  7.85935865E+00
  15   15   5      F    9   --   9.50318667E+01  9.72577132E+00  2.15705229E-02  7.75551965E+00
  16   16   4      F    9   --   9.68287179E+01  9.63927443E+00 -5.68232105E-02  7.73245472E+00
  17   17   7      F    9   --   9.99826335E+01  9.83607431E+00  1.31051756E-01  7.85344189E+00
  18   18   7      F    9   --   9.99825132E+01  9.83607053E+00  1.31045143E-01  7.85343808E+00
  19   19   7      F    9   --   9.99825869E+01  9.83607315E+00  1.31053995E-01  7.85343987E+00
  20   20   6      F    9   --   9.36329252E+01  9.80958304E+00 -1.30317485E-01  7.85935929E+00
  21   21   8      F    9   --   9.27554830E+01  9.86858265E+00  5.51796922E-03  7.86593324E+00
  22   22   8      F    9   --   9.27554595E+01  9.86858385E+00  5.51825383E-03  7.86593402E+00
  23   23   8      F    9   --   9.27554545E+01  9.86858349E+00  5.51984575E-03  7.86593417E+00
  24   24   7      F    9   --   9.99824969E+01  9.83606888E+00  1.31051351E-01  7.85343688E+00
  25   25   4      F    9   --   9.68286792E+01  9.63927448E+00 -5.68133745E-02  7.73245632E+00
  26   26   4      F    9   --   9.68287448E+01  9.63927984E+00 -5.68146663E-02  7.73245457E+00
  27   27   8      F    9   --   9.27555003E+01  9.86858580E+00  5.52037489E-03  7.86593654E+00
  28   28   6      F    9   --   9.36328875E+01  9.80958308E+00 -1.30318175E-01  7.85935884E+00
  29   29   9      Na   11  --   5.51305798E+01  1.01038577E+01 -7.63404852E-02  6.09346351E+00
  30   30   9      Na   11  --   5.51306324E+01  1.01038585E+01 -7.63398984E-02  6.09346367E+00
  31   31   10     Na   11  --   5.38795178E+01  1.05057573E+01 -2.12731320E-01  6.09887665E+00
  32   32   10     Na   11  --   5.38794172E+01  1.05057571E+01 -2.12741405E-01  6.09887644E+00
  33   33   11     Si   14  --   1.60550017E+01  1.06983396E+01  1.87316000E-01  6.68551471E-01
  34   34   11     Si   14  --   1.60549763E+01  1.06983362E+01  1.87314034E-01  6.68546893E-01
  35   35   12     Ti   22  --   4.31471335E+01  1.93179008E+01  5.52025767E-02  9.39012321E+00
  36   36   12     Ti   22  --   4.31471220E+01  1.93179034E+01  5.52017612E-02  9.39012604E+00
------------------------------------------------------------------------------------------------
  Sum                            2.74953183E+03  3.44041014E+02 -5.27324712E-12  2.40000013E+02
```

The error bar is the root of the sum of the squares of the two changes in each element's mean. It covers the settings and the choice between these two functionals, and not the choice of how to divide space.

| Element | First run (e) | Lighter settings (e) | HSE06 (e) | ± |
| --- | --- | --- | --- | --- |
| Na | +0.904 | +0.903 | +0.904 | 0.001 |
| Li | +0.922 | +0.921 | +0.920 | 0.002 |
| Ti | +2.530 | +2.527 | +2.610 | 0.083 |
| Si | +3.345 | +3.346 | +3.331 | 0.015 |
| F | -0.794 | -0.793 | -0.799 | 0.006 |

Hirshfeld's rule divides space otherwise. It shares the density at each point among the atoms in proportion to their free, neutral densities, and usually gives smaller charges. Here it was applied to the smooth valence density of the first run.

```
* Integrated atomic properties
# Integrable properties 1 to 4
# Id   cp   ncp   Name  Z   mult     Volume            Pop             Lap          electrons
  1    1    1      Li   3   --   7.33242512E+01  2.82244845E+00  3.10596079E+00  2.80865619E+00
  2    2    2      Li   3   --   7.66743203E+01  2.81422626E+00  3.19615299E+00  2.79732171E+00
  3    3    2      Li   3   --   7.66743203E+01  2.81422626E+00  3.19615299E+00  2.79732171E+00
  4    4    1      Li   3   --   7.33242512E+01  2.82244845E+00  3.10596079E+00  2.80865619E+00
  5    5    3      F    9   --   6.56102936E+01  9.20519083E+00 -2.07642937E+00  7.20418807E+00
  6    6    3      F    9   --   6.56102936E+01  9.20519083E+00 -2.07642937E+00  7.20418807E+00
  7    7    3      F    9   --   6.56102936E+01  9.20519083E+00 -2.07642937E+00  7.20418807E+00
  8    8    4      F    9   --   6.22635849E+01  9.28969952E+00 -2.17379201E+00  7.19053312E+00
  9    9    5      F    9   --   6.13812315E+01  9.16310471E+00 -2.25036053E+00  7.19617594E+00
  10   10   5      F    9   --   6.13812315E+01  9.16310471E+00 -2.25036053E+00  7.19617594E+00
  11   11   5      F    9   --   6.13812315E+01  9.16310471E+00 -2.25036053E+00  7.19617594E+00
  12   12   3      F    9   --   6.56102936E+01  9.20519083E+00 -2.07642937E+00  7.20418807E+00
  13   13   6      F    9   --   6.02340504E+01  9.17151395E+00 -2.57195676E+00  7.15216342E+00
  14   14   6      F    9   --   6.02340504E+01  9.17151395E+00 -2.57195676E+00  7.15216342E+00
  15   15   5      F    9   --   6.13812315E+01  9.16310471E+00 -2.25036053E+00  7.19617594E+00
  16   16   4      F    9   --   6.22635849E+01  9.28969952E+00 -2.17379201E+00  7.19053312E+00
  17   17   7      F    9   --   6.31672853E+01  9.16807958E+00 -2.50892138E+00  7.15835158E+00
  18   18   7      F    9   --   6.31672853E+01  9.16807958E+00 -2.50892138E+00  7.15835158E+00
  19   19   7      F    9   --   6.31672853E+01  9.16807958E+00 -2.50892138E+00  7.15835158E+00
  20   20   6      F    9   --   6.02340504E+01  9.17151395E+00 -2.57195676E+00  7.15216342E+00
  21   21   8      F    9   --   5.93355814E+01  9.16521255E+00 -2.63119665E+00  7.15338641E+00
  22   22   8      F    9   --   5.93355814E+01  9.16521255E+00 -2.63119665E+00  7.15338641E+00
  23   23   8      F    9   --   5.93355814E+01  9.16521255E+00 -2.63119665E+00  7.15338641E+00
  24   24   7      F    9   --   6.31672853E+01  9.16807958E+00 -2.50892138E+00  7.15835158E+00
  25   25   4      F    9   --   6.22635849E+01  9.28969952E+00 -2.17379201E+00  7.19053312E+00
  26   26   4      F    9   --   6.22635849E+01  9.28969952E+00 -2.17379201E+00  7.19053312E+00
  27   27   8      F    9   --   5.93355814E+01  9.16521255E+00 -2.63119665E+00  7.15338641E+00
  28   28   6      F    9   --   6.02340504E+01  9.17151395E+00 -2.57195676E+00  7.15216342E+00
  29   29   9      Na   11  --   1.18989482E+02  1.07141905E+01  2.62667923E+00  6.72021557E+00
  30   30   9      Na   11  --   1.18989482E+02  1.07141905E+01  2.62667923E+00  6.72021557E+00
  31   31   10     Na   11  --   1.16043352E+02  1.09745502E+01  2.58365797E+00  6.72775543E+00
  32   32   10     Na   11  --   1.16043352E+02  1.09745502E+01  2.58365797E+00  6.72775543E+00
  33   33   11     Si   14  --   1.03287458E+02  1.42308924E+01  9.54510186E+00  3.55174487E+00
  34   34   11     Si   14  --   1.03287458E+02  1.42308924E+01  9.54510186E+00  3.55174487E+00
  35   35   12     Ti   22  --   1.42462998E+02  2.20685028E+01  7.36776054E+00  1.12847108E+01
  36   36   12     Ti   22  --   1.42462998E+02  2.20685028E+01  7.36776054E+00  1.12847108E+01
------------------------------------------------------------------------------------------------
  Sum                            2.74953183E+03  3.47900826E+02  9.55759916E-11  2.40000003E+02
```

critic2 took 10.0 s, reading the grids included, with 16 threads (AMD EPYC).

| Element | Valence | Mean N | Hirshfeld charge (e) | Bader charge (e) |
| --- | --- | --- | --- | --- |
| Na | 7 | 6.724 | +0.276 | +0.904 |
| Li | 3 | 2.803 | +0.197 | +0.922 |
| Ti | 12 | 11.285 | +0.715 | +2.530 |
| Si | 4 | 3.552 | +0.448 | +3.345 |
| F | 7 | 7.176 | -0.176 | -0.794 |

The nominal charges are oxidation states that were assumed with the composition, and not calculated, so they need not be this structure's. Against them the mean Bader charges are Na +0.90 for +1 (90%), Li +0.92 for +1 (92%), Ti +2.53 for +4 (63%), Si +3.34 for +4 (84%) and F -0.79 for -1 (79%).

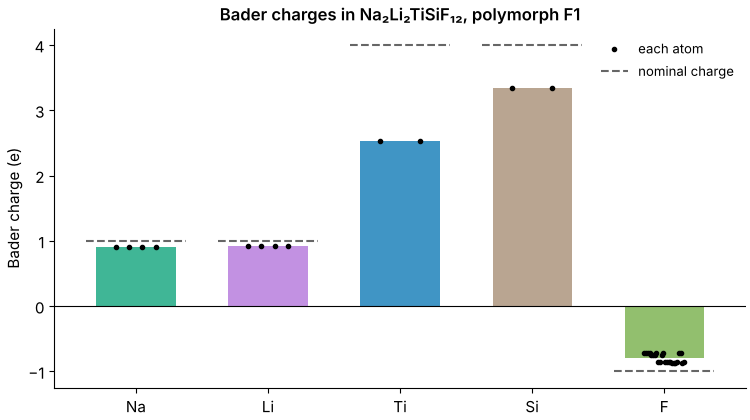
Ordering F1-1 (P21212). The Bader charge of each atom (dots) and each element's mean (bars), with the assumed nominal charges (dashed).

Neighbours are pairs with no third atom in the sphere that they span, and within 1.2 times either atom's nearest distance, with each distance scaled by the two covalent radii. A contact with under a fifth of the density of the densest one between the same elements is left out, as is one whose line dips twice. Along each pair's straight line the density of all electrons was interpolated, and its least value found. That lies close to the bond critical point of an unbent bond. It is low where closed shells touch, and higher where electrons are shared. Its place divides the distance into two radii.

| Pair | Distance (Å) | In the cell | Least density (e/Å³) | First radius (Å) | Second radius (Å) |
| --- | --- | --- | --- | --- | --- |
| Ti–F2 | 1.857 | 4 | 0.832 | 0.95 | 0.91 |
| Ti–F1 | 1.860 | 4 | 0.825 | 0.95 | 0.91 |
| Ti–F3 | 1.888 | 4 | 0.762 | 0.96 | 0.93 |
| Si–F5 | 1.686 | 4 | 0.810 | 0.69 | 0.99 |
| Si–F4 | 1.689 | 4 | 0.801 | 0.69 | 1.00 |
| Si–F6 | 1.714 | 4 | 0.748 | 0.70 | 1.01 |
| Na1–F4 | 2.213 | 4 | 0.151 | 1.02 | 1.20 |
| Na2–F2 | 2.216 | 4 | 0.151 | 1.02 | 1.20 |
| Na2–F1 | 2.227 | 4 | 0.147 | 1.02 | 1.20 |
| Na1–F5 | 2.291 | 4 | 0.122 | 1.05 | 1.24 |
| Na2–F5 | 2.308 | 4 | 0.121 | 1.06 | 1.25 |
| Na1–F1 | 2.316 | 4 | 0.117 | 1.07 | 1.25 |
| Li1–F3 | 1.946 | 4 | 0.155 | 0.76 | 1.19 |
| Li2–F6 | 1.960 | 4 | 0.147 | 0.76 | 1.20 |
| Li1–F3 | 2.033 | 4 | 0.123 | 0.77 | 1.26 |
| Li2–F6 | 2.054 | 4 | 0.115 | 0.78 | 1.27 |
| Li2–F4 | 2.089 | 4 | 0.105 | 0.79 | 1.30 |
| Li1–F2 | 2.093 | 4 | 0.103 | 0.80 | 1.30 |

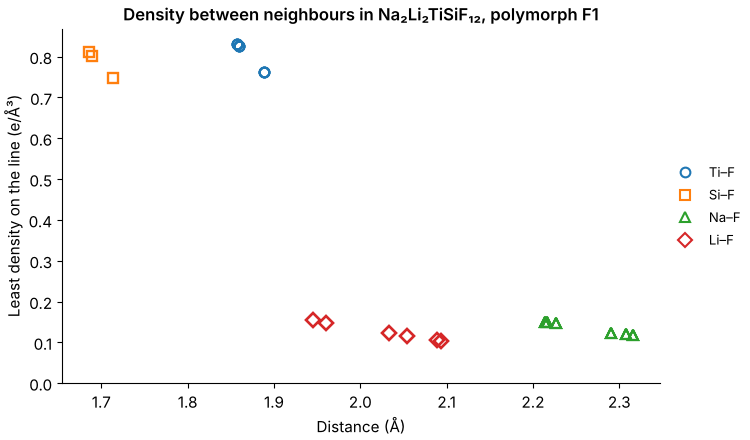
Ordering F1-1 (P21212). The least electron density on the straight line between each pair of neighbours, against their distance.

This is the density in e/Å³ along the densest contact of each pair of elements, against the share of the way from the first atom to the second.

| Share | Ti–F, 1.86 Å | Si–F, 1.69 Å | Na–F, 2.22 Å | Li–F, 1.95 Å |
| --- | --- | --- | --- | --- |
| 0.15 | 15.9 | 32 | 12.7 | 4.1 |
| 0.20 | 10.1 | 12.6 | 5.49 | 1.57 |
| 0.25 | 7.29 | 4.75 | 2.29 | 0.645 |
| 0.30 | 4.54 | 1.94 | 0.968 | 0.294 |
| 0.35 | 2.62 | 1.04 | 0.429 | 0.173 |
| 0.40 | 1.54 | 0.817 | 0.219 | 0.157 |
| 0.45 | 1.01 | 0.854 | 0.154 | 0.2 |
| 0.50 | 0.835 | 1.02 | 0.169 | 0.297 |
| 0.55 | 0.91 | 1.32 | 0.25 | 0.468 |
| 0.60 | 1.22 | 1.8 | 0.421 | 0.771 |
| 0.65 | 1.8 | 2.54 | 0.753 | 1.31 |
| 0.70 | 2.79 | 3.69 | 1.4 | 2.23 |
| 0.75 | 4.41 | 5.42 | 2.6 | 3.81 |
| 0.80 | 6.91 | 7.84 | 4.78 | 6.37 |
| 0.85 | 10.2 | 10.9 | 8.35 | 9.96 |

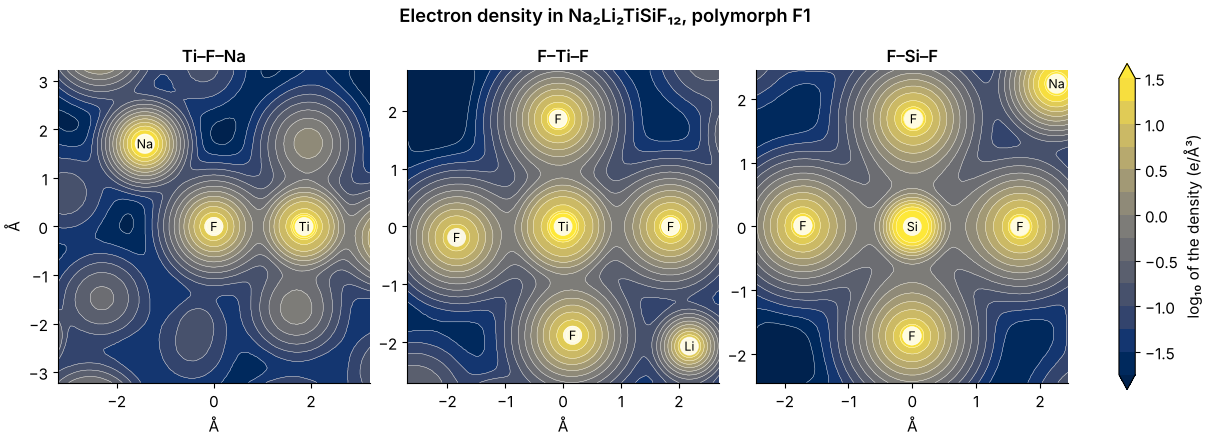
Ordering F1-1 (P21212). The density of all electrons in planes through Ti–F–Na, F–Ti–F and F–Si–F, with contours a quarter of a decade apart. Atoms within 0.35 Å of a plane are labelled.

The electron localisation function, ELF, is near 1 where electrons pair, 0.5 in a uniform gas, and near 0 between closed shells. It was found from the smooth valence orbitals on a grid of 30×30×108 points, so it is only qualitative near a nucleus, and means nothing inside the cores. These are its values along the same lines.

| Share | Ti–F | Si–F | Na–F | Li–F |
| --- | --- | --- | --- | --- |
| 0.25 | 0.84 | 0.20 | 0.31 | 0.66 |
| 0.30 | 0.83 | 0.38 | 0.33 | 0.15 |
| 0.35 | 0.69 | 0.57 | 0.18 | 0.01 |
| 0.40 | 0.44 | 0.70 | 0.04 | 0.03 |
| 0.45 | 0.21 | 0.76 | 0.02 | 0.14 |
| 0.50 | 0.17 | 0.79 | 0.06 | 0.43 |
| 0.55 | 0.31 | 0.82 | 0.29 | 0.67 |
| 0.60 | 0.57 | 0.83 | 0.61 | 0.78 |
| 0.65 | 0.76 | 0.83 | 0.77 | 0.83 |
| 0.70 | 0.82 | 0.81 | 0.83 | 0.85 |
| 0.75 | 0.80 | 0.77 | 0.85 | 0.84 |

| Pair | Mean ELF where the density is least |
| --- | --- |
| Ti–F | 0.18 |
| Si–F | 0.70 |
| Na–F | 0.02 |
| Li–F | 0.02 |

Only the outer shell of Si counts in this ELF, which raises it beside that element even where a bond is ionic. A high value there doesn't show covalent bonding.

Its maxima above 0.6 that lie over 0.45 Å from every nucleus mark bonding pairs, lone pairs, or the closed outer shell of an anion or a cation. One this close to a heavy atom can lie inside its core. In a void with almost no density the function is unreliable. Those over 0.5 Å beyond the nearest atom's covalent radius aren't listed. This is the highest beside each site.

| Nearest site | ELF | Fractional position | Distance (Å) | Next nearest | Its distance (Å) |
| --- | --- | --- | --- | --- | --- |
| F6 | 0.86 | 0.767 0.433 0.528 | 0.56 | Li2 | 1.45 |
| F5 | 0.86 | 0.200 0.700 0.676 | 0.57 | Na1 | 1.77 |
| F4 | 0.86 | 0.733 0.833 0.639 | 0.57 | Na1 | 1.72 |
| F3 | 0.85 | 0.800 0.400 0.028 | 0.56 | Li1 | 1.40 |
| F1 | 0.85 | 0.200 0.100 0.769 | 0.56 | Na1 | 1.79 |
| F2 | 0.85 | 0.233 0.133 0.139 | 0.55 | Na2 | 1.68 |
| Ti | 0.84 | 0.433 0.533 0.102 | 0.51 | F3 | 1.39 |

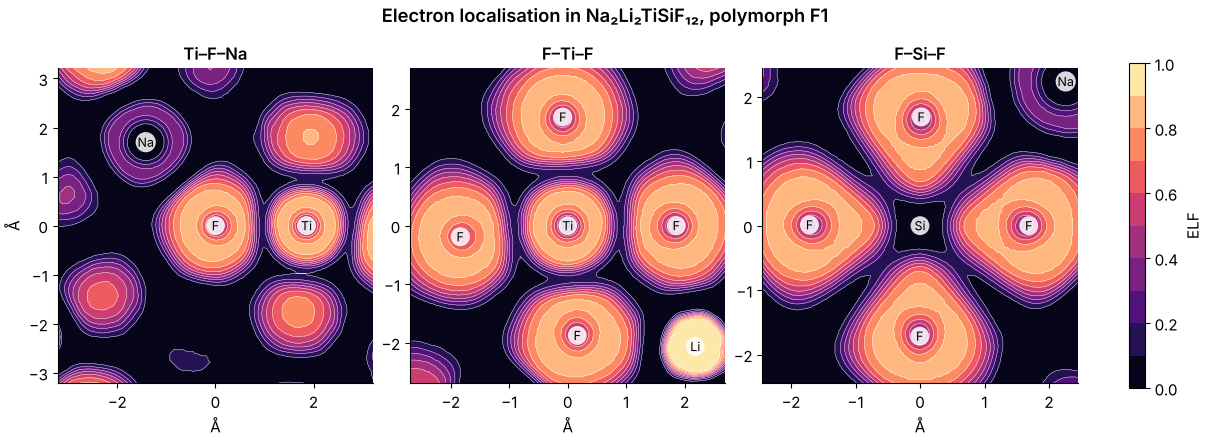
Ordering F1-1 (P21212). The electron localisation function of the valence electrons in planes through Ti–F–Na, F–Ti–F and F–Si–F. Atoms within 0.35 Å of a plane are labelled, and values inside their cores mean nothing. Any specks or ragged edges where the density is low are numerical noise.

VASP averages an electron's electrostatic energy in the smooth density over a small sphere round each nucleus. Between atoms of one element, a lower energy tends to bind the core electrons more tightly. It isn't a core level, which also feels exchange and correlation, and the true shape of the atom's own shells inside its sphere. So calculated core levels can split by more or less. These are VASP's values in eV, with the atoms in order of atomic number.

```
 average (electrostatic) potential at core
       1 -42.1363       2 -42.3704       3 -42.3704       4 -42.1363       5-120.6373
       6-120.6373       7-120.6373       8-120.6362       9-120.5931      10-120.5931
      11-120.5931      12-120.6373      13-120.7653      14-120.7653      15-120.5931
      16-120.6362      17-120.6502      18-120.6502      19-120.6502      20-120.7653
      21-120.8562      22-120.8562      23-120.8562      24-120.6502      25-120.6362
      26-120.6362      27-120.8562      28-120.7653      29 -50.3587      30 -50.3587
      31 -50.2411      32 -50.2411      33 -91.3652      34 -91.3652      35-109.7204
      36-109.7204
```

| Site | Energy at the core (eV) | Below the element's mean (eV) | Madelung potential of the Bader charges (V) | Of the nominal charges (V) |
| --- | --- | --- | --- | --- |
| Na1 | -50.359 | +0.06 | -10.65 | -12.52 |
| Na2 | -50.241 | -0.06 | -10.54 | -12.46 |
| Li1 | -42.136 | -0.12 | -11.88 | -13.50 |
| Li2 | -42.370 | +0.12 | -11.59 | -13.37 |
| Ti | -109.720 | 0.00 | -25.16 | -37.73 |
| Si | -91.365 | 0.00 | -34.88 | -41.87 |
| F1 | -120.637 | -0.05 | +9.21 | +13.75 |
| F2 | -120.636 | -0.05 | +9.36 | +13.98 |
| F3 | -120.593 | -0.10 | +9.71 | +13.97 |
| F4 | -120.765 | +0.08 | +13.28 | +15.00 |
| F5 | -120.650 | -0.04 | +12.92 | +14.73 |
| F6 | -120.856 | +0.17 | +13.42 | +15.06 |

The Madelung potentials are Ewald sums over point charges at the other nuclei. A higher one binds electrons more tightly, but it leaves out the atom's own charge and the shapes of its neighbours, so it need not follow small shifts. Their energy, E = ½ Σ qV, is -9.18 eV per atom with the Bader charges and -15.09 with the nominal ones.

### Means over the orderings

The weights are scaled to add to one: 0.527 and 0.473. The spread is the weighted standard deviation.

| Element | Bader charge (e) | Spread between orderings (e) | Volume (Å³) |
| --- | --- | --- | --- |
| Na | +0.904 | 0.000 | 8.02 |
| Li | +0.923 | 0.000 | 3.01 |
| Ti | +2.530 | 0.000 | 6.50 |
| Si | +3.345 | 0.000 | 2.37 |
| F | -0.794 | 0.000 | 14.40 |

| Pair | Distance (Å) | Least density (e/Å³) | Orderings that have it |
| --- | --- | --- | --- |
| Ti–F | 1.869 | 0.806 | F1-2 (P2) and F1-1 (P21212) |
| Si–F | 1.697 | 0.785 | F1-2 (P2) and F1-1 (P21212) |
| Na–F | 2.262 | 0.135 | F1-2 (P2) and F1-1 (P21212) |
| Li–F | 2.029 | 0.125 | F1-2 (P2) and F1-1 (P21212) |

## Vibrations at the zone centre, in DFT: polymorph F1 of Na2Li2TiSiF12

Polymorph F1 of Na2Li2TiSiF12 has several orderings, and each that is calculated stands for those nearest to it. At 300 K, ordering F1-2 (P2) stands for 53% of the polymorph. Orderings that stand for the other 47% weren't taken further.

### The relaxed cell

Frequencies are curvatures of the energy at its minimum, and a low one moves a lot with a small error in the structure. So the cell and the atoms were relaxed again with the settings that give the forces: r²SCAN+rVV10 in our DFT code, with projector-augmented waves up to 500 eV and a mesh of 5×5×3 k-points through Γ. All the runs here are without spin polarisation or spin–orbit coupling. Our DFT code's steps follow, between which the energy can also shift slightly as the basis follows the cell. The aim was forces under 0.004 eV/Å and stresses under 0.01 GPa.

| Step | Energy above the lowest (meV/atom) | Largest force component (eV/Å) | Pressure (GPa) |
| --- | --- | --- | --- |
| 1 | 0.052 | 0.0465 | 0.073 |
| 2 | 0.033 | 0.0281 | 0.043 |
| 3 | 0.034 | 0.0047 | 0.007 |
| 4 | 0.035 | 0.0036 | 0.001 |
| 5 | 0.000 | 0.0036 | -0.002 |

The volume went from 11.314 to 11.354 Å³ per atom. The total energy at rest is -903.8029 eV per atom, which compares only with runs of the same build and settings. The space group is P2 and the point group 2. The gap on this mesh is 5.36 eV. The primitive cell that it returned, averaged over that symmetry, has these vectors, as rows in Å. They fix the Cartesian axes x, y and z of every tensor below:

```
-4.7653   0.0000   0.0009
 0.1103   0.0000  -4.9560
 0.0000  -8.6538   0.0000
```

The conventional cell, to whose axes a, b and c the modes' labels refer, is:

```
 4.7653   0.0000  -0.0009
 0.0000   8.6538   0.0000
-0.1103   0.0000   4.9560
```

| Atom | Fractional coordinates in the primitive cell |
| --- | --- |
| Li1 | 0.50000 0.00000 0.55638 |
| Li2 | 0.00000 0.50000 0.46288 |
| F1 | 0.29270 0.36474 0.87727 |
| F2 | 0.70730 0.63526 0.87727 |
| F3 | 0.70909 0.64693 0.59963 |
| F4 | 0.29091 0.35307 0.59963 |
| F5 | 0.21557 0.31550 0.27927 |
| F6 | 0.78443 0.68450 0.27927 |
| F7 | 0.77532 0.15736 0.41712 |
| F8 | 0.30539 0.78043 0.73112 |
| F9 | 0.22468 0.84264 0.41712 |
| F10 | 0.77828 0.13725 0.10562 |
| F11 | 0.22172 0.86275 0.10562 |
| F12 | 0.69461 0.21957 0.73112 |
| Na1 | 0.50000 0.50000 0.10506 |
| Na2 | 0.00000 0.00000 0.87726 |
| Si1 | 0.50000 0.50000 0.73799 |
| Ti1 | 0.00000 0.00000 0.26252 |

### Displaced cells and force constants

Each atom that symmetry doesn't relate to an earlier one was moved by 0.015 Å, in as many directions as its site's symmetry needs, and in both senses unless symmetry turns one into the other. That takes 54 cells, where there would be 108 without symmetry. Our DFT code returned these energies in eV (at zero smearing) and forces along x, y and z in eV/Å, with the shifts in Å:

```
at rest; energy -16268.451889
Li1 0.00000 0.00199 0.00000
Li2 0.00000 -0.00356 0.00000
F1 0.00068 0.00028 0.00050
F2 -0.00068 0.00028 -0.00050
F3 -0.00116 0.00161 0.00078
F4 0.00116 0.00161 -0.00078
F5 -0.00030 0.00124 0.00102
F6 0.00030 0.00124 -0.00102
F7 0.00030 -0.00059 0.00044
F8 0.00031 -0.00020 0.00003
F9 -0.00030 -0.00059 -0.00044
F10 0.00016 -0.00009 0.00019
F11 -0.00016 -0.00009 -0.00019
F12 -0.00031 -0.00020 -0.00003
Na1 0.00000 -0.00007 0.00000
Na2 0.00000 -0.00032 0.00000
Si1 0.00000 -0.00330 0.00000
Ti1 0.00000 0.00079 0.00000

Li1 moved by -0.00724 -0.01314 0.00000; energy -16268.451477
Li1 0.02034 0.04922 0.00431
Li2 -0.00373 0.00540 -0.00067
F1 -0.00208 0.00431 0.00021
F2 0.00030 0.00622 0.00116
F3 -0.00235 -0.00725 0.00173
F4 -0.00629 -0.01032 -0.00271
F5 0.00103 0.00453 -0.00018
F6 0.00143 0.00330 0.00074
F7 0.00260 -0.00900 0.00097
F8 -0.00067 -0.00454 -0.00345
F9 -0.00563 -0.00892 -0.00909
F10 0.00358 0.00837 -0.00214
F11 -0.00220 0.00795 0.00148
F12 -0.00697 -0.00418 0.00546
Na1 0.00041 -0.00695 -0.00006
Na2 -0.00181 -0.00823 0.00017
Si1 0.01439 -0.00389 -0.00220
Ti1 -0.01234 -0.02596 0.00427

Li1 moved by 0.00724 0.01314 0.00000; energy -16268.451525
Li1 -0.02149 -0.04567 -0.00509
Li2 0.00376 -0.01258 0.00068
F1 0.00342 -0.00381 0.00082
F2 -0.00168 -0.00570 -0.00217
F3 -0.00006 0.01038 -0.00001
F4 0.00857 0.01350 0.00117
F5 -0.00170 -0.00207 0.00221
F6 -0.00082 -0.00080 -0.00278
F7 -0.00210 0.00786 -0.00003
F8 0.00135 0.00395 0.00360
F9 0.00647 0.00904 0.00914
F10 -0.00326 -0.00852 0.00253
F11 0.00186 -0.00811 -0.00186
F12 0.00587 0.00302 -0.00595
Na1 -0.00041 0.00682 0.00006
Na2 0.00175 0.00758 -0.00017
Si1 -0.01417 -0.00236 0.00214
Ti1 0.01263 0.02749 -0.00430

Li1 moved by 0.00033 0.00000 -0.01500; energy -16268.451543
Li1 0.00872 0.00242 0.04634
Li2 0.00214 -0.00352 -0.00754
F1 0.00013 0.00288 0.00307
F2 -0.00123 -0.00229 0.00207
F3 0.00215 -0.00224 0.00578
F4 0.00491 0.00531 0.00334
F5 -0.00134 -0.00067 -0.00021
F6 -0.00070 0.00313 -0.00219
F7 -0.00130 -0.00030 -0.00936
F8 0.00055 -0.00137 0.00151
F9 -0.00167 -0.00068 -0.01021
F10 0.00104 0.00046 -0.00076
F11 0.00072 -0.00061 -0.00114
F12 -0.00011 0.00082 0.00122
Na1 -0.00019 -0.00007 -0.00091
Na2 -0.00051 -0.00031 0.00271
Si1 -0.00656 -0.00365 -0.04841
Ti1 -0.00674 0.00070 0.01469

Li2 moved by -0.00724 -0.01314 0.00000; energy -16268.451613
Li1 -0.00377 0.01100 0.00095
Li2 0.01787 0.03584 -0.00183
F1 -0.00009 0.00812 -0.00041
F2 0.00080 0.00564 0.00051
F3 0.00169 -0.00470 0.00232
F4 -0.00462 -0.00643 0.00414
F5 -0.00238 -0.00168 0.00371
F6 -0.00482 0.00121 -0.01064
F7 -0.00159 -0.00967 -0.00121
F8 0.00242 0.00391 0.00190
F9 -0.00791 -0.01455 0.00184
F10 0.00107 0.00516 -0.00071
F11 -0.00264 0.00523 0.00058
F12 0.00108 0.00295 -0.00126
Na1 -0.00099 -0.00706 -0.00022
Na2 0.00059 -0.00746 0.00025
Si1 -0.01196 -0.02535 -0.00430
Ti1 0.01525 -0.00213 0.00437

Li2 moved by 0.00724 0.01314 0.00000; energy -16268.451523
Li1 0.00372 -0.00697 -0.00094
Li2 -0.01690 -0.04270 0.00111
F1 0.00147 -0.00755 0.00140
F2 -0.00216 -0.00512 -0.00151
F3 -0.00394 0.00790 -0.00070
F4 0.00571 0.00863 -0.00507
F5 0.00176 0.00433 -0.00159
F6 0.00589 0.00193 0.00839
F7 0.00228 0.00860 0.00231
F8 -0.00170 -0.00430 -0.00183
F9 0.00740 0.01343 -0.00269
F10 -0.00072 -0.00529 0.00107
F11 0.00232 -0.00536 -0.00093
F12 -0.00173 -0.00339 0.00121
Na1 0.00102 0.00693 0.00022
Na2 -0.00058 0.00680 -0.00025
Si1 0.01165 0.01879 0.00429
Ti1 -0.01551 0.00335 -0.00451

Li2 moved by 0.00033 0.00000 -0.01500; energy -16268.451527
Li1 -0.00123 0.00196 -0.00761
Li2 -0.00379 -0.00398 0.04816
F1 0.00070 -0.00124 -0.00037
F2 -0.00066 0.00177 -0.00137
F3 -0.00017 0.00123 -0.00803
F4 0.00196 0.00183 -0.00957
F5 0.00067 0.00467 0.00430
F6 0.00127 -0.00213 0.00209
F7 -0.00561 0.00560 0.00308
F8 0.00047 0.00166 -0.00108
F9 -0.00676 -0.00659 0.00120
F10 -0.00071 -0.00013 0.00212
F11 -0.00101 -0.00008 0.00173
F12 -0.00020 -0.00207 -0.00109
Na1 0.00049 -0.00007 0.00149
Na2 0.00003 -0.00032 -0.00135
Si1 0.00561 -0.00321 0.01431
Ti1 0.00893 0.00112 -0.04802

F1 moved by -0.01500 0.00000 0.00000; energy -16268.450553
Li1 -0.00185 -0.00014 -0.00059
Li2 0.00074 -0.00485 0.00003
F1 0.17821 -0.08686 0.07434
F2 -0.04993 0.00101 -0.03839
F3 -0.00148 0.00500 -0.00074
F4 0.00851 -0.00243 -0.00138
F5 -0.00062 0.00261 0.00071
F6 -0.00016 0.00185 -0.00144
F7 -0.00068 0.00195 0.00100
F8 0.00793 -0.00208 0.00227
F9 0.00008 0.00075 -0.00077
F10 -0.00186 0.00059 -0.00039
F11 -0.00083 0.00282 0.00016
F12 -0.03687 0.02736 0.01415
Na1 -0.00666 -0.00629 -0.00375
Na2 -0.00315 0.00204 -0.00845
Si1 -0.09418 0.06246 -0.03750
Ti1 0.00282 -0.00578 0.00076

F1 moved by 0.01500 0.00000 0.00000; energy -16268.450598
Li1 0.00179 0.00413 0.00059
Li2 -0.00070 -0.00227 -0.00004
F1 -0.17193 0.08157 -0.07014
F2 0.04737 -0.00040 0.03597
F3 -0.00080 -0.00175 0.00230
F4 -0.00620 0.00511 -0.00021
F5 0.00000 -0.00016 0.00131
F6 0.00076 0.00061 -0.00059
F7 0.00129 -0.00313 -0.00012
F8 -0.00729 0.00140 -0.00179
F9 -0.00071 -0.00197 -0.00010
F10 0.00220 -0.00085 0.00082
F11 0.00048 -0.00301 -0.00054
F12 0.03542 -0.02674 -0.01368
Na1 0.00665 0.00591 0.00366
Na2 0.00354 -0.00270 0.00911
Si1 0.09086 -0.06321 0.03421
Ti1 -0.00276 0.00748 -0.00078

F1 moved by 0.00033 0.00000 -0.01500; energy -16268.450891
Li1 0.00147 0.00091 0.00264
Li2 0.00010 -0.00461 -0.00088
F1 0.06974 -0.05468 0.13420
F2 -0.03710 0.00163 -0.01710
F3 -0.00297 0.00446 0.00226
F4 0.00050 -0.00212 0.00709
F5 -0.00040 0.00208 0.00097
F6 -0.00001 0.00159 -0.00158
F7 0.00003 -0.00006 0.00035
F8 -0.00170 0.03090 -0.04514
F9 0.00059 0.00166 -0.00109
F10 0.00120 0.00272 -0.00100
F11 -0.00030 0.00046 -0.00406
F12 0.01625 -0.01323 0.00117
Na1 -0.00338 -0.00356 -0.00448
Na2 -0.01005 0.00099 -0.00779
Si1 -0.03330 0.03524 -0.06841
Ti1 -0.00067 -0.00436 0.00284

F1 moved by -0.00033 0.00000 0.01500; energy -16268.450908
Li1 -0.00144 0.00306 -0.00259
Li2 -0.00008 -0.00248 0.00086
F1 -0.06692 0.05257 -0.13260
F2 0.03507 -0.00107 0.01612
F3 0.00064 -0.00124 -0.00064
F4 0.00182 0.00485 -0.00869
F5 -0.00021 0.00036 0.00104
F6 0.00062 0.00087 -0.00044
F7 0.00060 -0.00116 0.00052
F8 0.00225 -0.03010 0.04397
F9 -0.00121 -0.00285 0.00021
F10 -0.00088 -0.00294 0.00138
F11 0.00003 -0.00076 0.00368
F12 -0.01677 0.01276 -0.00149
Na1 0.00337 0.00336 0.00455
Na2 0.01092 -0.00167 0.00877
Si1 0.03153 -0.03962 0.06813
Ti1 0.00063 0.00609 -0.00281

F1 moved by 0.00000 -0.01500 0.00000; energy -16268.450312
Li1 -0.00196 0.00776 0.00252
Li2 0.00252 0.00401 -0.00143
F1 -0.07943 0.20848 -0.05222
F2 -0.00111 0.01490 -0.00165
F3 0.00220 0.00000 0.00342
F4 0.00281 -0.05782 -0.00062
F5 0.00055 -0.00515 0.00132
F6 -0.00005 -0.00249 -0.00090
F7 0.00346 -0.00830 -0.00187
F8 0.00298 -0.00790 0.02615
F9 -0.00349 -0.00843 0.00159
F10 -0.00248 -0.00620 0.00361
F11 0.00362 -0.00784 -0.00206
F12 0.02567 -0.00746 -0.00761
Na1 -0.00452 -0.01044 -0.00288
Na2 -0.00208 -0.00930 -0.00207
Si1 0.05320 -0.13055 0.03583
Ti1 -0.00190 0.02673 -0.00112

F1 moved by 0.00000 0.01500 0.00000; energy -16268.450278
Li1 0.00198 -0.00367 -0.00256
Li2 -0.00257 -0.01108 0.00146
F1 0.08906 -0.21643 0.05889
F2 0.00030 -0.01430 0.00107
F3 -0.00452 0.00313 -0.00186
F4 -0.00053 0.06359 -0.00090
F5 -0.00112 0.00759 0.00075
F6 0.00065 0.00494 -0.00113
F7 -0.00283 0.00706 0.00275
F8 -0.00236 0.00737 -0.02648
F9 0.00287 0.00719 -0.00247
F10 0.00280 0.00602 -0.00318
F11 -0.00392 0.00764 0.00169
F12 -0.02667 0.00692 0.00768
Na1 0.00387 0.00905 0.00244
Na2 0.00198 0.00853 0.00192
Si1 -0.06082 0.13153 -0.04112
Ti1 0.00183 -0.02506 0.00105

F3 moved by -0.01500 0.00000 0.00000; energy -16268.450669
Li1 -0.00878 0.00563 0.00314
Li2 -0.00276 0.00131 0.00104
F1 0.00031 0.00362 -0.00131
F2 0.00667 -0.00111 -0.00100
F3 0.16299 -0.08927 0.02831
F4 -0.03417 0.00063 -0.02743
F5 -0.00119 0.00179 0.00091
F6 -0.00009 0.00538 -0.00269
F7 0.00001 0.00217 0.00124
F8 -0.05149 0.03304 0.01754
F9 -0.00642 -0.00121 -0.00123
F10 0.00055 0.00181 -0.00033
F11 -0.00119 0.00247 0.00038
F12 0.00759 -0.00197 0.00209
Na1 -0.00036 -0.00202 -0.00005
Na2 0.00219 -0.00029 0.00035
Si1 -0.07800 0.04423 -0.02319
Ti1 0.00413 -0.00619 0.00224

F3 moved by 0.01500 0.00000 0.00000; energy -16268.450611
Li1 0.00899 -0.00155 -0.00351
Li2 0.00209 -0.00780 -0.00066
F1 0.00099 -0.00310 0.00232
F2 -0.00805 0.00224 -0.00001
F3 -0.17000 0.09733 -0.02960
F4 0.03723 0.00254 0.02689
F5 0.00058 0.00071 0.00113
F6 0.00074 -0.00290 0.00067
F7 0.00066 -0.00338 -0.00037
F8 0.05348 -0.03481 -0.01822
F9 0.00579 0.00021 0.00024
F10 -0.00021 -0.00195 0.00070
F11 0.00087 -0.00263 -0.00076
F12 -0.00823 0.00182 -0.00261
Na1 0.00038 0.00186 0.00006
Na2 -0.00225 -0.00032 -0.00034
Si1 0.08115 -0.05588 0.02627
Ti1 -0.00422 0.00764 -0.00221

F3 moved by 0.00033 0.00000 -0.01500; energy -16268.450913
Li1 -0.00069 0.00361 0.00407
Li2 0.00629 -0.00533 -0.00872
F1 -0.00083 0.00285 0.00193
F2 -0.00144 0.00043 0.00737
F3 0.02276 -0.04622 0.12957
F4 -0.02493 0.00205 -0.01486
F5 -0.00075 0.00092 0.00012
F6 -0.00015 0.00355 -0.00101
F7 0.00029 -0.00140 -0.00861
F8 0.02220 -0.01530 0.00222
F9 0.00165 0.00325 -0.00206
F10 0.00092 0.00169 -0.00044
F11 -0.00043 0.00088 -0.00024
F12 -0.00127 0.02718 -0.05112
Na1 -0.00002 -0.00121 -0.00035
Na2 -0.00055 0.00067 0.00290
Si1 -0.02263 0.02699 -0.06521
Ti1 -0.00041 -0.00458 0.00444

F3 moved by -0.00033 0.00000 0.01500; energy -16268.450930
Li1 0.00112 0.00055 -0.00485
Li2 -0.00646 -0.00161 0.00864
F1 0.00219 -0.00229 -0.00098
F2 0.00006 0.00064 -0.00840
F3 -0.02774 0.05187 -0.12944
F4 0.02778 0.00116 0.01332
F5 0.00014 0.00156 0.00190
F6 0.00077 -0.00109 -0.00098
F7 0.00023 0.00046 0.00950
F8 -0.02171 0.01498 -0.00182
F9 -0.00226 -0.00439 0.00119
F10 -0.00059 -0.00183 0.00082
F11 0.00009 -0.00102 -0.00013
F12 0.00073 -0.02880 0.05248
Na1 0.00003 0.00104 0.00036
Na2 0.00059 -0.00128 -0.00294
Si1 0.02457 -0.03593 0.06581
Ti1 0.00046 0.00599 -0.00448

F3 moved by 0.00000 -0.01500 0.00000; energy -16268.450346
Li1 0.00321 -0.00976 -0.00371
Li2 0.00100 -0.01122 -0.00015
F1 0.00406 -0.00125 0.00343
F2 0.00313 -0.06172 0.00313
F3 -0.09742 0.20533 -0.05281
F4 0.00192 0.01378 -0.00136
F5 0.00075 -0.00128 0.00123
F6 0.00358 -0.01227 0.00323
F7 0.00345 -0.00636 -0.00150
F8 0.03308 -0.00775 -0.00955
F9 -0.00226 -0.00492 0.00346
F10 -0.00264 -0.00792 0.00244
F11 0.00287 -0.00778 -0.00218
F12 0.00223 -0.00408 0.02567
Na1 -0.00074 0.00773 -0.00053
Na2 0.00173 0.00302 0.00215
Si1 0.04686 -0.11696 0.03280
Ti1 -0.00482 0.02345 -0.00577

F3 moved by 0.00000 0.01500 0.00000; energy -16268.450432
Li1 -0.00321 0.01390 0.00370
Li2 -0.00154 0.00457 0.00040
F1 -0.00268 0.00189 -0.00242
F2 -0.00441 0.05969 -0.00401
F3 0.08924 -0.19454 0.04952
F4 0.00001 -0.01060 -0.00052
F5 -0.00137 0.00374 0.00078
F6 -0.00309 0.01517 -0.00538
F7 -0.00285 0.00517 0.00238
F8 -0.03203 0.00755 0.00946
F9 0.00163 0.00372 -0.00439
F10 0.00296 0.00778 -0.00206
F11 -0.00320 0.00764 0.00179
F12 -0.00284 0.00386 -0.02542
Na1 0.00072 -0.00788 0.00051
Na2 -0.00172 -0.00378 -0.00215
Si1 -0.04053 0.10401 -0.02809
Ti1 0.00492 -0.02185 0.00590

F5 moved by -0.01500 0.00000 0.00000; energy -16268.450958
Li1 0.00255 0.00214 -0.00098
Li2 -0.00760 -0.00186 0.00070
F1 0.00038 0.00112 0.00040
F2 -0.00114 0.00063 -0.00083
F3 -0.00205 0.00267 0.00032
F4 0.00077 -0.00170 -0.00125
F5 0.12418 -0.00870 0.10605
F6 -0.01868 0.00361 -0.01161
F7 -0.02913 0.01647 -0.00864
F8 0.00017 -0.00006 -0.00049
F9 0.00773 0.00090 0.00018
F10 -0.01493 -0.01164 -0.00312
F11 0.00802 -0.00288 -0.00019
F12 -0.00102 0.00017 0.00039
Na1 -0.00692 0.01076 -0.00580
Na2 -0.00078 0.00027 -0.00007
Si1 0.00303 -0.00361 0.00127
Ti1 -0.06456 -0.00826 -0.07634

F5 moved by 0.01500 0.00000 0.00000; energy -16268.450941
Li1 -0.00260 0.00187 0.00096
Li2 0.00777 -0.00561 -0.00090
F1 0.00100 -0.00056 0.00060
F2 -0.00022 -0.00007 -0.00017
F3 -0.00028 0.00055 0.00125
F4 0.00161 0.00497 -0.00031
F5 -0.12638 0.01055 -0.10820
F6 0.01948 -0.00115 0.00934
F7 0.03026 -0.01830 0.00997
F8 0.00046 -0.00034 0.00055
F9 -0.00834 -0.00203 -0.00116
F10 0.01539 0.01178 0.00370
F11 -0.00837 0.00270 -0.00026
F12 0.00040 -0.00058 -0.00045
Na1 0.00646 -0.01016 0.00535
Na2 0.00080 -0.00090 0.00008
Si1 -0.00308 -0.00300 -0.00128
Ti1 0.06564 0.01030 0.08094

F5 moved by 0.00033 0.00000 -0.01500; energy -16268.450445
Li1 0.00053 0.00028 -0.00112
Li2 -0.00687 0.00324 0.00287
F1 0.00039 0.00054 0.00047
F2 -0.00109 0.00016 -0.00106
F3 -0.00125 0.00180 -0.00009
F4 -0.00049 -0.00256 -0.00079
F5 0.10002 0.00666 0.19203
F6 -0.00958 0.00665 -0.04157
F7 -0.00996 0.00880 0.00649
F8 0.00052 -0.00027 -0.00084
F9 0.00378 0.01253 -0.03148
F10 -0.00753 -0.00810 0.00619
F11 0.00411 -0.01317 -0.02058
F12 -0.00113 -0.00035 0.00053
Na1 -0.00311 0.00413 -0.00167
Na2 -0.00019 0.00121 -0.00050
Si1 0.00259 -0.00132 0.00212
Ti1 -0.07075 -0.02021 -0.11100

F5 moved by -0.00033 0.00000 0.01500; energy -16268.450426
Li1 -0.00054 0.00366 0.00121
Li2 0.00703 -0.01056 -0.00318
F1 0.00098 0.00001 0.00055
F2 -0.00026 0.00041 0.00008
F3 -0.00106 0.00140 0.00167
F4 0.00286 0.00590 -0.00071
F5 -0.10882 -0.00551 -0.20023
F6 0.01054 -0.00429 0.04008
F7 0.01053 -0.01003 -0.00598
F8 0.00011 -0.00013 0.00091
F9 -0.00446 -0.01432 0.03084
F10 0.00792 0.00803 -0.00611
F11 -0.00451 0.01348 0.02040
F12 0.00052 -0.00004 -0.00058
Na1 0.00280 -0.00396 0.00149
Na2 0.00019 -0.00187 0.00053
Si1 -0.00266 -0.00532 -0.00221
Ti1 0.07884 0.02315 0.12123

F5 moved by 0.00000 -0.01500 0.00000; energy -16268.451385
Li1 0.00131 0.00502 -0.00189
Li2 -0.00263 -0.00572 0.00323
F1 0.00206 -0.00609 0.00139
F2 -0.00131 -0.00344 -0.00088
F3 -0.00063 -0.00088 0.00047
F4 -0.00304 -0.01233 -0.00323
F5 -0.00934 0.06597 0.00773
F6 -0.00219 0.00233 -0.00668
F7 0.01523 -0.00011 0.01213
F8 0.00039 -0.00308 -0.00028
F9 0.00382 0.00209 0.00806
F10 -0.00740 0.00040 -0.00836
F11 -0.00410 0.00025 -0.00977
F12 -0.00098 -0.00319 -0.00002
Na1 0.01245 -0.01576 0.00816
Na2 0.00033 0.00407 0.00039
Si1 0.00238 0.01236 0.00193
Ti1 -0.00633 -0.04186 -0.01238

F5 moved by 0.00000 0.01500 0.00000; energy -16268.451425
Li1 -0.00128 -0.00108 0.00186
Li2 0.00286 -0.00187 -0.00344
F1 -0.00071 0.00664 -0.00040
F2 -0.00006 0.00399 -0.00013
F3 -0.00170 0.00413 0.00108
F4 0.00525 0.01511 0.00159
F5 0.00991 -0.06299 -0.00397
F6 0.00257 0.00025 0.00436
F7 -0.01439 -0.00093 -0.01111
F8 0.00024 0.00268 0.00031
F9 -0.00439 -0.00315 -0.00883
F10 0.00790 -0.00064 0.00889
F11 0.00383 -0.00048 0.00959
F12 0.00033 0.00278 -0.00003
Na1 -0.01329 0.01633 -0.00875
Na2 -0.00034 -0.00469 -0.00040
Si1 -0.00229 -0.01893 -0.00186
Ti1 0.00555 0.04287 0.01123

F7 moved by -0.01500 0.00000 0.00000; energy -16268.450926
Li1 -0.00345 0.00640 -0.00132
Li2 -0.01007 -0.00036 -0.00667
F1 -0.00031 0.00342 0.00019
F2 -0.00029 0.00347 0.00041
F3 -0.00152 0.00479 0.00080
F4 -0.00491 0.00348 0.00099
F5 -0.03027 0.01639 -0.01010
F6 0.00837 -0.00293 0.00329
F7 0.12842 -0.09492 -0.02952
F8 -0.00061 0.00166 -0.00030
F9 -0.02286 -0.00647 0.01055
F10 0.00642 0.00019 -0.00216
F11 -0.01350 0.01228 0.00542
F12 -0.00058 0.00522 0.00148
Na1 0.00184 0.00005 -0.00105
Na2 -0.00083 -0.00389 0.00043
Si1 0.00357 -0.01395 -0.00278
Ti1 -0.05941 0.06519 0.03033

F7 moved by 0.01500 0.00000 0.00000; energy -16268.450944
Li1 0.00418 -0.00318 0.00182
Li2 0.00981 -0.00688 0.00613
F1 0.00166 -0.00287 0.00081
F2 -0.00107 -0.00290 -0.00141
F3 -0.00087 -0.00152 0.00076
F4 0.00730 -0.00041 -0.00265
F5 0.02912 -0.01323 0.01173
F6 -0.00770 0.00526 -0.00532
F7 -0.12585 0.09027 0.02816
F8 0.00124 -0.00208 0.00036
F9 0.02208 0.00529 -0.01096
F10 -0.00605 -0.00049 0.00250
F11 0.01299 -0.01246 -0.00583
F12 -0.00010 -0.00558 -0.00151
Na1 -0.00180 -0.00021 0.00106
Na2 0.00082 0.00324 -0.00043
Si1 -0.00346 0.00737 0.00279
Ti1 0.05771 -0.05959 -0.02802

F7 moved by 0.00033 0.00000 -0.01500; energy -16268.451180
Li1 -0.00870 0.00723 -0.00996
Li2 0.00046 -0.00605 0.00183
F1 0.00126 -0.00211 0.00044
F2 -0.00102 -0.00183 -0.00117
F3 -0.00031 -0.00052 -0.00829
F4 0.00057 -0.00236 -0.00245
F5 -0.00895 0.01251 0.00735
F6 0.00073 -0.00678 -0.03208
F7 -0.03040 0.04769 0.09351
F8 0.00088 -0.00095 -0.00094
F9 0.01082 0.00184 -0.00805
F10 -0.00218 -0.00146 0.00524
F11 0.00685 -0.00963 -0.00819
F12 0.00010 -0.00411 0.00015
Na1 -0.00043 -0.00090 0.00214
Na2 0.00045 0.00216 -0.00063
Si1 -0.00097 0.00572 0.00417
Ti1 0.03083 -0.04041 -0.04307

F7 moved by -0.00033 0.00000 0.01500; energy -16268.451196
Li1 0.00897 -0.00352 0.00993
Li2 -0.00101 -0.00130 -0.00276
F1 0.00010 0.00265 0.00057
F2 -0.00033 0.00237 0.00018
F3 -0.00193 0.00350 0.00979
F4 0.00177 0.00556 0.00091
F5 0.00833 -0.01007 -0.00519
F6 -0.00024 0.00992 0.03041
F7 0.03286 -0.05036 -0.09199
F8 -0.00023 0.00053 0.00098
F9 -0.01168 -0.00302 0.00715
F10 0.00253 0.00115 -0.00487
F11 -0.00709 0.00936 0.00788
F12 -0.00075 0.00374 -0.00015
Na1 0.00040 0.00073 -0.00216
Na2 -0.00045 -0.00278 0.00063
Si1 0.00092 -0.01221 -0.00423
Ti1 -0.03215 0.04376 0.04292

F7 moved by 0.00000 -0.01500 0.00000; energy -16268.450777
Li1 0.00095 -0.00829 0.00043
Li2 0.00500 -0.01683 0.00615
F1 0.00323 -0.00740 0.00110
F2 -0.00204 -0.00753 -0.00279
F3 0.00161 -0.00414 -0.00010
F4 0.00189 -0.00269 -0.00460
F5 0.01695 0.00153 0.01072
F6 -0.00112 0.00376 -0.01434
F7 -0.09008 0.14821 0.04546
F8 0.00149 -0.00416 0.00039
F9 0.00560 0.01832 -0.00279
F10 0.00051 -0.02305 0.00002
F11 0.01141 -0.01988 -0.00762
F12 0.00395 -0.01784 -0.00482
Na1 0.00020 0.00408 -0.00034
Na2 0.00084 0.00943 -0.00066
Si1 -0.00685 0.01973 0.00755
Ti1 0.04647 -0.09324 -0.03376

F7 moved by 0.00000 0.01500 0.00000; energy -16268.450740
Li1 -0.00017 0.01158 0.00002
Li2 -0.00507 0.00957 -0.00628
F1 -0.00185 0.00796 -0.00012
F2 0.00068 0.00809 0.00178
F3 -0.00393 0.00739 0.00164
F4 0.00047 0.00595 0.00301
F5 -0.01780 0.00071 -0.00888
F6 0.00182 -0.00148 0.01258
F7 0.09514 -0.15320 -0.04854
F8 -0.00086 0.00378 -0.00033
F9 -0.00616 -0.01964 0.00180
F10 -0.00021 0.02366 0.00039
F11 -0.01183 0.02004 0.00728
F12 -0.00444 0.01695 0.00464
Na1 -0.00019 -0.00412 0.00033
Na2 -0.00082 -0.01008 0.00065
Si1 0.00678 -0.02646 -0.00746
Ti1 -0.05155 0.09929 0.03748

F8 moved by -0.01500 0.00000 0.00000; energy -16268.450518
Li1 -0.00775 0.00521 -0.00002
Li2 0.00362 -0.00321 0.00019
F1 0.00828 0.00308 -0.00152
F2 -0.03723 -0.02638 0.01551
F3 -0.05432 0.03483 0.02199
F4 0.00906 -0.00105 -0.00183
F5 -0.00045 0.00131 0.00121
F6 -0.00041 0.00190 -0.00186
F7 -0.00062 0.00059 0.00098
F8 0.18316 -0.01690 -0.11444
F9 -0.00057 -0.00481 -0.00002
F10 -0.00036 -0.00012 0.00055
F11 -0.00063 0.00159 -0.00005
F12 -0.00294 -0.00064 -0.00052
Na1 -0.00128 0.00061 -0.00036
Na2 -0.00733 0.00780 0.00820
Si1 -0.09379 -0.00398 0.07252
Ti1 0.00357 0.00021 -0.00054

F8 moved by 0.01500 0.00000 0.00000; energy -16268.450551
Li1 0.00765 -0.00097 -0.00012
Li2 -0.00356 -0.00396 -0.00024
F1 -0.00694 -0.00225 0.00208
F2 0.03506 0.02598 -0.01592
F3 0.05065 -0.03031 -0.01961
F4 -0.00676 0.00401 -0.00020
F5 -0.00016 0.00116 0.00081
F6 0.00101 0.00059 -0.00018
F7 0.00123 -0.00176 -0.00009
F8 -0.17778 0.01687 0.10831
F9 -0.00009 0.00358 -0.00086
F10 0.00068 -0.00007 -0.00016
F11 0.00029 -0.00175 -0.00034
F12 0.00236 0.00024 0.00038
Na1 0.00125 -0.00075 0.00035
Na2 0.00793 -0.00910 -0.00877
Si1 0.09071 -0.00285 -0.06601
Ti1 -0.00352 0.00137 0.00055

F8 moved by 0.00033 0.00000 -0.01500; energy -16268.450091
Li1 0.00239 -0.00323 0.00127
Li2 0.00055 -0.00178 -0.00103
F1 0.00251 0.02599 -0.04341
F2 0.01411 0.00858 0.00065
F3 0.01799 -0.00871 0.00255
F4 0.00331 -0.02332 -0.05185
F5 -0.00082 0.00094 0.00013
F6 0.00074 0.00121 -0.00043
F7 -0.00001 -0.00024 -0.00053
F8 -0.11015 0.00228 0.23495
F9 0.00118 0.00419 -0.00024
F10 0.00063 0.00018 -0.00052
F11 0.00004 -0.00098 -0.00020
F12 -0.00082 -0.00050 -0.01416
Na1 -0.00027 -0.00169 -0.00066
Na2 0.00809 -0.00482 -0.00439
Si1 0.06207 0.00289 -0.12414
Ti1 -0.00154 -0.00097 0.00203

F8 moved by -0.00033 0.00000 0.01500; energy -16268.450019
Li1 -0.00248 0.00744 -0.00156
Li2 -0.00059 -0.00530 0.00111
F1 -0.00120 -0.02652 0.04553
F2 -0.01530 -0.00787 -0.00193
F3 -0.02008 0.01174 -0.00135
F4 -0.00102 0.02766 0.05161
F5 0.00022 0.00154 0.00191
F6 -0.00013 0.00125 -0.00159
F7 0.00060 -0.00091 0.00142
F8 0.12065 -0.00194 -0.24919
F9 -0.00181 -0.00545 -0.00058
F10 -0.00031 -0.00037 0.00092
F11 -0.00037 0.00082 -0.00016
F12 -0.00003 0.00009 0.01386
Na1 0.00029 0.00155 0.00069
Na2 -0.00767 0.00383 0.00413
Si1 -0.07231 -0.01009 0.13727
Ti1 0.00156 0.00254 -0.00210

F8 moved by 0.00000 -0.01500 0.00000; energy -16268.451083
Li1 -0.00083 -0.00224 -0.00130
Li2 0.00096 0.00060 0.00188
F1 -0.00105 -0.00734 0.03118
F2 -0.02794 -0.00689 0.01198
F3 0.03253 -0.00612 -0.01353
F4 0.00306 -0.00242 -0.02859
F5 -0.00017 -0.00165 0.00094
F6 -0.00006 -0.00175 -0.00086
F7 0.00218 -0.00457 -0.00027
F8 -0.01658 0.10748 0.00206
F9 -0.00565 -0.01774 0.00332
F10 -0.00198 -0.00592 0.00166
F11 0.00287 -0.00893 -0.00236
F12 0.00015 0.00714 0.00028
Na1 0.00048 0.00555 -0.00054
Na2 0.00991 -0.01146 -0.00698
Si1 0.00032 -0.06637 0.00258
Ti1 0.00181 0.02265 -0.00147

F8 moved by 0.00000 0.01500 0.00000; energy -16268.451074
Li1 0.00052 0.00671 0.00093
Li2 -0.00098 -0.00769 -0.00189
F1 0.00242 0.00793 -0.02973
F2 0.02614 0.00749 -0.01281
F3 -0.03530 0.00919 0.01525
F4 -0.00072 0.00552 0.02731
F5 -0.00044 0.00412 0.00107
F6 0.00068 0.00422 -0.00115
F7 -0.00156 0.00337 0.00113
F8 0.01719 -0.10850 -0.00142
F9 0.00515 0.01705 -0.00429
F10 0.00232 0.00578 -0.00129
F11 -0.00316 0.00870 0.00195
F12 -0.00073 -0.00754 -0.00034
Na1 -0.00047 -0.00570 0.00053
Na2 -0.00941 0.01061 0.00660
Si1 0.00024 0.05986 -0.00337
Ti1 -0.00189 -0.02109 0.00153

F10 moved by -0.01500 0.00000 0.00000; energy -16268.450904
Li1 0.00145 0.00511 0.00091
Li2 -0.00166 -0.00164 -0.00089
F1 -0.00134 -0.00234 0.00148
F2 -0.00136 -0.00351 -0.00068
F3 -0.00078 -0.00119 0.00155
F4 0.00013 -0.00143 -0.00106
F5 -0.01553 -0.00658 -0.00714
F6 0.00852 0.00527 0.00346
F7 0.00657 -0.00018 -0.00179
F8 -0.00021 -0.00235 0.00048
F9 -0.01363 -0.01221 0.00624
F10 0.13151 0.09031 -0.06737
F11 -0.03400 0.00530 0.01890
F12 -0.00078 -0.00322 0.00017
Na1 -0.00285 -0.00320 0.00765
Na2 -0.00677 0.00618 0.00332
Si1 0.00266 0.00765 -0.00161
Ti1 -0.07192 -0.08196 0.03636

F10 moved by 0.01500 0.00000 0.00000; energy -16268.450920
Li1 -0.00143 -0.00111 -0.00091
Li2 0.00163 -0.00548 0.00090
F1 0.00272 0.00295 -0.00051
F2 -0.00004 0.00403 -0.00032
F3 -0.00155 0.00440 0.00002
F4 0.00219 0.00464 -0.00050
F5 0.01479 0.00873 0.00899
F6 -0.00786 -0.00266 -0.00553
F7 -0.00591 -0.00090 0.00264
F8 0.00083 0.00195 -0.00043
F9 0.01286 0.01103 -0.00712
F10 -0.12891 -0.08581 0.06542
F11 0.03318 -0.00548 -0.01850
F12 0.00013 0.00281 -0.00022
Na1 0.00329 0.00305 -0.00837
Na2 0.00668 -0.00649 -0.00321
Si1 -0.00260 -0.01423 0.00162
Ti1 0.07001 0.07862 -0.03397

F10 moved by 0.00033 0.00000 -0.01500; energy -16268.451248
Li1 -0.00073 -0.00038 -0.00099
Li2 -0.00009 -0.00454 0.00194
F1 0.00012 0.00374 -0.00072
F2 -0.00030 0.00230 -0.00437
F3 -0.00169 0.00393 0.00012
F4 0.00176 0.00367 -0.00082
F5 -0.00338 -0.00722 0.00731
F6 0.00010 0.01057 -0.02149
F7 -0.00215 -0.00073 0.00550
F8 0.00069 0.00133 -0.00070
F9 0.00568 0.00720 -0.00849
F10 -0.06889 -0.05383 0.08397
F11 0.01911 -0.00220 -0.00891
F12 -0.00016 0.00203 -0.00004
Na1 0.01029 0.00221 -0.00883
Na2 0.00327 -0.00401 -0.00482
Si1 -0.00032 -0.01209 0.00282
Ti1 0.03668 0.04803 -0.04149

F10 moved by -0.00033 0.00000 0.01500; energy -16268.451260
Li1 0.00072 0.00433 0.00098
Li2 0.00011 -0.00258 -0.00194
F1 0.00124 -0.00316 0.00173
F2 -0.00102 -0.00162 0.00335
F3 -0.00064 -0.00069 0.00144
F4 0.00057 -0.00043 -0.00074
F5 0.00276 0.00968 -0.00520
F6 0.00040 -0.00860 0.01969
F7 0.00278 -0.00034 -0.00461
F8 -0.00004 -0.00172 0.00074
F9 -0.00615 -0.00820 0.00763
F10 0.06960 0.05510 -0.08222
F11 -0.01976 0.00200 0.00847
F12 -0.00048 -0.00242 0.00001
Na1 -0.00931 -0.00232 0.00772
Na2 -0.00330 0.00347 0.00478
Si1 0.00028 0.00538 -0.00284
Ti1 -0.03773 -0.04789 0.04100

F10 moved by 0.00000 -0.01500 0.00000; energy -16268.450657
Li1 0.00042 0.01138 0.00054
Li2 -0.00008 0.00240 -0.00002
F1 0.00141 -0.00585 0.00333
F2 -0.00359 -0.00747 -0.00118
F3 0.00072 -0.00623 0.00258
F4 -0.00138 -0.00609 -0.00179
F5 -0.01211 0.00183 -0.00740
F6 0.00315 0.00168 0.01250
F7 0.00065 -0.02433 -0.00087
F8 0.00029 -0.00606 0.00031
F9 -0.01274 -0.02072 0.00884
F10 0.09187 0.16529 -0.05466
F11 -0.00547 0.02304 0.00171
F12 -0.00197 -0.00899 0.00082
Na1 0.00446 -0.01059 -0.00433
Na2 -0.00004 -0.00293 0.00037
Si1 0.00397 0.02351 -0.00326
Ti1 -0.06954 -0.12985 0.04252

F10 moved by 0.00000 0.01500 0.00000; energy -16268.450682
Li1 -0.00043 -0.00742 -0.00055
Li2 0.00008 -0.00961 0.00002
F1 -0.00003 0.00637 -0.00236
F2 0.00224 0.00801 0.00017
F3 -0.00304 0.00947 -0.00102
F4 0.00372 0.00932 0.00022
F5 0.01131 0.00079 0.00926
F6 -0.00244 0.00094 -0.01427
F7 -0.00003 0.02239 0.00171
F8 0.00033 0.00564 -0.00024
F9 0.01200 0.01920 -0.00961
F10 -0.08430 -0.15982 0.05046
F11 0.00530 -0.02305 -0.00226
F12 0.00137 0.00864 -0.00091
Na1 -0.00447 0.01058 0.00439
Na2 -0.00049 0.00329 -0.00003
Si1 -0.00402 -0.03007 0.00331
Ti1 0.06289 0.12534 -0.03830

Na1 moved by -0.00724 -0.01314 0.00000; energy -16268.451343
Li1 0.00041 -0.00489 -0.00008
Li2 -0.00102 -0.01055 0.00021
F1 -0.00755 -0.00951 -0.00410
F2 0.00136 -0.00603 0.00091
F3 -0.00303 0.00810 -0.00026
F4 0.00268 0.00879 0.00022
F5 0.00572 -0.00661 0.00330
F6 -0.01281 -0.01979 -0.00682
F7 0.00133 0.00307 -0.00048
F8 0.00030 0.00494 -0.00152
F9 0.00044 0.00288 0.00010
F10 -0.00408 -0.00719 0.00684
F11 0.00112 -0.01156 0.00254
F12 -0.00151 0.00449 0.00123
Na1 0.02835 0.06741 -0.00017
Na2 -0.00178 0.00099 -0.00030
Si1 0.00488 -0.03686 0.00171
Ti1 -0.01480 0.01223 -0.00335

Na1 moved by 0.00724 0.01314 0.00000; energy -16268.451340
Li1 -0.00041 0.00889 0.00008
Li2 0.00099 0.00343 -0.00022
F1 0.00957 0.01161 0.00562
F2 -0.00290 0.00698 -0.00200
F3 0.00072 -0.00487 0.00182
F4 -0.00037 -0.00558 -0.00179
F5 -0.00614 0.00908 -0.00119
F6 0.01200 0.02075 0.00370
F7 -0.00065 -0.00430 0.00131
F8 0.00033 -0.00537 0.00159
F9 -0.00109 -0.00412 -0.00096
F10 0.00435 0.00704 -0.00639
F11 -0.00139 0.01129 -0.00299
F12 0.00090 -0.00490 -0.00129
Na1 -0.02738 -0.06844 0.00081
Na2 0.00182 -0.00166 0.00030
Si1 -0.00499 0.03053 -0.00171
Ti1 0.01462 -0.01038 0.00331

Na1 moved by 0.00033 0.00000 -0.01500; energy -16268.451498
Li1 -0.00014 0.00198 -0.00090
Li2 -0.00042 -0.00356 0.00147
F1 -0.00286 -0.00224 -0.00403
F2 -0.00425 0.00288 -0.00501
F3 -0.00121 0.00112 0.00043
F4 0.00111 0.00212 -0.00114
F5 -0.00560 0.00928 -0.00059
F6 -0.00525 -0.00704 -0.00269
F7 -0.00078 -0.00091 0.00258
F8 -0.00001 -0.00075 -0.00066
F9 -0.00140 -0.00023 0.00168
F10 0.00776 -0.00454 -0.00753
F11 0.00840 0.00439 -0.00909
F12 -0.00065 0.00034 -0.00069
Na1 -0.00236 0.00019 0.05204
Na2 -0.00031 -0.00029 -0.00379
Si1 0.00375 -0.00337 0.00759
Ti1 0.00420 0.00065 -0.02966

Na2 moved by -0.00724 -0.01314 0.00000; energy -16268.451467
Li1 -0.00175 -0.00592 -0.00029
Li2 0.00058 -0.01070 0.00003
F1 0.00114 -0.00847 -0.00340
F2 -0.00435 -0.00658 -0.00676
F3 -0.00011 0.00544 0.00136
F4 0.00223 0.00379 -0.00188
F5 -0.00017 0.00525 0.00228
F6 -0.00060 0.00491 -0.00248
F7 -0.00322 0.00835 0.00275
F8 0.00402 -0.00524 0.00011
F9 0.00243 0.00756 -0.00233
F10 0.00252 -0.00286 -0.00147
F11 -0.00925 -0.00352 0.00468
F12 -0.01081 -0.01410 0.00683
Na1 -0.00182 0.00128 -0.00019
Na2 0.02716 0.04955 0.00120
Si1 -0.01358 0.00758 0.00155
Ti1 0.00562 -0.03623 -0.00196

Na2 moved by 0.00724 0.01314 0.00000; energy -16268.451461
Li1 0.00181 0.00989 0.00028
Li2 -0.00059 0.00356 -0.00003
F1 0.00021 0.00910 0.00435
F2 0.00302 0.00709 0.00584
F3 -0.00228 -0.00217 0.00015
F4 0.00012 -0.00050 0.00033
F5 -0.00043 -0.00275 -0.00024
F6 0.00119 -0.00244 0.00044
F7 0.00382 -0.00955 -0.00186
F8 -0.00341 0.00477 -0.00008
F9 -0.00303 -0.00874 0.00144
F10 -0.00210 0.00237 0.00181
F11 0.00836 0.00217 -0.00468
F12 0.01135 0.01457 -0.00788
Na1 0.00178 -0.00137 0.00018
Na2 -0.02807 -0.04915 -0.00050
Si1 0.01373 -0.01442 -0.00155
Ti1 -0.00551 0.03761 0.00195

Na2 moved by 0.00033 0.00000 -0.01500; energy -16268.451482
Li1 0.00044 0.00198 0.00273
Li2 0.00048 -0.00355 -0.00134
F1 -0.00850 -0.00167 -0.00830
F2 -0.00894 0.00223 -0.00819
F3 -0.00088 0.00371 0.00373
F4 0.00148 -0.00052 0.00215
F5 -0.00036 0.00163 0.00050
F6 0.00025 0.00085 -0.00151
F7 0.00076 -0.00127 -0.00019
F8 0.00873 -0.00703 -0.00411
F9 0.00014 0.00008 -0.00107
F10 0.00359 0.00007 -0.00461
F11 0.00324 -0.00033 -0.00499
F12 0.00856 0.00697 -0.00438
Na1 -0.00054 -0.00010 -0.00379
Na2 0.00054 -0.00066 0.05421
Si1 -0.00415 -0.00320 -0.02883
Ti1 -0.00481 0.00085 0.00803

Si1 moved by -0.00724 -0.01314 0.00000; energy -16268.447418
Li1 0.01418 0.00110 -0.00280
Li2 -0.01167 -0.02562 0.00245
F1 0.01157 -0.08718 0.01815
F2 -0.10622 -0.14901 -0.05552
F3 0.00384 -0.07393 0.01683
F4 -0.07621 -0.11047 -0.03786
F5 0.00088 0.01605 0.00403
F6 0.00206 0.01383 -0.00144
F7 -0.00733 0.01640 0.00766
F8 -0.04467 -0.05572 0.03687
F9 0.01069 0.02290 -0.00846
F10 0.01104 0.02535 -0.00740
F11 -0.00848 0.02144 0.00715
F12 -0.04409 -0.05531 0.02545
Na1 0.00499 -0.03391 0.00192
Na2 -0.01373 0.01075 -0.00232
Si1 0.26207 0.54018 -0.00304
Ti1 -0.00893 -0.07683 -0.00167

Si1 moved by 0.00724 0.01314 0.00000; energy -16268.447345
Li1 -0.01437 0.00263 0.00288
Li2 0.01193 0.01852 -0.00244
F1 -0.00919 0.08737 -0.01663
F2 0.09337 0.13572 0.04604
F3 -0.00703 0.07746 -0.01577
F4 0.08845 0.12537 0.04392
F5 -0.00154 -0.01361 -0.00206
F6 -0.00142 -0.01133 -0.00054
F7 0.00795 -0.01749 -0.00679
F8 0.04529 0.05479 -0.03718
F9 -0.01137 -0.02414 0.00767
F10 -0.01066 -0.02544 0.00772
F11 0.00814 -0.02164 -0.00751
F12 0.04392 0.05529 -0.02593
Na1 -0.00488 0.03348 -0.00192
Na2 0.01358 -0.01125 0.00229
Si1 -0.26114 -0.54411 0.00458
Ti1 0.00897 0.07839 0.00167

Si1 moved by 0.00033 0.00000 -0.01500; energy -16268.447528
Li1 -0.00516 0.00234 -0.04838
Li2 -0.00836 -0.00357 0.01400
F1 -0.03249 0.03669 -0.06776
F2 -0.03506 -0.03758 -0.06884
F3 -0.02473 0.03181 -0.06493
F4 -0.02116 -0.02703 -0.06606
F5 0.00092 0.00309 0.00316
F6 0.00150 -0.00061 0.00111
F7 -0.00253 0.00702 0.00460
F8 0.07667 0.00311 -0.13733
F9 -0.00319 -0.00828 0.00371
F10 -0.00150 -0.00345 0.00300
F11 -0.00184 0.00330 0.00260
F12 0.06608 -0.00287 -0.12390
Na1 0.00332 -0.00004 0.00758
Na2 0.00384 -0.00042 -0.02866
Si1 -0.02073 -0.00431 0.58122
Ti1 0.00443 0.00081 -0.01515

Ti1 moved by -0.00724 -0.01314 0.00000; energy -16268.448065
Li1 -0.01263 -0.02475 -0.00355
Li2 0.01551 -0.00618 0.00472
F1 -0.00378 0.02208 -0.00448
F2 0.00645 0.02383 0.00389
F3 -0.00520 0.01905 -0.00415
F4 0.00926 0.02381 0.00385
F5 -0.03964 -0.03810 -0.05504
F6 -0.02341 -0.03305 -0.01918
F7 0.02708 -0.06118 -0.02082
F8 0.00154 0.01986 -0.00226
F9 -0.08739 -0.11337 0.05316
F10 -0.09940 -0.13775 0.05431
F11 0.03527 -0.07992 -0.02323
F12 0.00189 0.01804 0.00083
Na1 -0.01461 0.01115 0.00167
Na2 0.00551 -0.03711 -0.00218
Si1 -0.00897 -0.08089 0.00194
Ti1 0.19256 0.47452 0.01052

Ti1 moved by 0.00724 0.01314 0.00000; energy -16268.448065
Li1 0.01234 0.02870 0.00352
Li2 -0.01525 -0.00069 -0.00460
F1 0.00515 -0.02149 0.00550
F2 -0.00786 -0.02333 -0.00495
F3 0.00289 -0.01593 0.00571
F4 -0.00688 -0.02057 -0.00535
F5 0.03942 0.04184 0.05671
F6 0.02316 0.03544 0.01594
F7 -0.02567 0.06019 0.02135
F8 -0.00086 -0.02024 0.00226
F9 0.07856 0.10268 -0.04748
F10 0.10991 0.14982 -0.06122
F11 -0.03685 0.07973 0.02330
F12 -0.00255 -0.01849 -0.00085
Na1 0.01480 -0.01147 -0.00174
Na2 -0.00562 0.03673 0.00221
Si1 0.00892 0.07432 -0.00194
Ti1 -0.19361 -0.47720 -0.00838

Ti1 moved by 0.00033 0.00000 -0.01500; energy -16268.448500
Li1 0.00946 0.00199 0.01505
Li2 0.00848 -0.00394 -0.04803
F1 0.00139 -0.00076 0.00334
F2 0.00003 0.00134 0.00237
F3 0.00094 -0.00406 0.00531
F4 0.00331 0.00738 0.00372
F5 -0.08160 -0.01105 -0.12072
F6 -0.07295 0.01234 -0.11163
F7 0.03120 -0.03791 -0.04245
F8 -0.00032 -0.00172 0.00213
F9 0.02969 0.03543 -0.04360
F10 0.03725 0.04224 -0.04088
F11 0.03617 -0.04142 -0.04164
F12 -0.00093 0.00135 0.00204
Na1 -0.00624 0.00009 -0.02989
Na2 -0.00430 -0.00038 0.00804
Si1 -0.00305 -0.00339 -0.01532
Ti1 0.01146 0.00249 0.45217
```

The force constants are Φ(iα, jβ) = −ΔF(jβ)/Δu(iα), with the forces at rest taken off. In the first cell the force on Li1 changes by -0.05118 eV/Å along its shift, so its spring that way is 0.05118/0.015 = 3.412 eV/Å² from this one sense. The two senses are averaged, and symmetry supplies the other atoms.

An exact Φ is symmetric, and each row sums to zero over the atoms, since moving the whole crystal costs nothing. The raw one is asymmetric by 0.0024 eV/Å² in root mean square and 0.059 at most, and its sums miss zero by up to 0.0036. Both faults were taken out. That repair, weighted by the masses and applied to a mode's eigenvector, measures the mode's noise, which is taken as no less than the root-mean-square asymmetry divided by the mode's mean mass, weighted by the squared displacements. For the lowest mode its size is 0.000418 eV/Å²/amu, which is worth 521.47 × √0.000418 = 10.7 cm⁻¹. A mode whose frequency is under its own noise can't be told from zero.

Each site's own block of Φ gives the springs that hold it when all other atoms stand still, and the frequencies at which it would rattle alone:

| Site | Atoms | Principal springs (eV/Å²) | Lone frequencies (cm⁻¹) |
| --- | --- | --- | --- |
| Li1 | 1 | 2.34 3.61 3.65 | 303 376 378 |
| Li2 | 1 | 2.36 2.99 3.25 | 304 342 357 |
| F1 | 2 | 5.29 8.05 21.49 | 275 340 555 |
| F3 | 2 | 5.63 7.61 19.87 | 284 330 533 |
| F5 | 2 | 2.85 4.69 18.35 | 202 259 512 |
| F7 | 2 | 2.86 5.08 16.73 | 202 270 489 |
| F8 | 2 | 5.82 7.66 21.73 | 289 331 558 |
| F10 | 2 | 2.28 4.53 18.15 | 181 255 510 |
| Na1 | 1 | 3.46 3.86 5.17 | 202 214 247 |
| Na2 | 1 | 3.56 3.76 3.87 | 205 211 214 |
| Si1 | 1 | 36.04 38.86 41.26 | 591 613 632 |
| Ti1 | 1 | 26.23 30.63 36.22 | 386 417 454 |

### The modes

Dividing Φ by the square roots of the two masses gives the dynamical matrix, whose eigenvalues are the squared frequencies. Three are the crystal's rigid translations, which leaves 51 optical modes. The matrix was first split by the point group's representations, so that each mode has a label however close two frequencies lie. By symmetry the optical modes are 23A + 28B, allowed in both Raman and infrared spectra.

For the highest mode the eigenvalue is 2.2118 eV/Å²/amu, and 521.47 × √2.2118 = 775.5 cm⁻¹. These are transverse frequencies, without the field of a long polar wave. The number of atoms that take part is the inverse of the sum of the squares of their shares of the kinetic energy.

| Mode | cm⁻¹ | THz | Symmetry | Allowed in | Atoms taking part | Kinetic energy and motion |
| --- | --- | --- | --- | --- | --- | --- |
| 1 | 72.1 | 2.16 | B | Raman and infrared | 13.6 | F 74% |
| 2 | 80.4 | 2.41 | B | Raman and infrared | 13.1 | F 83% |
| 3 | 94.8 | 2.84 | B | Raman and infrared | 14.6 | F 75% |
| 4 | 103.6 | 3.11 | B | Raman and infrared | 12.1 | F 75%, Na 21% |
| 5 | 114.1 | 3.42 | B | Raman and infrared | 9.4 | F 73%, Na 22% |
| 6 | 121.7 | 3.65 | A | Raman and infrared | 10.8 | F 97% |
| 7 | 122.9 | 3.69 | B | Raman and infrared | 12.3 | F 74%, Na 26% |
| 8 | 136.2 | 4.08 | A | Raman and infrared | 9.1 | F 96% |
| 9 | 149.6 | 4.48 | A | Raman and infrared | 12.0 | F 65%, Ti 16% |
| 10 | 167.9 | 5.03 | B | Raman and infrared | 6.3 | F 84% |
| 11 | 181.4 | 5.44 | A | Raman and infrared | 7.1 | F 58%, Na 38% |
| 12 | 193.5 | 5.80 | A | Raman and infrared | 6.8 | F 78%, Na 19% |
| 13 | 210.3 | 6.31 | A | Raman and infrared | 4.7 | F 60%, Na 39% |
| 14 | 211.7 | 6.35 | B | Raman and infrared | 2.8 | Na 61%, F 33% |
| 15 | 217.1 | 6.51 | B | Raman and infrared | 4.4 | Na 49%, F 39% |
| 16 | 230.1 | 6.90 | B | Raman and infrared | 8.0 | F 55%, Na 36% |
| 17 | 239.7 | 7.19 | B | Raman and infrared | 7.5 | F 35%, Na 34%, Ti 16% |
| 18 | 241.5 | 7.24 | B | Raman and infrared | 5.7 | Na 48%, F 37% |
| 19 | 252.4 | 7.57 | A | Raman and infrared | 3.2 | Na 56%, F 35% |
| 20 | 268.2 | 8.04 | B | Raman and infrared | 6.0 | F 72% |
| 21 | 275.2 | 8.25 | B | Raman and infrared | 3.6 | Li 70%, F 21% |
| 22 | 276.7 | 8.30 | A | Raman and infrared | 6.0 | F 95% |
| 23 | 286.7 | 8.59 | A | Raman and infrared | 11.1 | F 93% |
| 24 | 287.9 | 8.63 | B | Raman and infrared | 8.8 | F 81% |
| 25 | 291.1 | 8.73 | A | Raman and infrared | 9.6 | F 74%, Li 17% |
| 26 | 300.3 | 9.00 | B | Raman and infrared | 4.7 | Li 59%, F 30% |
| 27 | 316.6 | 9.49 | A | Raman and infrared | 7.3 | F 81% |
| 28 | 317.3 | 9.51 | A | Raman and infrared | 4.4 | Li 64%, F 33% |
| 29 | 322.5 | 9.67 | B | Raman and infrared | 4.7 | F 51%, Li 41% |
| 30 | 339.0 | 10.16 | A | Raman and infrared | 6.6 | F 79% |
| 31 | 349.5 | 10.48 | B | Raman and infrared | 3.1 | Li 77%, F 18% |
| 32 | 386.6 | 11.59 | A | Raman and infrared | 6.7 | F 57%, Li 39% |
| 33 | 393.9 | 11.81 | B | Raman and infrared | 4.4 | Li 54%, F 37% |
| 34 | 400.3 | 12.00 | B | Raman and infrared | 5.8 | F 96% |
| 35 | 413.6 | 12.40 | A | Raman and infrared | 6.8 | F 87% |
| 36 | 422.4 | 12.66 | A | Raman and infrared | 7.5 | F 91% |
| 37 | 464.5 | 13.93 | B | Raman and infrared | 8.4 | F 77%, Si 18% |
| 38 | 481.0 | 14.42 | A | Raman and infrared | 12.1 | F 88% |
| 39 | 485.4 | 14.55 | B | Raman and infrared | 5.7 | F 90% |
| 40 | 486.6 | 14.59 | B | Raman and infrared | 5.7 | F 96% |
| 41 | 507.2 | 15.20 | A | Raman and infrared | 6.6 | F 91% |
| 42 | 509.1 | 15.26 | B | Raman and infrared | 6.9 | F 81% |
| 43 | 521.5 | 15.64 | A | Raman and infrared | 9.7 | F 87% |
| 44 | 571.1 | 17.12 | B | Raman and infrared | 4.8 | F 56%, Ti 38% |
| 45 | 595.5 | 17.85 | B | Raman and infrared | 3.3 | F 56%, Ti 40% |
| 46 | 609.2 | 18.26 | A | Raman and infrared | 6.2 | F 71%, Ti 25% |
| 47 | 623.5 | 18.69 | A | Raman and infrared | 5.4 | F 85% |
| 48 | 662.6 | 19.86 | A | Raman and infrared | 6.4 | F 98%; stretches Si–F |
| 49 | 720.4 | 21.60 | B | Raman and infrared | 2.7 | Si 59%, F 39%; stretches Si–F |
| 50 | 742.1 | 22.25 | B | Raman and infrared | 2.4 | Si 59%, F 39%; stretches Si–F |
| 51 | 775.5 | 23.25 | A | Raman and infrared | 3.0 | Si 55%, F 38%; stretches Si–F |

The eigenvectors of the lowest and highest modes follow, weighted by mass and of unit length, with one partner of any degenerate set:

| Atom | 72 cm⁻¹ (B) | 80 cm⁻¹ (B) | 95 cm⁻¹ (B) | 742 cm⁻¹ (B) | 776 cm⁻¹ (A) |
| --- | --- | --- | --- | --- | --- |
| Li1 | 0.015 0.000 0.010 | -0.002 0.000 -0.062 | -0.077 0.000 0.088 | 0.061 0.000 0.117 | 0.000 0.022 0.000 |
| Li2 | -0.051 0.000 -0.005 | -0.012 0.000 0.039 | -0.122 0.000 -0.050 | -0.009 0.000 -0.046 | 0.000 -0.055 0.000 |
| F1 | -0.235 0.064 0.133 | 0.089 0.083 -0.220 | 0.135 0.059 0.046 | 0.041 -0.053 0.045 | 0.176 -0.243 0.118 |
| F2 | -0.235 -0.064 0.133 | 0.089 -0.083 -0.220 | 0.135 -0.059 0.046 | 0.041 0.053 0.045 | -0.176 -0.243 -0.118 |
| F3 | -0.226 -0.055 -0.072 | -0.148 -0.090 -0.163 | -0.160 -0.097 0.192 | 0.045 -0.055 0.036 | 0.114 -0.177 0.072 |
| F4 | -0.226 0.055 -0.072 | -0.148 0.090 -0.163 | -0.160 0.097 0.192 | 0.045 0.055 0.036 | -0.114 -0.177 -0.072 |
| F5 | 0.239 0.065 -0.056 | 0.022 0.185 0.190 | 0.040 0.114 -0.154 | -0.005 -0.004 -0.007 | 0.004 0.042 0.013 |
| F6 | 0.239 -0.065 -0.056 | 0.022 -0.185 0.190 | 0.040 -0.114 -0.154 | -0.005 0.004 -0.007 | -0.004 0.042 -0.013 |
| F7 | 0.210 0.066 -0.105 | -0.141 -0.122 0.109 | -0.216 -0.228 -0.054 | 0.016 -0.030 -0.020 | -0.054 0.086 0.036 |
| F8 | -0.248 -0.114 0.019 | -0.031 0.118 -0.196 | 0.019 0.211 0.165 | -0.263 0.007 0.333 | 0.004 -0.060 -0.001 |
| F9 | 0.210 -0.066 -0.105 | -0.141 0.122 0.109 | -0.216 0.228 -0.054 | 0.016 0.030 -0.020 | 0.054 0.086 -0.036 |
| F10 | 0.167 0.075 0.051 | 0.225 -0.107 0.247 | 0.189 -0.133 -0.109 | 0.013 0.018 -0.011 | 0.073 0.111 -0.046 |
| F11 | 0.167 -0.075 0.051 | 0.225 0.107 0.247 | 0.189 0.133 -0.109 | 0.013 -0.018 -0.011 | -0.073 0.111 0.046 |
| F12 | -0.248 0.114 0.019 | -0.031 -0.118 -0.196 | 0.019 -0.211 0.165 | -0.263 -0.007 0.333 | -0.004 -0.060 0.001 |
| Na1 | 0.125 0.000 0.002 | -0.044 0.000 0.034 | 0.077 0.000 -0.286 | 0.001 0.000 -0.009 | 0.000 -0.050 0.000 |
| Na2 | -0.128 0.000 0.053 | -0.029 0.000 -0.126 | -0.039 0.000 0.218 | -0.002 0.000 0.015 | 0.000 0.037 0.000 |
| Si1 | -0.297 0.000 0.040 | -0.040 0.000 -0.235 | -0.008 0.000 0.188 | 0.269 0.000 -0.717 | 0.000 0.743 0.000 |
| Ti1 | 0.359 0.000 -0.033 | 0.067 0.000 0.293 | 0.048 0.000 -0.221 | -0.033 0.000 0.047 | 0.000 -0.244 0.000 |

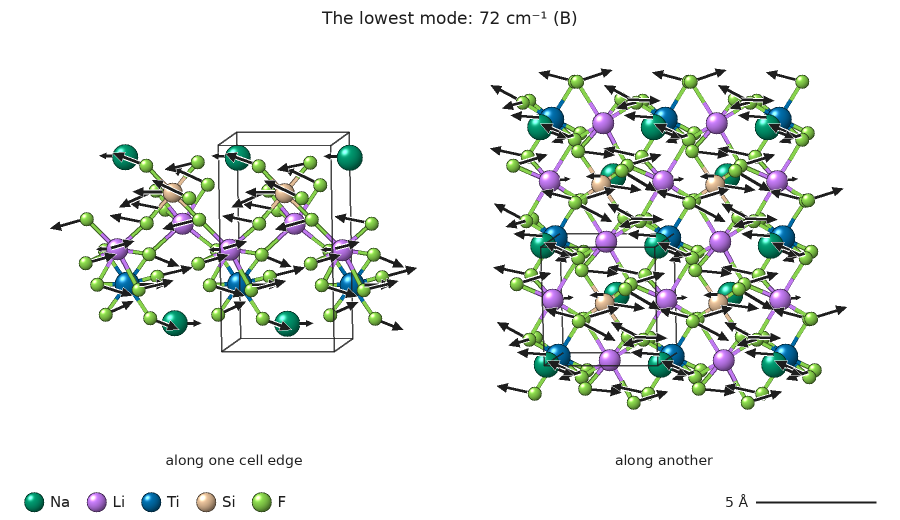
The lowest mode of ordering F1-2 (P2), at 72 cm⁻¹ (B). Its kinetic energy and motion: F 74%. The arrows give the atoms' displacements, much enlarged and seen along two edges of the cell. Those under 15% of the largest are left out.

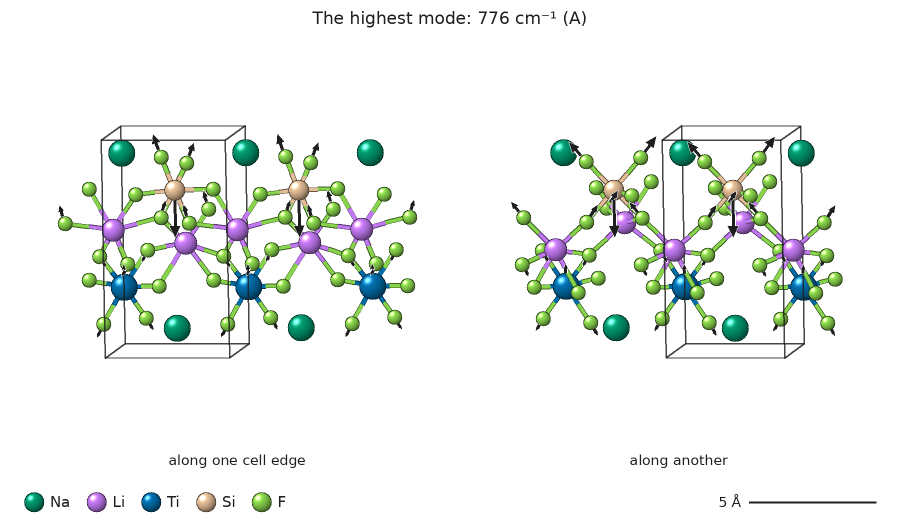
The highest mode of ordering F1-2 (P2), at 776 cm⁻¹ (A). Its kinetic energy and motion: Si 55%, F 38%; stretches Si–F. The arrows give the atoms' displacements, much enlarged and seen along two edges of the cell. Those under 15% of the largest are left out.

### Convergence and error bars

To test the settings, a mode was frozen in, by 0.03 Å for the atom that moves most, in both senses. The table has its normal coordinate Q in Å √amu, and the returned forces projected on it, in eV/(Å √amu). The frequency is 521.47 times the root of (F₋ − F₊)/2Q.

| Mode | k-mesh | Cutoff (eV) | Q | F₊ | F₋ | cm⁻¹ |
| --- | --- | --- | --- | --- | --- | --- |
| 123 cm⁻¹ (B) | 5×5×3 | 500 | 0.39098 | -0.021776 | 0.021776 | 123.07 |
| 123 cm⁻¹ (B) | 7×7×4 | 500 | 0.39098 | -0.021775 | 0.021775 | 123.06 |
| 123 cm⁻¹ (B) | 5×5×3 | 650 | 0.39098 | -0.021797 | 0.021797 | 123.12 |
| 776 cm⁻¹ (A) | 5×5×3 | 500 | 0.21391 | -0.463362 | 0.486282 | 776.92 |
| 776 cm⁻¹ (A) | 7×7×4 | 500 | 0.21391 | -0.463363 | 0.486280 | 776.92 |
| 776 cm⁻¹ (A) | 5×5×3 | 650 | 0.21391 | -0.463646 | 0.485563 | 776.74 |

So the mode at 123 cm⁻¹ (B) moves by 0.00 for the finer mesh, 0.06 for the higher cutoff, 0.12 for freezing the mode in place of single atoms and 0.13 for the noise in the force constants, which add in quadrature to ±0.2 cm⁻¹.

So the mode at 776 cm⁻¹ (A) moves by 0.00 for the finer mesh, 0.18 for the higher cutoff, 1.38 for freezing the mode in place of single atoms and 0.05 for the noise in the force constants, which add in quadrature to ±1.4 cm⁻¹.

The error bars are numerical, and rounded up. They leave out the functional's own error, which is usually the larger, and all effects of temperature.

### Against the learned potential

The search for structures calculated the same modes in its learned interatomic potential, which is neither PET-MAD nor PET-OMat, and returned the frequencies in the last column.

| Place | DFT (cm⁻¹) | Potential (cm⁻¹) |
| --- | --- | --- |
| 1 | 72 | 71 |
| 2 | 80 | 79 |
| 3 | 95 | 90 |
| 4 | 104 | 98 |
| 5 | 114 | 108 |
| 6 | 122 | 115 |
| 7 | 123 | 125 |
| 8 | 136 | 132 |
| 9 | 150 | 148 |
| 10 | 168 | 168 |
| 11 | 181 | 176 |
| 12 | 194 | 191 |
| 13 | 210 | 202 |
| 14 | 212 | 209 |
| 15 | 217 | 213 |
| 16 | 230 | 220 |
| 17 | 240 | 230 |
| 18 | 241 | 243 |
| 19 | 252 | 244 |
| 20 | 268 | 260 |
| 21 | 275 | 276 |
| 22 | 277 | 278 |
| 23 | 287 | 283 |
| 24 | 288 | 284 |
| 25 | 291 | 291 |
| 26 | 300 | 293 |
| 27 | 317 | 305 |
| 28 | 317 | 315 |
| 29 | 323 | 319 |
| 30 | 339 | 338 |
| 31 | 349 | 340 |
| 32 | 387 | 383 |
| 33 | 394 | 388 |
| 34 | 400 | 406 |
| 35 | 414 | 418 |
| 36 | 422 | 426 |
| 37 | 465 | 473 |
| 38 | 481 | 489 |
| 39 | 485 | 493 |
| 40 | 487 | 496 |
| 41 | 507 | 514 |
| 42 | 509 | 516 |
| 43 | 522 | 529 |
| 44 | 571 | 580 |
| 45 | 595 | 604 |
| 46 | 609 | 621 |
| 47 | 623 | 640 |
| 48 | 663 | 678 |
| 49 | 720 | 742 |
| 50 | 742 | 762 |
| 51 | 776 | 797 |

Paired in order of frequency, the learned potential's 51 optical modes differ from DFT's by 8 cm⁻¹ in root mean square, and by 22 at most. Above 100 cm⁻¹ the potential is 0.3% lower at the median. Its lowest is 71 cm⁻¹ and its highest 797. Each method is on its own relaxed cell.

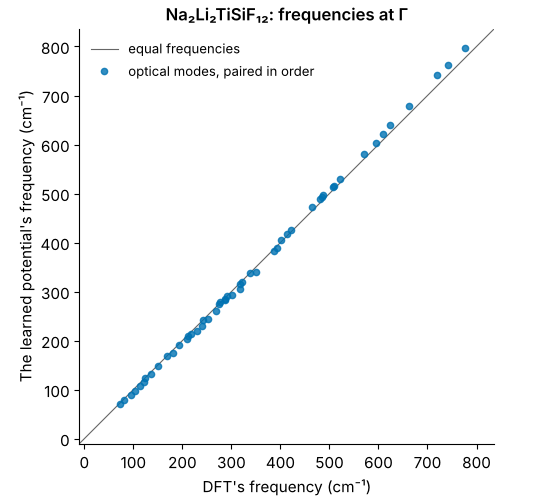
The optical frequencies at Γ of ordering F1-2 (P2), in the learned potential against DFT, paired in order of frequency and not by symmetry. An imaginary frequency is drawn as negative.


```
Our DFT code, r²SCAN+rVV10, a relaxation of the cell and the atoms: 18 atoms (P2 at rest), 5×5×3 k-points, 500 eV, 56 s on 16 CPU threads (Intel(R) Xeon(R) Processor @ 2.30GHz)
Our DFT code, r²SCAN+rVV10, the forces and stress at rest: 18 atoms (P2 at rest), 5×5×3 k-points, 500 eV, 12 s on 16 CPU threads (Intel(R) Xeon(R) Processor @ 2.30GHz)
Our DFT code, r²SCAN+rVV10, the forces of a displaced cell: 18 atoms (P2 at rest), 5×5×3 k-points, 500 eV, 15 s (median of 17 runs) on 16 CPU threads (Intel(R) Xeon(R) Processor)
Our DFT code, r²SCAN+rVV10, the forces of a displaced cell: 18 atoms (P2 at rest), 5×5×3 k-points, 500 eV, 18 s (median of 37 runs) on 16 CPU threads (Intel(R) Xeon(R) Processor @ 2.30GHz)
Our DFT code, r²SCAN+rVV10, the forces of a frozen mode: 18 atoms (P2 at rest), 5×5×3 k-points, 500 eV, 19 s (median of 4 runs) on 16 CPU threads (Intel(R) Xeon(R) Processor @ 2.30GHz)
Our DFT code, r²SCAN+rVV10, the forces of a frozen mode: 18 atoms (P2 at rest), 7×7×4 k-points, 500 eV, 20 s (median of 2 runs) on 16 CPU threads (Intel(R) Xeon(R) Processor)
Our DFT code, r²SCAN+rVV10, the forces of a frozen mode: 18 atoms (P2 at rest), 7×7×4 k-points, 500 eV, 26 s (median of 2 runs) on 16 CPU threads (Intel(R) Xeon(R) Processor @ 2.30GHz)
Our DFT code, r²SCAN+rVV10, the forces of a frozen mode: 18 atoms (P2 at rest), 5×5×3 k-points, 650 eV, 21 s (median of 4 runs) on 16 CPU threads (Intel(R) Xeon(R) Processor @ 2.30GHz)
```

### Limits

Only Γ was calculated, so these modes say nothing of distortions that enlarge the cell. They are harmonic, at 0 K.

## Permittivity and Born charges: polymorph F1 of Na2Li2TiSiF12

Polymorph F1 of Na2Li2TiSiF12 has several orderings, and each that is calculated stands for those nearest to it. At 300 K, ordering F1-2 (P2) stands for 53% of the polymorph. Orderings that stand for the other 47% weren't taken further.

### The electrons' response

A steady field polarises the electrons while the nuclei stay where they are. Density-functional perturbation theory gives that response, local fields included, here in r²SCAN in our DFT code, starting from a mesh of 4×4×2 k-points. The cell is the one that was relaxed for the vibrations, in r²SCAN+rVV10, and the axes are its Cartesian ones. The gap in this run is 5.36 eV.

It printed the following, with the sites numbered from 0 in the order Li1, Li2, F1, F2, F3, F4, F5, F6, F7, F8, F9, F10, F11, F12, Na1, Na2, Si1, Ti1.

```
  ε∞ (high-frequency dielectric tensor):
        2.007019     0.000000     0.001545
        0.000000     2.027140     0.000000
        0.001546     0.000000     2.049221
  Born effective charges Z* (e; rows j = field, columns β = displacement):
    site 0:
         1.09334    0.00000    0.09013
         0.00000    1.16892   -0.00000
        -0.03291    0.00000    1.07456
    site 1:
         0.93662    0.00000   -0.07959
         0.00000    1.07231    0.00000
        -0.03713    0.00000    1.21613
    site 2:
        -0.89429    0.21231   -0.15830
         0.23252   -1.12721    0.17016
        -0.16224    0.14406   -0.82386
    site 3:
        -0.89429   -0.21231   -0.15830
        -0.23252   -1.12721   -0.17016
        -0.16224   -0.14406   -0.82386
    site 4:
        -0.95690    0.29619   -0.05449
         0.28958   -1.07014    0.17383
        -0.07171    0.19144   -0.89444
    site 5:
        -0.95690   -0.29619   -0.05449
        -0.28958   -1.07014   -0.17383
        -0.07171   -0.19144   -0.89444
    site 6:
        -0.96970    0.01095   -0.51577
         0.02410   -0.60501   -0.06122
        -0.49170   -0.10168   -1.56895
    site 7:
        -0.96970   -0.01095   -0.51577
        -0.02410   -0.60501    0.06122
        -0.49170    0.10168   -1.56895
    site 8:
        -1.07695    0.54433    0.17844
         0.46232   -1.18488   -0.30794
         0.18848   -0.34863   -0.91565
    site 9:
        -0.90059    0.02632    0.25049
         0.03735   -0.83781    0.04724
         0.24210    0.05028   -1.12695
    site 10:
        -1.07695   -0.54433    0.17844
        -0.46232   -1.18488    0.30794
         0.18848    0.34863   -0.91565
    site 11:
        -1.03747   -0.50549    0.29243
        -0.43248   -1.24725    0.31011
         0.29436    0.32503   -0.81705
    site 12:
        -1.03747    0.50549    0.29243
         0.43248   -1.24725   -0.31011
         0.29436   -0.32503   -0.81705
    site 13:
        -0.90059   -0.02632    0.25049
        -0.03735   -0.83781   -0.04724
         0.24210   -0.05028   -1.12695
    site 14:
         1.14231    0.00000   -0.05831
         0.00000    1.05038    0.00000
         0.02813    0.00000    1.15016
    site 15:
         1.03228    0.00000    0.04739
         0.00000    1.21025   -0.00000
         0.01889    0.00000    1.05510
    site 16:
         3.38931   -0.00000   -0.02164
        -0.00000    3.71189    0.00000
         0.00969    0.00000    3.47039
    site 17:
         4.07795   -0.00000    0.03641
        -0.00000    3.93084   -0.00000
         0.01474    0.00000    4.32746
  Z* charge neutrality: 4.442e-5 e pre-enforcement
```

The principal values of the electronic permittivity ε∞ are 2.007, 2.027 and 2.049, with a mean of 2.028. Their square roots, 1.417, 1.424 and 1.432, are the refractive indices well below the gap and above the vibrations.

### Born charges

A Born charge Z*(αβ) is the dipole along α that appears for each Å that the atom moves along β, which is also the force along β in a field along α. The charges have to sum to zero over the cell. Our DFT code's raw ones missed that by 4.4e-05 e, which it took off itself. The printed tensors come to the following in e, for one atom of each site:

| Site | Atoms | Mean | Principal values of the symmetric part |
| --- | --- | --- | --- |
| Li1 | 1 | 1.112 | 1.05 1.11 1.17 |
| Li2 | 1 | 1.075 | 0.92 1.07 1.23 |
| F1 | 2 | -0.948 | -1.35 -0.80 -0.69 |
| F3 | 2 | -0.974 | -1.38 -0.86 -0.69 |
| F5 | 2 | -1.048 | -1.86 -0.71 -0.57 |
| F7 | 2 | -1.059 | -1.79 -0.80 -0.59 |
| F8 | 2 | -0.955 | -1.29 -0.86 -0.72 |
| F10 | 2 | -1.034 | -1.81 -0.68 -0.61 |
| Na1 | 1 | 1.114 | 1.05 1.13 1.16 |
| Na2 | 1 | 1.099 | 1.01 1.08 1.21 |
| Si1 | 1 | 3.524 | 3.39 3.47 3.71 |
| Ti1 | 1 | 4.112 | 3.93 4.08 4.33 |

The mean Born charges are +1.09 on Li (nominally +1), -1.00 on F (nominally -1), +1.11 on Na (nominally +1), +3.52 on Si (nominally +4) and +4.11 on Ti (nominally +4). A Born charge differs from the ion's own charge because electrons shift along the bonds as their lengths change. The nominal charges are only those assumed for the formula, and needn't be the ions' own.

### The lattice's part

In a slow field the ions move too, along the modes that were calculated for the vibrations at Γ. A mode with the mass-weighted eigenvector e has the dipole p(α) = Σ Z*(αβ) e(β)/√m, summed over the atoms, and adds 4π(e²/4πε₀) p(α) p(β)/(V ω²) to the permittivity, where e²/4πε₀ = 14.400 eV Å.

For the mode that adds most, at 123 cm⁻¹ (B), |p|² is 0.05805 e²/amu, ω² is 0.05558 eV/Å²/amu and V is 204.37 Å³. So it adds 4π × 14.400 × 0.05805/(204.37 × 0.05558) = 0.925 to the trace, or 0.308 to the mean. All the real modes that carry a dipole follow.

| cm⁻¹ | Symmetry | Dipole p (e/√amu) | Δε xx | yy | zz | yz | xz | xy | Mean |
| --- | --- | --- | --- | --- | --- | --- | --- | --- | --- |
| 72.1 | B | 0.0231 0.0000 0.0337 | 0.025 | 0.000 | 0.053 | 0.000 | 0.036 | 0.000 | 0.026 |
| 80.4 | B | -0.0294 0.0000 -0.0198 | 0.032 | 0.000 | 0.015 | 0.000 | 0.022 | 0.000 | 0.016 |
| 94.8 | B | -0.0307 0.0000 -0.0199 | 0.025 | 0.000 | 0.011 | 0.000 | 0.016 | 0.000 | 0.012 |
| 103.6 | B | -0.0706 0.0000 -0.1759 | 0.112 | 0.000 | 0.694 | 0.000 | 0.278 | 0.000 | 0.268 |
| 114.1 | B | -0.0065 0.0000 -0.1194 | 0.001 | 0.000 | 0.264 | 0.000 | 0.014 | 0.000 | 0.088 |
| 121.7 | A | 0.0000 -0.0440 0.0000 | 0.000 | 0.032 | 0.000 | 0.000 | 0.000 | 0.000 | 0.011 |
| 122.9 | B | -0.2344 0.0000 0.0559 | 0.875 | 0.000 | 0.050 | 0.000 | -0.209 | 0.000 | 0.308 |
| 136.2 | A | 0.0000 0.0812 0.0000 | 0.000 | 0.086 | 0.000 | 0.000 | 0.000 | 0.000 | 0.029 |
| 149.6 | A | 0.0000 -0.0521 0.0000 | 0.000 | 0.029 | 0.000 | 0.000 | 0.000 | 0.000 | 0.010 |
| 167.9 | B | 0.0300 0.0000 -0.2231 | 0.008 | 0.000 | 0.425 | 0.000 | -0.057 | 0.000 | 0.144 |
| 181.4 | A | 0.0000 -0.0198 0.0000 | 0.000 | 0.003 | 0.000 | 0.000 | 0.000 | 0.000 | 0.001 |
| 193.5 | A | 0.0000 0.2500 0.0000 | 0.000 | 0.402 | 0.000 | 0.000 | 0.000 | 0.000 | 0.134 |
| 210.3 | A | 0.0000 -0.2966 0.0000 | 0.000 | 0.479 | 0.000 | 0.000 | 0.000 | 0.000 | 0.160 |
| 211.7 | B | 0.0506 0.0000 0.1107 | 0.014 | 0.000 | 0.066 | 0.000 | 0.030 | 0.000 | 0.027 |
| 217.1 | B | 0.0027 0.0000 0.0382 | 0.000 | 0.000 | 0.007 | 0.000 | 0.001 | 0.000 | 0.002 |
| 230.1 | B | 0.0715 0.0000 -0.2740 | 0.023 | 0.000 | 0.341 | 0.000 | -0.089 | 0.000 | 0.122 |
| 239.7 | B | 0.1823 0.0000 -0.1445 | 0.139 | 0.000 | 0.088 | 0.000 | -0.110 | 0.000 | 0.076 |
| 241.5 | B | 0.1388 0.0000 0.1053 | 0.079 | 0.000 | 0.046 | 0.000 | 0.060 | 0.000 | 0.042 |
| 252.4 | A | 0.0000 -0.3353 0.0000 | 0.000 | 0.425 | 0.000 | 0.000 | 0.000 | 0.000 | 0.142 |
| 268.2 | B | 0.0463 0.0000 -0.2892 | 0.007 | 0.000 | 0.280 | 0.000 | -0.045 | 0.000 | 0.096 |
| 275.2 | B | -0.4545 0.0000 0.2585 | 0.657 | 0.000 | 0.212 | 0.000 | -0.374 | 0.000 | 0.290 |
| 276.7 | A | 0.0000 -0.0263 0.0000 | 0.000 | 0.002 | 0.000 | 0.000 | 0.000 | 0.000 | 0.001 |
| 286.7 | A | 0.0000 0.0402 0.0000 | 0.000 | 0.005 | 0.000 | 0.000 | 0.000 | 0.000 | 0.002 |
| 287.9 | B | 0.1319 0.0000 -0.0402 | 0.051 | 0.000 | 0.005 | 0.000 | -0.015 | 0.000 | 0.018 |
| 291.1 | A | 0.0000 -0.1563 0.0000 | 0.000 | 0.069 | 0.000 | 0.000 | 0.000 | 0.000 | 0.023 |
| 300.3 | B | 0.2047 0.0000 0.2733 | 0.112 | 0.000 | 0.199 | 0.000 | 0.149 | 0.000 | 0.104 |
| 316.6 | A | 0.0000 0.3515 0.0000 | 0.000 | 0.297 | 0.000 | 0.000 | 0.000 | 0.000 | 0.099 |
| 317.3 | A | 0.0000 -0.1860 0.0000 | 0.000 | 0.083 | 0.000 | 0.000 | 0.000 | 0.000 | 0.028 |
| 322.5 | B | -0.0538 0.0000 -0.3584 | 0.007 | 0.000 | 0.297 | 0.000 | 0.045 | 0.000 | 0.101 |
| 339.0 | A | 0.0000 -0.3617 0.0000 | 0.000 | 0.274 | 0.000 | 0.000 | 0.000 | 0.000 | 0.091 |
| 349.5 | B | -0.0119 0.0000 -0.5110 | 0.000 | 0.000 | 0.515 | 0.000 | 0.012 | 0.000 | 0.172 |
| 386.6 | A | 0.0000 0.2924 0.0000 | 0.000 | 0.138 | 0.000 | 0.000 | 0.000 | 0.000 | 0.046 |
| 393.9 | B | -0.2822 0.0000 -0.2347 | 0.124 | 0.000 | 0.085 | 0.000 | 0.103 | 0.000 | 0.070 |
| 400.3 | B | -0.0186 0.0000 0.0768 | 0.001 | 0.000 | 0.009 | 0.000 | -0.002 | 0.000 | 0.003 |
| 413.6 | A | 0.0000 0.1915 0.0000 | 0.000 | 0.052 | 0.000 | 0.000 | 0.000 | 0.000 | 0.017 |
| 422.4 | A | 0.0000 -0.1487 0.0000 | 0.000 | 0.030 | 0.000 | 0.000 | 0.000 | 0.000 | 0.010 |
| 464.5 | B | 0.3911 0.0000 0.0147 | 0.171 | 0.000 | 0.000 | 0.000 | 0.006 | 0.000 | 0.057 |
| 481.0 | A | 0.0000 0.3087 0.0000 | 0.000 | 0.099 | 0.000 | 0.000 | 0.000 | 0.000 | 0.033 |
| 485.4 | B | 0.0102 0.0000 -0.1156 | 0.000 | 0.000 | 0.014 | 0.000 | -0.001 | 0.000 | 0.005 |
| 486.6 | B | -0.0854 0.0000 -0.0207 | 0.007 | 0.000 | 0.000 | 0.000 | 0.002 | 0.000 | 0.003 |
| 507.2 | A | 0.0000 -0.2741 0.0000 | 0.000 | 0.070 | 0.000 | 0.000 | 0.000 | 0.000 | 0.023 |
| 509.1 | B | -0.2135 0.0000 0.3054 | 0.042 | 0.000 | 0.087 | 0.000 | -0.061 | 0.000 | 0.043 |
| 521.5 | A | 0.0000 -0.3296 0.0000 | 0.000 | 0.096 | 0.000 | 0.000 | 0.000 | 0.000 | 0.032 |
| 571.1 | B | 0.7243 0.0000 -0.3254 | 0.387 | 0.000 | 0.078 | 0.000 | -0.174 | 0.000 | 0.155 |
| 595.5 | B | -0.4533 0.0000 -0.7356 | 0.140 | 0.000 | 0.367 | 0.000 | 0.226 | 0.000 | 0.169 |
| 609.2 | A | 0.0000 0.7644 0.0000 | 0.000 | 0.379 | 0.000 | 0.000 | 0.000 | 0.000 | 0.126 |
| 623.5 | A | 0.0000 0.4574 0.0000 | 0.000 | 0.130 | 0.000 | 0.000 | 0.000 | 0.000 | 0.043 |
| 662.6 | A | 0.0000 -0.0105 0.0000 | 0.000 | 0.000 | 0.000 | 0.000 | 0.000 | 0.000 | 0.000 |
| 720.4 | B | 0.6397 0.0000 0.2100 | 0.190 | 0.000 | 0.020 | 0.000 | 0.062 | 0.000 | 0.070 |
| 742.1 | B | 0.2519 0.0000 -0.6291 | 0.028 | 0.000 | 0.173 | 0.000 | -0.069 | 0.000 | 0.067 |
| 775.5 | A | 0.0000 0.4925 0.0000 | 0.000 | 0.097 | 0.000 | 0.000 | 0.000 | 0.000 | 0.032 |

With ε∞, the static permittivity is:

```
 5.262   0.000  -0.141
 0.000   5.302   0.000
-0.141   0.000   6.450
```

Its principal values are 5.25, 5.30 and 6.47, with a mean of 5.67, of which the lattice gives 64%. It is the value at fixed cell shape, harmonic and at 0 K.

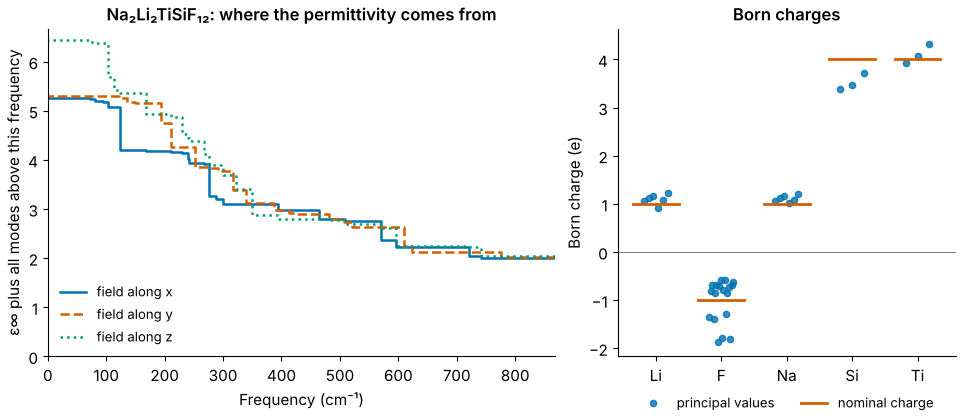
Left: the diagonal entries of the permittivity of ordering F1-2 (P2), as ε∞ plus what each real polar mode adds, summed from the highest mode down, so that they reach the static values at zero frequency. Right: the three principal values of the Born charge of each site, by element.

### Longitudinal modes

A long longitudinal wave of polarisation carries its own field, which stiffens it. For a wave along the unit vector q, the dynamical matrix gains 4π(e²/4πε₀) (q·p)(q·p)′/(V q·ε∞·q) between any two polar modes. The table has the polar modes' frequencies in cm⁻¹, in order, without that field and for waves along each axis. A row needn't be one mode throughout, since the field mixes them.

| No field | q along x | q along y | q along z |
| --- | --- | --- | --- |
| 72.1 | 72.2 | 72.1 | 72.4 |
| 80.4 | 80.7 | 80.4 | 80.5 |
| 94.8 | 94.9 | 94.8 | 94.8 |
| 103.6 | 104.4 | 103.6 | 107.7 |
| 114.1 | 114.1 | 114.1 | 117.5 |
| 121.7 | 121.7 | 122.0 | 121.7 |
| 122.9 | 134.5 | 122.9 | 123.9 |
| 136.2 | 136.2 | 137.1 | 136.2 |
| 149.6 | 149.6 | 149.9 | 149.6 |
| 167.9 | 168.1 | 167.9 | 173.9 |
| 181.4 | 181.4 | 181.5 | 181.4 |
| 193.5 | 193.5 | 197.6 | 193.5 |
| 210.3 | 210.3 | 211.7 | 210.3 |
| 211.7 | 212.0 | 217.1 | 212.6 |
| 217.1 | 217.1 | 220.1 | 217.2 |
| 230.1 | 230.4 | 230.1 | 234.5 |
| 239.7 | 240.7 | 239.7 | 240.7 |
| 241.5 | 244.5 | 241.5 | 244.1 |
| 252.4 | 252.4 | 263.9 | 252.4 |
| 268.2 | 268.2 | 268.2 | 271.3 |
| 275.2 | 276.7 | 275.2 | 276.7 |
| 276.7 | 286.1 | 276.8 | 282.7 |
| 286.7 | 286.7 | 286.8 | 286.7 |
| 287.9 | 291.1 | 287.9 | 288.1 |
| 291.1 | 294.2 | 293.0 | 291.1 |
| 300.3 | 315.6 | 300.3 | 305.7 |
| 316.6 | 316.6 | 317.2 | 316.6 |
| 317.3 | 317.3 | 322.5 | 317.3 |
| 322.5 | 323.9 | 326.3 | 330.9 |
| 339.0 | 339.0 | 349.5 | 339.0 |
| 349.5 | 349.5 | 358.0 | 381.5 |
| 386.6 | 386.6 | 393.9 | 386.6 |
| 393.9 | 400.1 | 396.9 | 399.6 |
| 400.3 | 401.8 | 400.3 | 413.6 |
| 413.6 | 413.6 | 417.4 | 415.9 |
| 422.4 | 422.4 | 427.3 | 422.4 |
| 464.5 | 475.3 | 464.5 | 464.5 |
| 481.0 | 481.0 | 485.4 | 481.0 |
| 485.4 | 485.4 | 486.6 | 486.3 |
| 486.6 | 487.4 | 487.1 | 486.7 |
| 507.2 | 507.2 | 509.1 | 507.2 |
| 509.1 | 512.3 | 511.2 | 516.6 |
| 521.5 | 521.5 | 532.8 | 521.5 |
| 571.1 | 587.1 | 571.1 | 574.5 |
| 595.5 | 609.2 | 595.5 | 609.2 |
| 609.2 | 623.5 | 619.4 | 623.5 |
| 623.5 | 640.4 | 662.6 | 651.8 |
| 662.6 | 662.6 | 695.9 | 662.6 |
| 720.4 | 738.6 | 720.4 | 722.3 |
| 742.1 | 775.5 | 742.1 | 775.5 |
| 775.5 | 793.7 | 816.5 | 804.5 |

The Lyddane–Sachs–Teller relation checks the bookkeeping: the product of the squared frequencies with the field, over that without it, has to equal ε(0)/ε∞ along q. Along x the product is 2.622, and 5.262/2.007 = 2.622. Along y the product is 2.616, and 5.302/2.027 = 2.616. Along z the product is 3.148, and 6.450/2.049 = 3.148.

Over all directions the highest polar vibration reaches 817 cm⁻¹, against 776 without the field.

### Error bars

The response was calculated again on the same structure on a mesh of 6×5×3, to see how much rests on the k-points. That run printed:

```
  ε∞ (high-frequency dielectric tensor):
        2.007052     0.000000     0.001537
        0.000000     2.027227     0.000000
        0.001538     0.000000     2.049249
  Born effective charges Z* (e; rows j = field, columns β = displacement):
    site 0:
         1.09334    0.00000    0.09013
         0.00000    1.16892   -0.00000
        -0.03291    0.00000    1.07456
    site 1:
         0.93662    0.00000   -0.07959
         0.00000    1.07231    0.00000
        -0.03713    0.00000    1.21613
    site 2:
        -0.89429    0.21231   -0.15830
         0.23252   -1.12720    0.17016
        -0.16224    0.14406   -0.82386
    site 3:
        -0.89429   -0.21231   -0.15830
        -0.23252   -1.12720   -0.17016
        -0.16224   -0.14406   -0.82386
    site 4:
        -0.95690    0.29619   -0.05449
         0.28958   -1.07013    0.17383
        -0.07171    0.19144   -0.89444
    site 5:
        -0.95690   -0.29619   -0.05449
        -0.28958   -1.07013   -0.17383
        -0.07171   -0.19144   -0.89444
    site 6:
        -0.96970    0.01094   -0.51577
         0.02410   -0.60501   -0.06122
        -0.49170   -0.10168   -1.56894
    site 7:
        -0.96970   -0.01094   -0.51577
        -0.02410   -0.60501    0.06122
        -0.49170    0.10168   -1.56894
    site 8:
        -1.07695    0.54433    0.17844
         0.46232   -1.18488   -0.30794
         0.18848   -0.34863   -0.91565
    site 9:
        -0.90059    0.02632    0.25049
         0.03735   -0.83781    0.04724
         0.24210    0.05028   -1.12695
    site 10:
        -1.07695   -0.54433    0.17844
        -0.46232   -1.18488    0.30794
         0.18848    0.34863   -0.91565
    site 11:
        -1.03747   -0.50549    0.29243
        -0.43248   -1.24725    0.31011
         0.29436    0.32503   -0.81705
    site 12:
        -1.03747    0.50549    0.29243
         0.43248   -1.24725   -0.31011
         0.29436   -0.32503   -0.81705
    site 13:
        -0.90059   -0.02632    0.25049
        -0.03735   -0.83781   -0.04724
         0.24210   -0.05028   -1.12695
    site 14:
         1.14231    0.00000   -0.05831
         0.00000    1.05038    0.00000
         0.02813    0.00000    1.15016
    site 15:
         1.03228    0.00000    0.04739
         0.00000    1.21025   -0.00000
         0.01889    0.00000    1.05510
    site 16:
         3.38931   -0.00000   -0.02164
        -0.00000    3.71188    0.00000
         0.00969    0.00000    3.47039
    site 17:
         4.07794   -0.00000    0.03642
        -0.00000    3.93085   -0.00000
         0.01474    0.00000    4.32746
  Z* charge neutrality: 4.464e-5 e pre-enforcement
```

Its mean ε∞ is 2.0278, and its Born charges differ from the first run's by at most 0.001 e.

The response was calculated again on the same structure in HSE06, from a mesh of 3×3×2, to see how much rests on the functional. That run printed:

```
  ε∞ (high-frequency dielectric tensor):
        1.955339     0.000000     0.001908
        0.000000     1.976969     0.000000
        0.001908     0.000000     1.994995
  Born effective charges Z* (e; rows j = field, columns β = displacement):
    site 0:
         1.08978    0.00000    0.08725
         0.00000    1.16603   -0.00000
        -0.02667    0.00000    1.09141
    site 1:
         0.95905    0.00000   -0.07516
         0.00000    1.08019    0.00000
        -0.03290    0.00000    1.20928
    site 2:
        -0.89591    0.21121   -0.16138
         0.22901   -1.12133    0.16831
        -0.16499    0.14395   -0.82681
    site 3:
        -0.89591   -0.21121   -0.16138
        -0.22901   -1.12133   -0.16831
        -0.16499   -0.14395   -0.82681
    site 4:
        -0.95888    0.29685   -0.05358
         0.29055   -1.06468    0.17292
        -0.06953    0.18914   -0.89556
    site 5:
        -0.95888   -0.29685   -0.05358
        -0.29055   -1.06468   -0.17292
        -0.06953   -0.18914   -0.89556
    site 6:
        -0.98114    0.01479   -0.51137
         0.02554   -0.62815   -0.06381
        -0.49166   -0.09971   -1.57113
    site 7:
        -0.98114   -0.01479   -0.51137
        -0.02554   -0.62815    0.06381
        -0.49166    0.09971   -1.57113
    site 8:
        -1.08520    0.53761    0.17144
         0.46592   -1.19844   -0.30592
         0.18277   -0.34273   -0.92619
    site 9:
        -0.90188    0.03044    0.25207
         0.04091   -0.83101    0.04531
         0.24419    0.04895   -1.12986
    site 10:
        -1.08520   -0.53761    0.17144
        -0.46592   -1.19844    0.30592
         0.18277    0.34273   -0.92619
    site 11:
        -1.04820   -0.49763    0.29238
        -0.43364   -1.26306    0.30889
         0.29548    0.32060   -0.83095
    site 12:
        -1.04820    0.49763    0.29238
         0.43364   -1.26306   -0.30889
         0.29548   -0.32060   -0.83095
    site 13:
        -0.90188   -0.03044    0.25207
        -0.04091   -0.83101   -0.04531
         0.24419   -0.04895   -1.12986
    site 14:
         1.13927    0.00000   -0.05734
         0.00000    1.06771    0.00000
         0.02378    0.00000    1.14691
    site 15:
         1.04659    0.00000    0.04553
         0.00000    1.20448   -0.00000
         0.01687    0.00000    1.06616
    site 16:
         3.38416   -0.00000   -0.01734
        -0.00000    3.68165    0.00000
         0.00882    0.00000    3.46956
    site 17:
         4.12355   -0.00000    0.03794
        -0.00000    4.01329   -0.00000
         0.01758    0.00000    4.37771
  Z* charge neutrality: 2.407e-5 e pre-enforcement
```

Its mean ε∞ is 1.9758, and its Born charges differ from the first run's by at most 0.083 e.

The mean of ε∞ is 2.03 ± 0.01. None of the tests changes it in these digits. With the field's response in HSE06 instead it is 1.98, which the error bar leaves out.

The mean static permittivity is 5.67 ± 0.02. Worked out again, it changes by 0.013 with every frequency raised by 0.11%, as the tests moved the first frozen mode, with its noise added in quadrature. With the field's response in HSE06 instead it is 5.65, which the error bar leaves out.

The error bars are numerical, and rounded up. They leave out the functional's own error, which is usually the larger, and all effects of temperature.


```
Our DFT code, r²SCAN, ε∞ and the Born charges: 18 atoms (P2 at rest), 4×4×2 k-points, 500 eV, 63 s on 16 CPU threads (Intel(R) Xeon(R) Processor @ 2.30GHz)
Our DFT code, HSE06, ε∞ and the Born charges: 18 atoms (P2 at rest), 3×3×2 k-points, 500 eV, 5.0 min on 16 CPU threads (Intel(R) Xeon(R) Processor @ 2.50GHz)
Our DFT code, r²SCAN, ε∞ and the Born charges on the finer mesh: 18 atoms (P2 at rest), 6×5×3 k-points, 500 eV, 96 s on 16 CPU threads (Intel(R) Xeon(R) Processor)
```

### Limits

The static value is harmonic, at 0 K and fixed cell shape, and leaves out any conduction by ions or electrons.

## Piezoelectricity, polarisation and second harmonics: polymorph F1 of Na2Li2TiSiF12

Polymorph F1 of Na2Li2TiSiF12 has several orderings, and each that is calculated stands for those nearest to it. At 300 K, ordering F1-2 (P2) stands for 53% of the polymorph. Orderings that stand for the other 47% weren't taken further.

### Strained cells

The point group 2 has no inversion centre, so a strain can polarise the crystal. The relaxed cell was strained in each of the six ways, in both senses, with the atoms held at their fractional places. Each cell gave its polarisation as a Berry phase, its stress and its forces, in r²SCAN+rVV10 in our DFT code, on a mesh of 6×6×3 k-points. Shears are engineering strains, and a positive stress is a tension. The phases are along the cell's three vectors, in cycles, and only their changes mean anything. For each cell our DFT code printed the axis, the mesh, and the electronic, ionic and total phases, and returned the stress in GPa, as xx, yy, zz, yz, xz and xy, and the forces in eV/Å:

```
strain xx +1%
b1 6×6×3 1.00000000 50.00000000 51.00000000
b2 6×6×3 -1.00000000 50.00000000 49.00000000
b3 6×6×3 -0.15989139 60.14140349 59.98151211
stress 1.6410 0.7640 0.7754 0.0000 -0.0148 0.0000
Li1 0.00000 0.02132 0.00000
Li2 0.00000 -0.02203 0.00000
F1 -0.14647 0.06402 -0.04137
F2 0.14647 0.06402 0.04137
F3 0.14155 -0.06242 0.02701
F4 -0.14155 -0.06242 -0.02701
F5 0.10383 0.00921 0.08268
F6 -0.10383 0.00921 -0.08268
F7 -0.10694 0.07185 0.03604
F8 -0.14648 -0.00092 0.07211
F9 0.10694 0.07185 -0.03604
F10 -0.11234 -0.08034 0.04852
F11 0.11234 -0.08034 -0.04852
F12 0.14648 -0.00092 -0.07211
Na1 0.00000 -0.02248 0.00000
Na2 0.00000 0.01975 0.00000
Si1 0.00000 -0.00908 0.00000
Ti1 0.00000 0.00977 0.00000

strain xx -1%
b1 6×6×3 -1.00000000 50.00000000 49.00000000
b2 6×6×3 1.00000000 50.00000000 51.00000000
b3 6×6×3 -0.15993883 60.14140349 59.98146467
stress -1.6940 -0.8167 -0.8183 0.0000 0.0170 0.0000
Li1 0.00000 -0.01855 0.00000
Li2 0.00000 0.01614 0.00000
F1 0.15203 -0.06708 0.04452
F2 -0.15203 -0.06708 -0.04452
F3 -0.14780 0.06888 -0.02697
F4 0.14780 0.06888 0.02697
F5 -0.10615 -0.00683 -0.08341
F6 0.10615 -0.00683 0.08341
F7 0.10954 -0.07607 -0.03685
F8 0.15109 0.00066 -0.07582
F9 -0.10954 -0.07607 0.03685
F10 0.11489 0.08362 -0.05043
F11 -0.11489 0.08362 0.05043
F12 -0.15109 0.00066 0.07582
Na1 0.00000 0.02353 0.00000
Na2 0.00000 -0.02175 0.00000
Si1 0.00000 0.00268 0.00000
Ti1 0.00000 -0.00841 0.00000

strain yy +1%
b1 6×6×3 -1.00000000 50.00000000 49.00000000
b2 6×6×3 -1.00000000 50.00000000 49.00000000
b3 6×6×3 -0.15967472 60.14140349 59.98172878
stress 0.7618 1.8975 0.6236 0.0000 -0.0609 0.0000
Li1 0.00000 0.01539 0.00000
Li2 0.00000 -0.01657 0.00000
F1 -0.07345 0.18406 -0.04629
F2 0.07345 0.18406 0.04629
F3 0.05548 -0.15301 0.04062
F4 -0.05548 -0.15301 -0.04062
F5 0.01627 0.00712 0.03595
F6 -0.01627 0.00712 -0.03595
F7 -0.07276 0.11456 0.05170
F8 -0.03245 0.00571 0.04581
F9 0.07276 0.11456 -0.05170
F10 -0.09443 -0.16095 0.05434
F11 0.09443 -0.16095 -0.05434
F12 0.03245 0.00571 -0.04581
Na1 0.00000 0.03476 0.00000
Na2 0.00000 -0.03191 0.00000
Si1 0.00000 -0.05203 0.00000
Ti1 0.00000 0.05535 0.00000

strain yy -1%
b1 6×6×3 1.00000000 50.00000000 51.00000000
b2 6×6×3 -1.00000000 50.00000000 49.00000000
b3 6×6×3 -0.16016111 60.14140349 59.98124238
stress -0.8191 -2.0141 -0.6449 0.0000 0.0646 0.0000
Li1 0.00000 -0.01111 0.00000
Li2 0.00000 0.00915 0.00000
F1 0.08036 -0.19268 0.05097
F2 -0.08036 -0.19268 -0.05097
F3 -0.06103 0.16485 -0.04214
F4 0.06103 0.16485 0.04214
F5 -0.01624 -0.00336 -0.03315
F6 0.01624 -0.00336 0.03315
F7 0.07774 -0.12088 -0.05477
F8 0.03291 -0.00791 -0.04508
F9 -0.07774 -0.12088 0.05477
F10 0.10185 0.16771 -0.05832
F11 -0.10185 0.16771 0.05832
F12 -0.03291 -0.00791 0.04508
Na1 0.00000 -0.03887 0.00000
Na2 0.00000 0.03505 0.00000
Si1 0.00000 0.04859 0.00000
Ti1 0.00000 -0.05818 0.00000

strain zz +1%
b1 6×6×3 1.00000000 50.00000000 51.00000000
b2 6×6×3 -1.00000000 50.00000000 49.00000000
b3 6×6×3 -0.16013436 60.14140349 59.98126913
stress 0.7682 0.6170 1.9030 0.0000 0.1010 0.0000
Li1 0.00000 -0.02083 0.00000
Li2 0.00000 0.02625 0.00000
F1 -0.04144 0.05200 -0.07564
F2 0.04144 0.05200 0.07564
F3 0.04057 -0.04925 0.10184
F4 -0.04057 -0.04925 -0.10184
F5 0.10475 0.02488 0.21300
F6 -0.10475 0.02488 -0.21300
F7 -0.03913 0.04891 0.05929
F8 -0.07165 -0.01019 0.21499
F9 0.03913 0.04891 -0.05929
F10 -0.03902 -0.05250 0.03789
F11 0.03902 -0.05250 -0.03789
F12 0.07165 -0.01019 -0.21499
Na1 0.00000 -0.02117 0.00000
Na2 0.00000 0.01577 0.00000
Si1 0.00000 0.02626 0.00000
Ti1 0.00000 -0.05394 0.00000

strain zz -1%
b1 6×6×3 1.00000000 50.00000000 51.00000000
b2 6×6×3 1.00000000 50.00000000 51.00000000
b3 6×6×3 -0.15969138 60.14140349 59.98171212
stress -0.8261 -0.6518 -2.0053 0.0000 -0.1098 0.0000
Li1 0.00000 0.02642 0.00000
Li2 0.00000 -0.03518 0.00000
F1 0.04191 -0.05341 0.07708
F2 -0.04191 -0.05341 -0.07708
F3 -0.04382 0.05427 -0.10187
F4 0.04382 0.05427 0.10187
F5 -0.11604 -0.02411 -0.22604
F6 0.11604 -0.02411 0.22604
F7 0.04080 -0.05116 -0.05777
F8 0.08030 0.01029 -0.22995
F9 -0.04080 -0.05116 0.05777
F10 0.03859 0.05351 -0.03626
F11 -0.03859 0.05351 0.03626
F12 -0.08030 0.01029 0.22995
Na1 0.00000 0.02156 0.00000
Na2 0.00000 -0.01697 0.00000
Si1 0.00000 -0.03528 0.00000
Ti1 0.00000 0.06069 0.00000

strain yz +2%
b1 6×6×3 0.99952228 50.00000000 50.99952228
b2 6×6×3 0.99894688 50.00000000 50.99894688
b3 6×6×3 -0.15991581 60.14140349 59.98148768
stress -0.0237 -0.0231 -0.0294 1.2645 -0.0007 -0.1364
Li1 0.01420 0.00294 -0.05561
Li2 0.01035 -0.00443 0.06523
F1 0.03407 -0.11280 0.13246
F2 0.02633 0.10681 0.12367
F3 -0.02354 0.10054 -0.12152
F4 -0.01603 -0.09164 -0.11538
F5 0.01997 0.05275 0.02355
F6 0.01864 -0.05154 0.02173
F7 -0.05326 0.09004 0.08957
F8 0.01091 0.11758 -0.02261
F9 -0.05936 -0.09659 0.09336
F10 0.06821 0.11423 -0.09109
F11 0.06156 -0.10817 -0.08770
F12 0.01184 -0.11722 -0.01715
Na1 -0.01844 -0.00003 -0.03166
Na2 -0.02467 -0.00028 0.02637
Si1 -0.03532 -0.00401 0.05548
Ti1 -0.04545 0.00185 -0.08870

strain yz -2%
b1 6×6×3 -0.99952228 50.00000000 49.00047772
b2 6×6×3 -0.99894688 50.00000000 49.00105312
b3 6×6×3 -0.15991581 60.14140349 59.98148768
stress -0.0237 -0.0231 -0.0294 -1.2645 -0.0007 0.1364
Li1 -0.01420 0.00294 0.05561
Li2 -0.01035 -0.00443 -0.06523
F1 -0.02633 0.10681 -0.12367
F2 -0.03407 -0.11280 -0.13246
F3 0.01603 -0.09164 0.11538
F4 0.02354 0.10054 0.12152
F5 -0.01864 -0.05154 -0.02173
F6 -0.01997 0.05275 -0.02355
F7 0.05936 -0.09659 -0.09336
F8 -0.01184 -0.11722 0.01715
F9 0.05326 0.09004 -0.08957
F10 -0.06156 -0.10817 0.08770
F11 -0.06821 0.11423 0.09109
F12 -0.01091 0.11758 0.02261
Na1 0.01844 -0.00003 0.03166
Na2 0.02467 -0.00028 -0.02637
Si1 0.03532 -0.00401 -0.05548
Ti1 0.04545 0.00185 0.08870

strain xz +2%
b1 6×6×3 -1.00000000 50.00000000 49.00000000
b2 6×6×3 -1.00000000 50.00000000 49.00000000
b3 6×6×3 -0.15919889 60.14140349 59.98220461
stress -0.0872 -0.1509 0.1503 0.0000 1.6837 0.0000
Li1 0.00000 0.04550 0.00000
Li2 0.00000 0.04174 0.00000
F1 -0.09556 0.04579 -0.09984
F2 0.09556 0.04579 0.09984
F3 0.06590 -0.02697 0.09824
F4 -0.06590 -0.02697 -0.09824
F5 0.14869 0.03336 0.21023
F6 -0.14869 0.03336 -0.21023
F7 0.06845 -0.06463 -0.06796
F8 0.18289 0.02055 -0.19166
F9 -0.06845 -0.06463 0.06796
F10 0.10020 0.08660 -0.06222
F11 -0.10020 0.08660 0.06222
F12 -0.18289 0.02055 0.19166
Na1 0.00000 -0.03749 0.00000
Na2 0.00000 -0.04179 0.00000
Si1 0.00000 -0.08349 0.00000
Ti1 0.00000 -0.11384 0.00000

strain xz -2%
b1 6×6×3 1.00000000 50.00000000 51.00000000
b2 6×6×3 1.00000000 50.00000000 51.00000000
b3 6×6×3 -0.16060914 60.14140349 59.98079435
stress -0.0237 0.1000 -0.2711 0.0000 -1.6920 0.0000
Li1 0.00000 -0.04191 0.00000
Li2 0.00000 -0.04915 0.00000
F1 0.10294 -0.04939 0.10101
F2 -0.10294 -0.04939 -0.10101
F3 -0.07738 0.03342 -0.10113
F4 0.07738 0.03342 0.10113
F5 -0.16578 -0.03537 -0.22987
F6 0.16578 -0.03537 0.22987
F7 -0.06225 0.06012 0.06629
F8 -0.16553 -0.01817 0.17423
F9 0.06225 0.06012 -0.06629
F10 -0.09721 -0.08162 0.06418
F11 0.09721 -0.08162 -0.06418
F12 0.16553 -0.01817 -0.17423
Na1 0.00000 0.04064 0.00000
Na2 0.00000 0.03745 0.00000
Si1 0.00000 0.07636 0.00000
Ti1 0.00000 0.11866 0.00000

strain xy +2%
b1 6×6×3 0.99995245 50.00000000 50.99995245
b2 6×6×3 0.99779695 50.00000000 50.99779695
b3 6×6×3 -0.15992430 60.14140349 59.98147920
stress -0.0576 -0.0644 -0.0212 -0.1365 0.0040 1.6528
Li1 0.07195 0.00051 0.00921
Li2 -0.07142 -0.00244 0.00700
F1 0.16769 -0.18316 0.02972
F2 0.15094 0.17015 0.02202
F3 -0.15793 0.14625 -0.03162
F4 -0.14455 -0.13273 -0.02661
F5 0.00166 0.02365 0.00727
F6 0.00277 -0.02368 0.00436
F7 0.14621 -0.14918 -0.07292
F8 -0.00069 -0.08498 0.00810
F9 0.13511 0.13565 -0.06413
F10 -0.14153 -0.17545 0.05386
F11 -0.15662 0.19184 0.06202
F12 -0.00631 0.08607 0.00757
Na1 -0.05954 0.00048 -0.01735
Na2 0.05536 -0.00004 -0.02578
Si1 -0.01914 -0.00174 0.00664
Ti1 0.02605 -0.00121 0.02064

strain xy -2%
b1 6×6×3 -0.99995245 50.00000000 49.00004755
b2 6×6×3 -0.99779695 50.00000000 49.00220305
b3 6×6×3 -0.15992430 60.14140349 59.98147920
stress -0.0576 -0.0644 -0.0212 0.1365 0.0040 -1.6528
Li1 -0.07195 0.00051 -0.00921
Li2 0.07142 -0.00244 -0.00700
F1 -0.15094 0.17015 -0.02202
F2 -0.16769 -0.18316 -0.02972
F3 0.14455 -0.13273 0.02661
F4 0.15793 0.14625 0.03162
F5 -0.00277 -0.02368 -0.00436
F6 -0.00166 0.02365 -0.00727
F7 -0.13511 0.13565 0.06413
F8 0.00631 0.08607 -0.00757
F9 -0.14621 -0.14918 0.07292
F10 0.15662 0.19184 -0.06202
F11 0.14153 -0.17545 -0.05386
F12 0.00069 -0.08498 -0.00810
Na1 0.05954 0.00048 0.01735
Na2 -0.05536 -0.00004 0.02578
Si1 0.01914 -0.00174 -0.00664
Ti1 -0.02605 -0.00121 -0.02064
```

A change of one cycle is a polarisation of one electron's charge times that vector over the volume. For the strain xy the phases change by -0.00010, -0.00441, 0.00000 over 4%. Multiplying by the unstrained vectors, dividing by 204.37 Å³ and by the strain, and taking 1 e/Å² as 16.022 C/m² gives 0.000, 0.000, 0.043 C/m² along x, y and z. Here and below a 3×6 matrix has the polarisation along x, y and z as rows and the strains xx, yy, zz, yz, xz and xy as columns. With the atoms held, and averaged over the symmetry, the piezoelectric tensor e in C/m² is:

```
 0.000   0.000   0.000   0.008   0.000   0.000
-0.002  -0.016   0.015   0.000  -0.024   0.000
 0.000   0.000   0.000   0.020   0.000   0.043
```

Real atoms don't stay put. The strain's forces on them, Λ, shift them by Φ⁻¹Λ, where Φ is the force constants, and the Born charges turn those shifts into a polarisation. The shifts, in Å for a strain of 1, are the following for one atom of each site, along x, y and z:

| Site | xx | yy | zz | yz | xz | xy |
| --- | --- | --- | --- | --- | --- | --- |
| Li1 | 0.00 1.01 0.00 | 0.00 0.32 0.00 | 0.00 -0.77 0.00 | 0.56 0.00 -0.31 | 0.00 0.08 0.00 | 0.93 0.00 0.41 |
| Li2 | 0.00 -0.97 0.00 | 0.00 -0.43 0.00 | 0.00 1.01 0.00 | 0.57 0.00 0.42 | 0.00 0.11 0.00 | -0.90 0.00 0.61 |
| F1 | -0.98 -0.04 0.26 | -0.24 1.37 0.13 | 0.12 0.16 -0.52 | -0.63 -0.82 0.90 | -0.21 0.06 -0.43 | 0.80 -1.01 -0.60 |
| F3 | 0.92 0.01 -0.03 | 0.12 -0.48 -0.01 | -0.04 0.14 0.84 | 0.54 0.78 0.09 | 0.27 0.06 0.53 | 0.26 0.90 0.45 |
| F5 | 0.75 0.08 0.09 | -0.43 0.05 0.18 | 0.36 0.25 1.02 | 0.05 0.08 -0.47 | 0.50 0.23 0.57 | -0.62 -0.40 0.17 |
| F7 | -0.86 -0.02 0.15 | -0.33 0.26 0.07 | -0.02 -0.14 0.60 | 0.33 0.47 0.12 | 0.32 0.04 -0.48 | 0.15 -0.44 0.29 |
| F8 | -0.64 -0.06 0.16 | 0.25 0.36 0.11 | -0.29 -0.15 0.91 | 0.02 0.14 0.49 | 0.44 0.14 -0.57 | 0.57 0.05 0.04 |
| F10 | -0.83 -0.08 -0.12 | -0.38 -1.45 -0.25 | -0.02 -0.34 0.15 | -0.39 0.66 -0.99 | 0.36 0.08 -0.17 | -1.11 -0.83 -0.49 |
| Na1 | 0.00 -0.87 0.00 | 0.00 1.09 0.00 | 0.00 -0.44 0.00 | -0.40 0.00 -0.94 | 0.00 -0.50 0.00 | -0.90 0.00 -0.26 |
| Na2 | 0.00 1.01 0.00 | 0.00 -1.11 0.00 | 0.00 0.39 0.00 | -0.51 0.00 0.60 | 0.00 -0.78 0.00 | 0.80 0.00 -0.66 |
| Si1 | 0.00 -0.12 0.00 | 0.00 0.46 0.00 | 0.00 0.09 0.00 | -0.05 0.00 0.53 | 0.00 -0.05 0.00 | 0.51 0.00 0.01 |
| Ti1 | 0.00 0.16 0.00 | 0.00 -0.55 0.00 | 0.00 -0.15 0.00 | -0.01 0.00 -0.58 | 0.00 -0.09 0.00 | -0.55 0.00 0.17 |

They add this to e, in C/m²:

```
 0.000   0.000   0.000  -0.015   0.000  -0.005
 0.069  -0.050   0.018   0.000  -0.211   0.000
 0.000   0.000   0.000  -0.060   0.000   0.052
```

So the whole tensor is:

```
 0.000   0.000   0.000  -0.007   0.000  -0.005
 0.067  -0.067   0.033   0.000  -0.235   0.000
 0.000   0.000   0.000  -0.039   0.000   0.095
```

Its largest entry has a size of 0.23 ± 0.01 C/m². Worked out again, it changes by 0.001 with every frequency raised by 0.11%, as the tests moved the first frozen mode, with its noise added in quadrature. With the field's response in HSE06 instead it is 0.24 C/m², which the error bar leaves out.

The same shifts lower the elastic constants by ΛᵀΦ⁻¹Λ/V, from a mean of 185.9 GPa for C₁₁, C₂₂ and C₃₃ with the atoms held to 76.9. At zero field, in GPa, they are:

```
58.7  32.8  32.4   0.0   0.1   0.0
32.8  87.8  32.1   0.0  -0.8   0.0
32.4  32.1  84.3   0.0  -0.1   0.0
 0.0   0.0   0.0  22.5   0.0  -1.0
 0.1  -0.8  -0.1   0.0  31.5   0.0
 0.0   0.0   0.0  -1.0   0.0  18.3
```

The response to a stress is d = e C⁻¹, in pC/N:

```
 0.00   0.00   0.00  -0.32   0.00  -0.32
 1.93  -1.64   0.26   0.00  -7.50   0.00
 0.00   0.00   0.00  -1.52   0.00   5.11
```

Over all directions, the largest longitudinal coefficient, the charge on two faces for a force across them, is 1.6 ± 0.1 pC/N, along (0.00, -1.00, 0.00). Worked out again, it changes by 0.01 with every frequency raised by 0.11%, as the tests moved the first frozen mode, with its noise added in quadrature. With the field's response in HSE06 instead it is 1.6 pC/N, which the error bar leaves out. The strained cells' mesh, cutoff and step weren't tested, and aren't in these error bars. In Kelvin's form, which doubles the shear constants, the lowest eigenvalue of the elastic constants is 33.5 GPa.

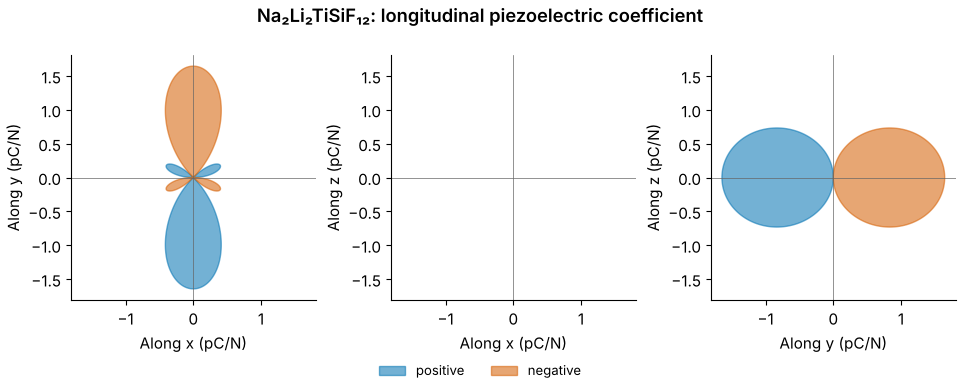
The longitudinal piezoelectric coefficient of ordering F1-2 (P2) in the three Cartesian planes. The distance from the centre is its size along that direction, and the colour its sign. A plane that looks empty has almost none.

### Polarisation

The point group 2 is polar. A polarisation has a meaning only against a non-polar reference, and the nearest centrosymmetric arrangement that was found in this cell needs an atom to move by 1.83 Å, so none is given.

### Second harmonics

Third-order perturbation theory in r²SCAN gives the electrons' static second-order susceptibility, half of which is the second-harmonic tensor. In pm/V, with the harmonic's polarisation as rows and the pump's pairs xx, yy, zz, yz, xz and xy as columns, it returned the susceptibility:

```
 0.0000   0.0000   0.0000  -0.0098   0.0000  -0.2055
-0.2055  -0.1431  -0.4206   0.0000  -0.0098   0.0000
 0.0000   0.0000   0.0000  -0.4206   0.0000  -0.0098
```

Halved and averaged over the symmetry, that is:

```
 0.000   0.000   0.000  -0.005   0.000  -0.103
-0.103  -0.072  -0.210   0.000  -0.005   0.000
 0.000   0.000   0.000  -0.210   0.000  -0.005
```

The largest static second-harmonic coefficient is d₂₃ = -0.210 ± 0.005 pm/V, and the root mean square for a powder is 0.171. That error bar is the program's own bound. These are the limits at long wavelength. The indices' dispersion, which decides whether the phases can be matched, isn't included.

These values belong to single orderings and aren't averaged. A disordered crystal that holds each ordering and its inverse equally has no net piezoelectricity, polarisation or second harmonic.

The error bars are numerical, and rounded up. They leave out the functional's own error, which is usually the larger, and all effects of temperature.


```
Our DFT code, r²SCAN+rVV10, the stress and forces of a strained cell: 18 atoms (P2 at rest), 6×6×3 k-points, 500 eV, 37 s (median of 10 runs) on 16 CPU threads (Intel(R) Xeon(R) Processor @ 2.30GHz)
Our DFT code, r²SCAN+rVV10, the stress and forces of a strained cell: 18 atoms (P2 at rest), 6×6×3 k-points, 500 eV, 28 s (median of 2 runs) on 16 CPU threads (Intel(R) Xeon(R) Processor)
```

### Limits

All values are at 0 K, for a single domain.

## Infrared spectrum and reflectivity: polymorph F1 of Na2Li2TiSiF12

Polymorph F1 of Na2Li2TiSiF12 has several orderings, and each that is calculated stands for those nearest to it. At 300 K, ordering F1-2 (P2) stands for 53% of the polymorph. Orderings that stand for the other 47% weren't taken further.

### The lines

A vibration absorbs infrared light if it moves charge. Its dipole p is the sum over the atoms of the Born charge times the mass-weighted eigenvector over the root of the mass. The modes are from r²SCAN+rVV10 and the Born charges from r²SCAN, both in our DFT code. A line's strength, averaged over directions, is 974.88 |p|² in km/mol of cells, with p in e/√amu. For the strongest, at 595 cm⁻¹ (B), that is 974.88 × 0.74652 = 727.8 km/mol, and the cell holds one formula unit.

| cm⁻¹ | µm | Symmetry | Strength (km/mol per formula unit) | Share of all (%) | Share along x, y, z (%) | Kinetic energy and motion |
| --- | --- | --- | --- | --- | --- | --- |
| 72.1 | 138.7 | B (⊥ b) | 1.63 | 0.0 | 32 0 68 | F 74% |
| 80.4 | 124.3 | B (⊥ b) | 1.23 | 0.0 | 69 0 31 | F 83% |
| 94.8 | 105.5 | B (⊥ b) | 1.30 | 0.0 | 70 0 30 | F 75% |
| 103.6 | 96.5 | B (⊥ b) | 35.0 | 0.6 | 14 0 86 | F 75%, Na 21% |
| 114.1 | 87.7 | B (⊥ b) | 13.9 | 0.2 | 0 0 100 | F 73%, Na 22% |
| 121.7 | 82.2 | A (∥ b) | 1.89 | 0.0 | 0 100 0 | F 97% |
| 122.9 | 81.3 | B (⊥ b) | 56.6 | 1.0 | 95 0 5 | F 74%, Na 26% |
| 136.2 | 73.4 | A (∥ b) | 6.42 | 0.1 | 0 100 0 | F 96% |
| 149.6 | 66.9 | A (∥ b) | 2.65 | 0.0 | 0 100 0 | F 65%, Ti 16% |
| 167.9 | 59.6 | B (⊥ b) | 49.4 | 0.8 | 2 0 98 | F 84% |
| 181.4 | 55.1 | A (∥ b) | 0.382 | 0.0 | 0 100 0 | F 58%, Na 38% |
| 193.5 | 51.7 | A (∥ b) | 60.9 | 1.0 | 0 100 0 | F 78%, Na 19% |
| 210.3 | 47.5 | A (∥ b) | 85.8 | 1.5 | 0 100 0 | F 60%, Na 39% |
| 211.7 | 47.2 | B (⊥ b) | 14.4 | 0.2 | 17 0 83 | Na 61%, F 33% |
| 217.1 | 46.1 | B (⊥ b) | 1.43 | 0.0 | 0 0 100 | Na 49%, F 39% |
| 230.1 | 43.5 | B (⊥ b) | 78.2 | 1.3 | 6 0 94 | F 55%, Na 36% |
| 239.7 | 41.7 | B (⊥ b) | 52.8 | 0.9 | 61 0 39 | F 35%, Na 34%, Ti 16% |
| 241.5 | 41.4 | B (⊥ b) | 29.6 | 0.5 | 63 0 37 | Na 48%, F 37% |
| 252.4 | 39.6 | A (∥ b) | 110 | 1.9 | 0 100 0 | Na 56%, F 35% |
| 268.2 | 37.3 | B (⊥ b) | 83.6 | 1.4 | 2 0 98 | F 72% |
| 275.2 | 36.3 | B (⊥ b) | 267 | 4.5 | 76 0 24 | Li 70%, F 21% |
| 276.7 | 36.1 | A (∥ b) | 0.672 | 0.0 | 0 100 0 | F 95% |
| 286.7 | 34.9 | A (∥ b) | 1.58 | 0.0 | 0 100 0 | F 93% |
| 287.9 | 34.7 | B (⊥ b) | 18.5 | 0.3 | 91 0 9 | F 81% |
| 291.1 | 34.4 | A (∥ b) | 23.8 | 0.4 | 0 100 0 | F 74%, Li 17% |
| 300.3 | 33.3 | B (⊥ b) | 114 | 1.9 | 36 0 64 | Li 59%, F 30% |
| 316.6 | 31.6 | A (∥ b) | 120 | 2.1 | 0 100 0 | F 81% |
| 317.3 | 31.5 | A (∥ b) | 33.7 | 0.6 | 0 100 0 | Li 64%, F 33% |
| 322.5 | 31.0 | B (⊥ b) | 128 | 2.2 | 2 0 98 | F 51%, Li 41% |
| 339.0 | 29.5 | A (∥ b) | 128 | 2.2 | 0 100 0 | F 79% |
| 349.5 | 28.6 | B (⊥ b) | 255 | 4.3 | 0 0 100 | Li 77%, F 18% |
| 386.6 | 25.9 | A (∥ b) | 83.4 | 1.4 | 0 100 0 | F 57%, Li 39% |
| 393.9 | 25.4 | B (⊥ b) | 131 | 2.2 | 59 0 41 | Li 54%, F 37% |
| 400.3 | 25.0 | B (⊥ b) | 6.08 | 0.1 | 6 0 94 | F 96% |
| 413.6 | 24.2 | A (∥ b) | 35.8 | 0.6 | 0 100 0 | F 87% |
| 422.4 | 23.7 | A (∥ b) | 21.6 | 0.4 | 0 100 0 | F 91% |
| 464.5 | 21.5 | B (⊥ b) | 149 | 2.5 | 100 0 0 | F 77%, Si 18% |
| 481.0 | 20.8 | A (∥ b) | 92.9 | 1.6 | 0 100 0 | F 88% |
| 485.4 | 20.6 | B (⊥ b) | 13.1 | 0.2 | 1 0 99 | F 90% |
| 486.6 | 20.6 | B (⊥ b) | 7.52 | 0.1 | 94 0 6 | F 96% |
| 507.2 | 19.7 | A (∥ b) | 73.2 | 1.2 | 0 100 0 | F 91% |
| 509.1 | 19.6 | B (⊥ b) | 135 | 2.3 | 33 0 67 | F 81% |
| 521.5 | 19.2 | A (∥ b) | 106 | 1.8 | 0 100 0 | F 87% |
| 571.1 | 17.5 | B (⊥ b) | 615 | 10.5 | 83 0 17 | F 56%, Ti 38% |
| 595.5 | 16.8 | B (⊥ b) | 728 | 12.4 | 28 0 72 | F 56%, Ti 40% |
| 609.2 | 16.4 | A (∥ b) | 570 | 9.7 | 0 100 0 | F 71%, Ti 25% |
| 623.5 | 16.0 | A (∥ b) | 204 | 3.5 | 0 100 0 | F 85% |
| 662.6 | 15.1 | A (∥ b) | 0.107 | 0.0 | 0 100 0 | F 98%; stretches Si–F |
| 720.4 | 13.9 | B (⊥ b) | 442 | 7.5 | 90 0 10 | Si 59%, F 39%; stretches Si–F |
| 742.1 | 13.5 | B (⊥ b) | 448 | 7.6 | 14 0 86 | Si 59%, F 39%; stretches Si–F |
| 775.5 | 12.9 | A (∥ b) | 237 | 4.0 | 0 100 0 | Si 55%, F 38%; stretches Si–F |

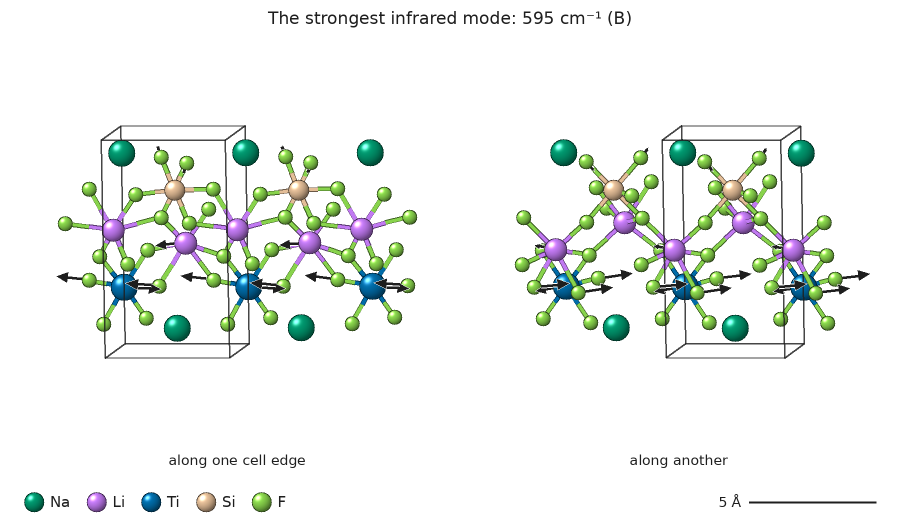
The strongest infrared mode of ordering F1-2 (P2), at 595 cm⁻¹ (B). Its kinetic energy and motion: F 56%, Ti 40%. The arrows give the atoms' displacements, much enlarged and seen along two edges of the cell. Those under 15% of the largest are left out.

### The spectrum

A line's oscillator tensor is S(αβ) = 4π(e²/4πε₀) p(α) p(β)/V, with e²/4πε₀ = 14.400 eV Å and V = 204.37 Å³, times 521.47² to put it in cm⁻². With ε∞, from the permittivity's run, in the last row:

| cm⁻¹ | S xx | yy | zz | yz | xz | xy |
| --- | --- | --- | --- | --- | --- | --- |
| 72.1 | 128 | 0 | 274 | 0 | 187 | 0 |
| 80.4 | 209 | 0 | 94 | 0 | 140 | 0 |
| 94.8 | 226 | 0 | 95 | 0 | 147 | 0 |
| 103.6 | 1199 | 0 | 7449 | 0 | 2989 | 0 |
| 114.1 | 10 | 0 | 3430 | 0 | 186 | 0 |
| 121.7 | 0 | 467 | 0 | 0 | 0 | 0 |
| 122.9 | 13226 | 0 | 752 | 0 | -3153 | 0 |
| 136.2 | 0 | 1586 | 0 | 0 | 0 | 0 |
| 149.6 | 0 | 654 | 0 | 0 | 0 | 0 |
| 167.9 | 216 | 0 | 11983 | 0 | -1610 | 0 |
| 181.4 | 0 | 94 | 0 | 0 | 0 | 0 |
| 193.5 | 0 | 15042 | 0 | 0 | 0 | 0 |
| 210.3 | 0 | 21181 | 0 | 0 | 0 | 0 |
| 211.7 | 617 | 0 | 2949 | 0 | 1349 | 0 |
| 217.1 | 2 | 0 | 351 | 0 | 24 | 0 |
| 230.1 | 1230 | 0 | 18073 | 0 | -4716 | 0 |
| 239.7 | 7998 | 0 | 5031 | 0 | -6343 | 0 |
| 241.5 | 4635 | 0 | 2669 | 0 | 3517 | 0 |
| 252.4 | 0 | 27063 | 0 | 0 | 0 | 0 |
| 268.2 | 516 | 0 | 20139 | 0 | -3223 | 0 |
| 275.2 | 49744 | 0 | 16084 | 0 | -28286 | 0 |
| 276.7 | 0 | 166 | 0 | 0 | 0 | 0 |
| 286.7 | 0 | 389 | 0 | 0 | 0 | 0 |
| 287.9 | 4189 | 0 | 389 | 0 | -1277 | 0 |
| 291.1 | 0 | 5883 | 0 | 0 | 0 | 0 |
| 300.3 | 10087 | 0 | 17984 | 0 | 13468 | 0 |
| 316.6 | 0 | 29750 | 0 | 0 | 0 | 0 |
| 317.3 | 0 | 8326 | 0 | 0 | 0 | 0 |
| 322.5 | 697 | 0 | 30924 | 0 | 4643 | 0 |
| 339.0 | 0 | 31505 | 0 | 0 | 0 | 0 |
| 349.5 | 34 | 0 | 62881 | 0 | 1462 | 0 |
| 386.6 | 0 | 20587 | 0 | 0 | 0 | 0 |
| 393.9 | 19175 | 0 | 13261 | 0 | 15946 | 0 |
| 400.3 | 83 | 0 | 1419 | 0 | -344 | 0 |
| 413.6 | 0 | 8831 | 0 | 0 | 0 | 0 |
| 422.4 | 0 | 5326 | 0 | 0 | 0 | 0 |
| 464.5 | 36832 | 0 | 52 | 0 | 1387 | 0 |
| 481.0 | 0 | 22945 | 0 | 0 | 0 | 0 |
| 485.4 | 25 | 0 | 3216 | 0 | -283 | 0 |
| 486.6 | 1756 | 0 | 103 | 0 | 425 | 0 |
| 507.2 | 0 | 18087 | 0 | 0 | 0 | 0 |
| 509.1 | 10972 | 0 | 22453 | 0 | -15696 | 0 |
| 521.5 | 0 | 26159 | 0 | 0 | 0 | 0 |
| 571.1 | 126301 | 0 | 25490 | 0 | -56740 | 0 |
| 595.5 | 49473 | 0 | 130266 | 0 | 80279 | 0 |
| 609.2 | 0 | 140674 | 0 | 0 | 0 | 0 |
| 623.5 | 0 | 50383 | 0 | 0 | 0 | 0 |
| 662.6 | 0 | 26 | 0 | 0 | 0 | 0 |
| 720.4 | 98513 | 0 | 10620 | 0 | 32345 | 0 |
| 742.1 | 15275 | 0 | 95276 | 0 | -38148 | 0 |
| 775.5 | 0 | 58412 | 0 | 0 | 0 | 0 |
| ε∞ | 2.007 | 2.027 | 2.049 | 0.000 | 0.002 | 0.000 |

Each line is a damped oscillator, which adds S/(ω₀² − ω² − iγω) to ε∞. A harmonic calculation gives no γ, so for drawing and tabulating the curves it is set to 3 cm⁻¹ plus 2% of ω₀, which is a setting and not a result. The peaks' heights rest on that, and their areas don't. With the complex index N = √ε, the reflectivity at normal incidence is |(N − 1)/(N + 1)|² and the absorption coefficient is 4πω Im N, with ω in cm⁻¹. Where a line is strong enough for its longitudinal frequency to lie well above it compared with the damping, the real part of the permittivity along its polarisation is negative over much of the range between the two, so light of that polarisation is strongly reflected there (a reststrahlen band), with a peak reflectivity that depends on the assumed damping. The permittivity has off-diagonal entries, which mix the polarisations, so these curves from its diagonal are approximate.

| cm⁻¹ | ε xx (real, imaginary) | ε yy (real, imaginary) | ε zz (real, imaginary) | Reflectivity along x, y, z (%) | Mean absorption (cm⁻¹) |
| --- | --- | --- | --- | --- | --- |
| 10 | 5.27, 0.01 | 5.31, 0.00 | 6.46, 0.01 | 15.5 15.6 19.0 | 0.163 |
| 20 | 5.30, 0.01 | 5.32, 0.01 | 6.51, 0.02 | 15.6 15.6 19.1 | 0.671 |
| 30 | 5.36, 0.02 | 5.35, 0.01 | 6.59, 0.03 | 15.7 15.7 19.3 | 1.60 |
| 40 | 5.44, 0.03 | 5.38, 0.02 | 6.72, 0.04 | 16.0 15.8 19.6 | 3.11 |
| 50 | 5.57, 0.04 | 5.43, 0.02 | 6.91, 0.07 | 16.4 16.0 20.1 | 5.61 |
| 60 | 5.77, 0.07 | 5.49, 0.03 | 7.22, 0.12 | 17.0 16.1 21.0 | 10.7 |
| 70 | 6.18, 0.32 | 5.57, 0.03 | 7.89, 0.60 | 18.2 16.4 22.7 | 52.4 |
| 80 | 6.21, 0.71 | 5.67, 0.04 | 7.87, 0.55 | 18.4 16.7 22.6 | 83.1 |
| 90 | 6.73, 0.37 | 5.80, 0.05 | 9.28, 0.67 | 19.7 17.1 25.7 | 72.1 |
| 100 | 7.81, 1.15 | 5.98, 0.07 | 13.88, 5.02 | 22.7 17.6 35.1 | 370 |
| 110 | 7.82, 1.20 | 6.25, 0.12 | 4.24, 3.74 | 22.7 18.4 19.9 | 497 |
| 120 | 14.19, 9.31 | 6.72, 0.66 | 2.81, 1.89 | 39.0 19.8 11.0 | 927 |
| 130 | -2.04, 2.61 | 6.87, 0.54 | 4.18, 0.56 | 46.0 20.1 12.0 | 1021 |
| 140 | 1.66, 0.55 | 5.59, 0.92 | 5.55, 0.36 | 2.6 16.8 16.4 | 282 |
| 150 | 2.92, 0.26 | 6.25, 0.97 | 6.82, 0.51 | 6.9 18.7 20.0 | 230 |
| 160 | 3.62, 0.20 | 6.87, 0.33 | 9.25, 1.72 | 9.7 20.1 26.0 | 266 |
| 170 | 3.93, 0.29 | 7.88, 0.45 | 0.62, 7.96 | 10.9 22.6 36.8 | 1474 |
| 180 | 4.38, 0.16 | 9.60, 1.04 | 3.51, 0.93 | 12.5 26.4 10.1 | 340 |
| 190 | 4.81, 0.17 | 13.49, 6.10 | 5.29, 0.51 | 14.0 35.5 15.7 | 763 |
| 200 | 5.30, 0.23 | 5.40, 4.13 | 6.69, 0.61 | 15.6 22.5 19.7 | 841 |
| 210 | 5.91, 0.61 | 4.98, 14.53 | 8.23, 2.27 | 17.5 43.9 24.4 | 2459 |
| 220 | 6.48, 0.57 | 0.60, 2.16 | 8.92, 2.12 | 19.1 15.2 25.7 | 1262 |
| 230 | 7.80, 1.82 | 3.93, 1.06 | 7.26, 11.24 | 23.1 11.8 38.2 | 2252 |
| 240 | 6.50, 6.89 | 6.75, 1.65 | 3.53, 5.71 | 29.9 20.6 26.0 | 2810 |
| 250 | 4.95, 1.67 | 9.51, 10.14 | 4.80, 1.78 | 16.0 37.1 15.8 | 2360 |
| 260 | 8.34, 1.99 | -1.15, 3.22 | 8.87, 2.94 | 24.4 35.0 26.3 | 2548 |
| 270 | 13.84, 9.13 | 2.22, 1.07 | 4.67, 10.80 | 38.5 6.2 38.0 | 3848 |
| 280 | -6.25, 9.96 | 4.19, 1.04 | -0.36, 4.69 | 58.7 12.6 31.8 | 5681 |
| 290 | -1.87, 3.65 | 5.19, 2.98 | 4.14, 2.48 | 41.5 19.3 15.8 | 3577 |
| 300 | -0.64, 4.60 | 5.66, 1.72 | 4.34, 7.69 | 33.2 17.9 31.4 | 4375 |
| 310 | -0.87, 1.13 | 9.52, 4.72 | 4.01, 2.99 | 39.3 29.4 17.2 | 3272 |
| 320 | 0.56, 0.66 | -1.30, 9.44 | 7.17, 8.98 | 5.0 44.4 34.3 | 5613 |
| 330 | 1.18, 0.38 | 2.76, 3.79 | 0.63, 4.30 | 0.9 19.1 25.7 | 3476 |
| 340 | 1.81, 0.27 | -1.35, 9.74 | 6.32, 4.86 | 2.4 44.9 25.3 | 4802 |
| 350 | 2.31, 0.25 | -1.78, 2.01 | -1.88, 18.27 | 4.4 46.5 54.3 | 6973 |
| 360 | 2.79, 0.26 | 0.50, 0.94 | -5.96, 3.65 | 6.4 7.7 69.6 | 4755 |
| 370 | 3.33, 0.35 | 2.09, 0.92 | -2.44, 1.37 | 8.7 5.2 63.6 | 3143 |
| 380 | 4.14, 0.72 | 3.83, 2.35 | -0.41, 1.06 | 12.0 14.8 27.7 | 2598 |
| 390 | 4.98, 3.09 | -0.22, 3.86 | 1.05, 2.52 | 19.1 28.6 15.1 | 4915 |
| 400 | 0.88, 2.15 | 1.05, 1.22 | -1.40, 1.99 | 13.5 6.2 41.0 | 4631 |
| 410 | 2.00, 0.63 | 2.36, 1.97 | -0.44, 0.63 | 4.0 10.5 37.2 | 2742 |
| 420 | 2.78, 0.40 | 1.16, 2.07 | 0.35, 0.36 | 6.5 11.9 7.0 | 2062 |
| 430 | 3.41, 0.40 | 1.09, 0.87 | 0.90, 0.27 | 9.0 3.6 0.5 | 1145 |
| 440 | 4.13, 0.55 | 1.95, 0.47 | 1.34, 0.23 | 11.8 3.3 0.8 | 741 |
| 450 | 5.20, 1.15 | 2.65, 0.44 | 1.73, 0.23 | 15.9 6.0 2.0 | 885 |
| 460 | 6.22, 4.40 | 3.40, 0.58 | 2.12, 0.25 | 24.2 9.2 3.6 | 2077 |
| 470 | 0.25, 3.80 | 4.43, 1.24 | 2.54, 0.32 | 25.6 13.7 5.4 | 3400 |
| 480 | 1.61, 1.26 | 3.85, 4.09 | 3.04, 0.63 | 5.9 20.6 7.9 | 3184 |
| 490 | 2.49, 0.94 | 2.21, 1.88 | 3.08, 0.87 | 6.6 9.9 8.5 | 2310 |
| 500 | 3.45, 1.03 | 3.82, 2.10 | 3.96, 1.41 | 10.1 14.0 12.6 | 2393 |
| 510 | 3.08, 2.03 | 2.60, 3.55 | 2.28, 3.52 | 12.0 18.2 18.2 | 5297 |
| 520 | 3.20, 0.91 | 2.10, 4.39 | 1.61, 1.16 | 9.0 22.2 5.4 | 4059 |
| 530 | 4.20, 0.77 | 0.26, 1.91 | 2.55, 0.64 | 12.3 16.6 6.0 | 2886 |
| 540 | 5.35, 1.03 | 1.48, 0.84 | 3.37, 0.62 | 16.2 3.4 9.1 | 1635 |
| 550 | 7.02, 1.87 | 2.41, 0.62 | 4.29, 0.84 | 21.4 5.4 12.7 | 1731 |
| 560 | 9.72, 4.91 | 3.24, 0.64 | 5.55, 1.65 | 29.9 8.7 17.5 | 3016 |
| 570 | 5.41, 15.54 | 4.16, 0.80 | 5.72, 4.28 | 45.0 12.2 23.2 | 8091 |
| 580 | -3.48, 7.17 | 5.39, 1.24 | 5.68, 4.07 | 49.9 16.6 22.7 | 8425 |
| 590 | -0.51, 5.66 | 7.29, 2.42 | 7.51, 10.06 | 35.0 22.7 36.3 | 9369 |
| 600 | -4.04, 5.02 | 10.09, 6.79 | -5.61, 10.90 | 54.5 32.7 56.9 | 15828 |
| 610 | -2.86, 1.74 | 1.74, 16.39 | -4.74, 3.21 | 63.0 48.7 65.5 | 17285 |
| 620 | -1.51, 0.88 | -3.93, 9.42 | -2.66, 1.37 | 59.7 51.9 66.1 | 14583 |
| 630 | -0.62, 0.57 | -6.10, 4.88 | -1.44, 0.77 | 46.9 65.3 61.6 | 12491 |
| 640 | 0.01, 0.43 | -4.09, 1.86 | -0.64, 0.52 | 20.5 71.9 50.1 | 9073 |
| 650 | 0.53, 0.37 | -2.61, 0.97 | -0.06, 0.39 | 3.6 73.0 26.0 | 6439 |
| 660 | 0.99, 0.36 | -1.68, 0.61 | 0.40, 0.33 | 0.8 71.4 5.7 | 4809 |
| 670 | 1.44, 0.39 | -1.04, 0.43 | 0.80, 0.31 | 1.5 67.4 1.0 | 3853 |
| 680 | 1.95, 0.49 | -0.56, 0.33 | 1.19, 0.32 | 3.4 59.2 0.7 | 3136 |
| 690 | 2.60, 0.73 | -0.18, 0.27 | 1.61, 0.39 | 6.4 42.4 1.9 | 2539 |
| 700 | 3.54, 1.35 | 0.14, 0.24 | 2.10, 0.54 | 11.1 16.7 4.0 | 2338 |
| 710 | 4.74, 3.41 | 0.43, 0.22 | 2.74, 0.95 | 19.6 4.8 7.5 | 3543 |
| 720 | 1.38, 8.07 | 0.70, 0.23 | 3.11, 1.93 | 35.5 1.2 11.8 | 7556 |
| 730 | -2.60, 3.99 | 0.98, 0.26 | 3.69, 3.00 | 46.9 0.4 16.7 | 8499 |
| 740 | -1.83, 2.44 | 1.31, 0.35 | 1.97, 7.05 | 44.3 1.0 31.7 | 10370 |
| 750 | -1.79, 1.31 | 1.74, 0.55 | -2.99, 4.10 | 55.4 2.8 49.7 | 11404 |
| 760 | -1.14, 0.63 | 2.32, 1.14 | -2.15, 1.50 | 60.4 6.7 57.8 | 9593 |
| 770 | -0.65, 0.38 | 2.40, 3.07 | -1.28, 0.73 | 59.1 16.0 59.9 | 9270 |
| 780 | -0.31, 0.26 | -0.91, 3.34 | -0.72, 0.43 | 53.0 32.8 58.3 | 9661 |
| 790 | -0.06, 0.19 | -1.08, 1.22 | -0.35, 0.28 | 38.7 42.9 52.4 | 7120 |
| 800 | 0.14, 0.15 | -0.52, 0.55 | -0.08, 0.21 | 18.7 43.5 39.1 | 4557 |
| 810 | 0.29, 0.12 | -0.13, 0.31 | 0.13, 0.16 | 8.8 35.1 19.3 | 2659 |
| 820 | 0.42, 0.10 | 0.13, 0.20 | 0.29, 0.12 | 4.6 18.2 8.8 | 1458 |
| 830 | 0.53, 0.08 | 0.32, 0.15 | 0.42, 0.10 | 2.5 7.8 4.5 | 905 |
| 840 | 0.62, 0.07 | 0.46, 0.11 | 0.54, 0.08 | 1.4 3.8 2.5 | 647 |
| 850 | 0.71, 0.06 | 0.58, 0.09 | 0.63, 0.07 | 0.8 2.0 1.4 | 500 |
| 860 | 0.78, 0.05 | 0.67, 0.07 | 0.71, 0.06 | 0.4 1.0 0.7 | 405 |
| 870 | 0.84, 0.05 | 0.75, 0.06 | 0.79, 0.05 | 0.2 0.5 0.4 | 338 |
| 880 | 0.90, 0.04 | 0.82, 0.05 | 0.85, 0.05 | 0.1 0.3 0.2 | 289 |
| 890 | 0.95, 0.04 | 0.88, 0.05 | 0.91, 0.04 | 0.0 0.1 0.1 | 252 |
| 900 | 1.00, 0.04 | 0.94, 0.04 | 0.96, 0.04 | 0.0 0.0 0.0 | 222 |
| 910 | 1.04, 0.03 | 0.99, 0.04 | 1.01, 0.04 | 0.0 0.0 0.0 | 198 |
| 920 | 1.08, 0.03 | 1.03, 0.03 | 1.05, 0.03 | 0.0 0.0 0.0 | 179 |
| 930 | 1.12, 0.03 | 1.08, 0.03 | 1.09, 0.03 | 0.1 0.0 0.1 | 162 |
| 940 | 1.15, 0.03 | 1.11, 0.03 | 1.13, 0.03 | 0.1 0.1 0.1 | 148 |

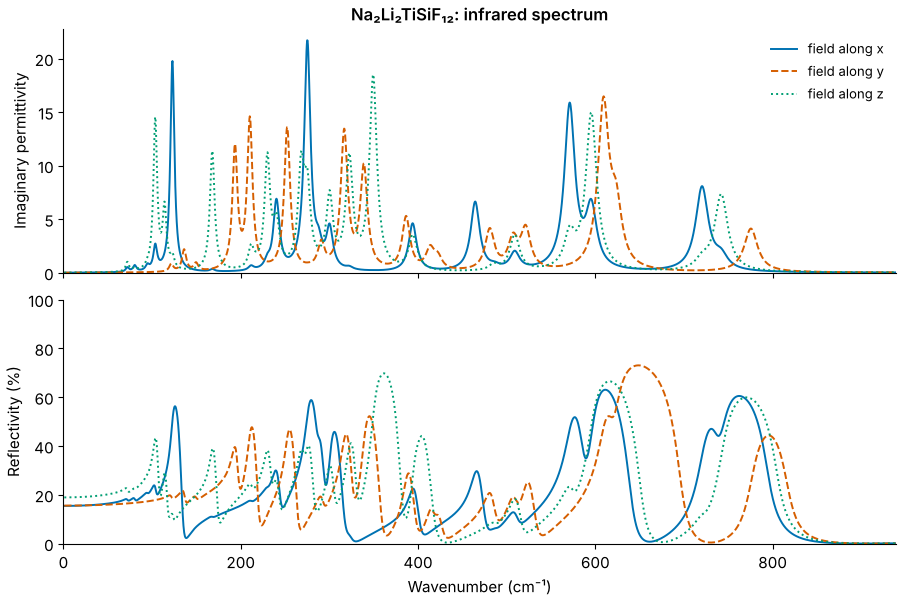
The imaginary permittivity (top) and the reflectivity at normal incidence (bottom) of ordering F1-2 (P2), for light polarised along each Cartesian axis. Each line has an assumed width of 3 cm⁻¹ plus 2% of its frequency.

Without damping, the widest bands of negative permittivity are 742–793 cm⁻¹ along x; 624–696 cm⁻¹ along y; 742–804 cm⁻¹ along z.

### Error bars

The whole strength is 5874 ± 1 km/mol per formula unit. None of the tests changes it in these digits. With the field's response in HSE06 instead it is 5923 km/mol per formula unit, which the error bar leaves out.

The error bars are numerical, and rounded up. They leave out the functional's own error, which is usually the larger, and all effects of temperature.

### Limits

Widths are assumed. Overtones, combinations, free carriers and the shifts that a powder's grains cause are left out.

## Phonon polaritons: polymorph F1 of Na2Li2TiSiF12

### Ordering F1-2 (P2)

It stands for 53% of the polymorph at 300 K. Its modes are its own, so what follows isn't averaged with other orderings.

The modes are from r²SCAN+rVV10, and the response to a field from r²SCAN, in our DFT code.

Light and a polar vibration of the same frequency mix into a phonon polariton. Its wave vector is k = 2πν√ε(ν), where ε(ν) is ε∞ plus each mode's S/(ν₀² − ν²). The strengths S follow from the Born charges and the modes, and are printed in the log of the infrared spectrum.

With ε∞ of 2.007, 2.027 and 2.049 along x, y and z, and without damping, these give the following. A dash marks a negative permittivity, at which no wave travels. Only the diagonal is used, which is approximate in a crystal of this low symmetry.

| cm⁻¹ | ε xx | ε yy | ε zz | k/2π along x, y, z's fields (cm⁻¹) |
| --- | --- | --- | --- | --- |
| 15.4 | 5.29 | 5.31 | 6.49 | 35 35 39 |
| 30.4 | 5.36 | 5.35 | 6.60 | 70 70 78 |
| 45.4 | 5.51 | 5.41 | 6.81 | 107 106 118 |
| 60.4 | 5.79 | 5.49 | 7.25 | 145 142 163 |
| 75.4 | 6.02 | 5.62 | 7.26 | 185 179 203 |
| 90.4 | 6.86 | 5.81 | 9.50 | 237 218 279 |
| 105.4 | 4.34 | 6.11 | -12.19 | 220 261 – |
| 120.4 | 25.51 | 7.96 | 3.20 | 608 340 215 |
| 135.4 | 0.34 | 14.02 | 4.97 | 79 507 302 |
| 150.4 | 2.93 | 3.73 | 6.94 | 257 290 396 |
| 165.4 | 4.07 | 7.39 | 19.75 | 334 450 735 |
| 180.4 | 4.40 | 10.13 | 3.44 | 378 574 335 |
| 195.4 | 5.07 | -11.81 | 6.05 | 440 – 480 |
| 210.4 | 6.91 | -711.61 | 12.97 | 553 – 758 |
| 225.4 | 7.63 | 2.48 | 14.74 | 623 355 865 |
| 240.4 | -9.84 | 7.31 | -7.49 | – 650 – |
| 255.4 | 6.78 | -13.98 | 7.08 | 665 – 680 |
| 270.4 | 21.98 | 2.22 | -6.17 | 1268 403 – |
| 285.4 | -1.84 | 6.40 | 2.09 | – 722 413 |
| 300.4 | -128.86 | 5.86 | -223.98 | – 727 – |
| 315.4 | -0.04 | 49.76 | 8.62 | – 2225 926 |
| 330.4 | 1.15 | 3.82 | -0.50 | 355 646 – |
| 345.4 | 2.10 | -5.98 | 21.72 | 500 – 1610 |
| 360.4 | 2.82 | 0.48 | -7.21 | 605 250 – |
| 375.4 | 3.81 | 3.43 | -1.33 | 733 695 – |
| 390.4 | 9.74 | -4.86 | 4.36 | 1218 – 815 |
| 405.4 | 1.10 | 2.26 | -1.42 | 426 609 – |
| 420.4 | 2.79 | 3.25 | 0.34 | 702 758 244 |
| 435.4 | 3.83 | 1.48 | 1.14 | 852 529 464 |
| 450.4 | 5.70 | 2.70 | 1.75 | 1075 740 596 |
| 465.4 | -41.69 | 4.13 | 2.30 | – 946 706 |
| 480.4 | 1.51 | 44.99 | 3.52 | 591 3222 901 |
| 495.4 | 3.03 | 3.26 | 3.71 | 863 894 955 |
| 510.4 | -5.25 | -1.28 | -14.80 | – – – |
| 525.4 | 3.69 | -4.85 | 1.98 | 1010 – 739 |
| 540.4 | 5.58 | 1.37 | 3.44 | 1276 632 1002 |
| 555.4 | 9.59 | 2.87 | 5.24 | 1720 940 1271 |
| 570.4 | 161.13 | 4.31 | 37.52 | 7240 1184 3494 |
| 585.4 | -1.72 | 6.77 | 10.81 | – 1523 1924 |
| 600.4 | -10.16 | 15.95 | -21.28 | – 2398 – |
| 615.4 | -2.38 | -12.38 | -4.18 | – – – |
| 630.4 | -0.67 | -9.93 | -1.54 | – – – |
| 645.4 | 0.28 | -3.54 | -0.35 | 341 – – |
| 660.4 | 1.01 | -1.74 | 0.40 | 664 – 420 |
| 675.4 | 1.75 | -0.81 | 1.02 | 895 – 683 |
| 690.4 | 2.81 | -0.18 | 1.67 | 1157 – 892 |
| 705.4 | 5.36 | 0.29 | 2.64 | 1633 381 1146 |
| 720.4 | -11632.08 | 0.72 | -1250.52 | – 611 – |
| 735.4 | -2.21 | 1.19 | 9.86 | – 804 2310 |
| 750.4 | -2.61 | 1.93 | -7.12 | – 1042 – |
| 765.4 | -0.97 | 4.29 | -2.00 | – 1585 – |
| 780.4 | -0.34 | -7.06 | -0.79 | – – – |
| 795.4 | 0.03 | -1.10 | -0.23 | 147 – – |
| 810.4 | 0.29 | -0.19 | 0.12 | 435 – 279 |
| 825.4 | 0.48 | 0.21 | 0.36 | 569 377 492 |
| 840.4 | 0.62 | 0.45 | 0.53 | 663 565 614 |
| 855.4 | 0.74 | 0.62 | 0.67 | 737 674 701 |
| 870.4 | 0.84 | 0.75 | 0.79 | 799 754 771 |
| 885.4 | 0.93 | 0.85 | 0.88 | 852 818 831 |
| 900.4 | 1.00 | 0.94 | 0.96 | 900 873 883 |
| 915.4 | 1.06 | 1.01 | 1.03 | 944 921 929 |
| 930.4 | 1.12 | 1.08 | 1.09 | 985 965 972 |
| 945.4 | 1.17 | 1.13 | 1.15 | 1023 1006 1012 |
| 960.4 | 1.22 | 1.18 | 1.20 | 1059 1043 1050 |
| 975.4 | 1.26 | 1.22 | 1.24 | 1093 1079 1086 |
| 990.4 | 1.29 | 1.26 | 1.28 | 1126 1114 1120 |
| 1005.4 | 1.33 | 1.30 | 1.32 | 1158 1147 1153 |
| 1020.4 | 1.36 | 1.33 | 1.35 | 1189 1179 1185 |

Where some of the whole tensor's principal values are negative and others positive the crystal is hyperbolic, and guides light on cones. These are the ranges over which the number of negative values stays the same, leaving out those narrower than 3 cm⁻¹:

| From (cm⁻¹) | To (cm⁻¹) | Signs |
| --- | --- | --- |
| 104 | 109 | one principal value negative |
| 114 | 118 | one principal value negative |
| 123 | 134 | one principal value negative |
| 168 | 174 | one principal value negative |
| 194 | 198 | one principal value negative |
| 213 | 217 | one principal value negative |
| 230 | 234 | one principal value negative |
| 252 | 264 | one principal value negative |
| 268 | 273 | one principal value negative |
| 277 | 287 | one principal value negative |
| 288 | 291 | one principal value negative |
| 293 | 300 | one principal value negative |
| 300 | 305 | two negative |
| 305 | 317 | one principal value negative |
| 318 | 322 | one principal value negative |
| 323 | 326 | two negative |
| 326 | 331 | one principal value negative |
| 339 | 349 | one principal value negative |
| 350 | 358 | two negative |
| 358 | 385 | one principal value negative |
| 387 | 394 | one principal value negative |
| 397 | 400 | one principal value negative |
| 401 | 413 | one principal value negative |
| 414 | 417 | two negative |
| 422 | 427 | one principal value negative |
| 465 | 476 | one principal value negative |
| 481 | 485 | one principal value negative |
| 511 | 519 | one principal value negative |
| 522 | 533 | one principal value negative |
| 571 | 595 | one principal value negative |
| 596 | 609 | two negative |
| 609 | 619 | all three negative |
| 620 | 623 | two negative |
| 624 | 631 | all three negative |
| 631 | 656 | two negative |
| 656 | 696 | one principal value negative |
| 721 | 742 | one principal value negative |
| 742 | 775 | two negative |
| 776 | 791 | all three negative |
| 791 | 806 | two negative |
| 806 | 816 | one principal value negative |

A flat face binds a surface polariton near where ε rises through −1, and a small sphere resonates where it rises through −2. Taking each axis as if it were isotropic, and leaving out crossings that lie within 1 cm⁻¹ of a mode with strength along that axis:

| Axis | ε = −1 (cm⁻¹) | ε = −2 (cm⁻¹) |
| --- | --- | --- |
| x | 133, 244, 286, 293, 311, 473, 512, 586, 627, 737, 765 | 131, 244, 285, 292, 308, 399, 472, 511, 585, 618, 736, 754 |
| y | 197, 219, 262, 293, 325, 354, 394, 417, 425, 486, 511, 530, 619, 672, 796 | 197, 218, 261, 292, 324, 351, 393, 416, 425, 485, 510, 528, 619, 657, 789 |
| z | 107, 117, 173, 234, 244, 271, 282, 305, 330, 377, 407, 515, 574, 636, 722, 777 | 107, 117, 172, 234, 243, 271, 281, 304, 329, 373, 399, 404, 514, 574, 627, 722, 765 |

With a break of under 0.5 cm⁻¹ taken as none, the widest band in which ε is under −1 is 595.5–626.5 cm⁻¹ along x, 623.5–671.7 cm⁻¹ along y and 595.5–636.2 cm⁻¹ along z. Such a band can end within 1 cm⁻¹ of a mode, and so at a crossing that the table leaves out.

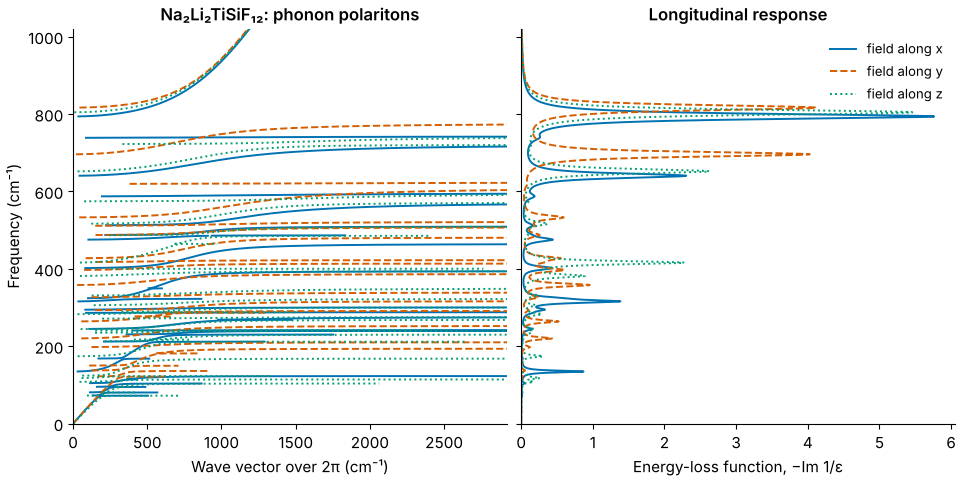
Left: the dispersion of light in ordering F1-2 (P2), without damping, for a field along each Cartesian axis. No wave travels where a curve is missing. Right: the energy-loss function with the assumed widths, which peaks at the longitudinal frequencies.

The widest ranges over which it is hyperbolic without a break, on a grid with steps of 0.17 cm⁻¹, are 631–696, 721–775 and 339–385 cm⁻¹.

## Raman spectrum: polymorph F1 of Na2Li2TiSiF12

Polymorph F1 of Na2Li2TiSiF12 has several orderings, and each that is calculated stands for those nearest to it. At 300 K, ordering F1-2 (P2) stands for 53% of the polymorph. Orderings that stand for the other 47% weren't taken further.

### The Raman tensors

A vibration scatters light if it changes the polarisability. The modes are from r²SCAN+rVV10. Third-order perturbation theory in r²SCAN, in our DFT code, gives how a shift of each atom changes the cell's polarisability. It bounds its own error by the change between its k-meshes and by a sum rule.

It returned these slopes of the polarisability in Å², for a shift of each atom along each axis, and 0.0653 Å² as the bound on any one's error. They were then made to sum to zero over the atoms, and averaged over the symmetry.

| Atom | Shift | xx | yy | zz | yz | xz | xy |
| --- | --- | --- | --- | --- | --- | --- | --- |
| Li1 | x | 0.0000 | 0.0000 | 0.0000 | 0.2172 | 0.0000 | -0.3172 |
| Li1 | y | 0.0540 | 0.0140 | -0.0913 | 0.0000 | -0.0218 | 0.0000 |
| Li1 | z | 0.0000 | 0.0000 | 0.0000 | 0.1176 | 0.0000 | -0.1924 |
| Li2 | x | 0.0000 | 0.0000 | 0.0000 | -0.1508 | 0.0000 | 0.2311 |
| Li2 | y | -0.0699 | 0.2182 | -0.2556 | 0.0000 | -0.4387 | 0.0000 |
| Li2 | z | 0.0000 | 0.0000 | 0.0000 | -0.2276 | 0.0000 | 0.2717 |
| F1 | x | 0.8421 | 0.6613 | 0.4513 | -0.0510 | 0.1647 | -0.3468 |
| F1 | y | -0.5173 | -1.2217 | -0.4977 | 0.2228 | -0.0698 | 0.3537 |
| F1 | z | 0.2899 | 0.4296 | 0.4849 | -0.3027 | 0.2161 | -0.0608 |
| F2 | x | -0.8421 | -0.6613 | -0.4513 | -0.0510 | -0.1647 | -0.3468 |
| F2 | y | -0.5173 | -1.2217 | -0.4977 | -0.2228 | -0.0698 | -0.3537 |
| F2 | z | -0.2899 | -0.4296 | -0.4849 | -0.3027 | -0.2161 | -0.0608 |
| F3 | x | -0.7976 | -0.5094 | -0.4908 | 0.0533 | -0.2020 | 0.3355 |
| F3 | y | 0.5279 | 0.9859 | 0.6414 | -0.2753 | 0.1551 | -0.3333 |
| F3 | z | -0.3084 | -0.4060 | -0.5894 | 0.3207 | -0.2328 | 0.0173 |
| F4 | x | 0.7976 | 0.5094 | 0.4908 | 0.0533 | 0.2020 | 0.3355 |
| F4 | y | 0.5279 | 0.9859 | 0.6414 | 0.2753 | 0.1551 | 0.3333 |
| F4 | z | 0.3084 | 0.4060 | 0.5894 | 0.3207 | 0.2328 | 0.0173 |
| F5 | x | -1.9609 | -0.7322 | -0.3926 | 0.0693 | -0.6032 | 0.0102 |
| F5 | y | -0.1084 | -0.2214 | -0.1474 | -0.7567 | -0.0079 | -0.4894 |
| F5 | z | -0.9325 | -1.0926 | -2.8900 | 0.1209 | -0.1169 | 0.0798 |
| F6 | x | 1.9609 | 0.7322 | 0.3926 | 0.0693 | 0.6032 | 0.0102 |
| F6 | y | -0.1084 | -0.2214 | -0.1474 | 0.7567 | -0.0079 | 0.4894 |
| F6 | z | 0.9325 | 1.0926 | 2.8900 | 0.1209 | 0.1169 | 0.0798 |
| F7 | x | 1.7977 | 0.5039 | 0.7135 | -0.2068 | -0.2335 | -0.3339 |
| F7 | y | -0.6331 | -1.8175 | -0.8479 | -0.0959 | -0.1397 | 0.1384 |
| F7 | z | -0.3248 | -0.2924 | -1.3857 | -0.4821 | 0.3390 | -0.2052 |
| F8 | x | 0.8474 | 0.5524 | 0.5082 | -0.0413 | -0.3187 | 0.0455 |
| F8 | y | 0.0331 | 0.0436 | 0.0565 | -0.3375 | -0.0090 | 0.3074 |
| F8 | z | -0.5861 | -0.7089 | -1.1856 | 0.0558 | 0.3045 | -0.0556 |
| F9 | x | -1.7977 | -0.5039 | -0.7135 | -0.2068 | 0.2335 | -0.3339 |
| F9 | y | -0.6331 | -1.8175 | -0.8479 | 0.0959 | -0.1397 | -0.1384 |
| F9 | z | 0.3248 | 0.2924 | 1.3857 | -0.4821 | -0.3390 | -0.2052 |
| F10 | x | 2.1100 | 0.6572 | 0.8597 | 0.1103 | -0.2916 | 0.5193 |
| F10 | y | 0.8993 | 2.3371 | 1.0536 | -0.2285 | 0.0268 | 0.3105 |
| F10 | z | -0.3610 | -0.3976 | -1.4392 | 0.6436 | 0.4802 | 0.1442 |
| F11 | x | -2.1100 | -0.6572 | -0.8597 | 0.1103 | 0.2916 | 0.5193 |
| F11 | y | 0.8993 | 2.3371 | 1.0536 | 0.2285 | 0.0268 | -0.3105 |
| F11 | z | 0.3610 | 0.3976 | 1.4392 | 0.6436 | -0.4802 | 0.1442 |
| F12 | x | -0.8474 | -0.5524 | -0.5082 | -0.0413 | 0.3187 | 0.0455 |
| F12 | y | 0.0331 | 0.0436 | 0.0565 | 0.3375 | -0.0090 | -0.3074 |
| F12 | z | 0.5861 | 0.7089 | 1.1856 | 0.0558 | -0.3045 | -0.0556 |
| Na1 | x | 0.0000 | 0.0000 | 0.0000 | -0.1452 | 0.0000 | 0.1310 |
| Na1 | y | -0.0598 | -0.1491 | 0.2689 | 0.0000 | 0.3600 | 0.0000 |
| Na1 | z | 0.0000 | 0.0000 | 0.0000 | 0.0128 | 0.0000 | -0.1921 |
| Na2 | x | 0.0000 | 0.0000 | 0.0000 | 0.0994 | 0.0000 | -0.0894 |
| Na2 | y | 0.0364 | -0.0455 | -0.0586 | 0.0000 | 0.0134 | 0.0000 |
| Na2 | z | 0.0000 | 0.0000 | 0.0000 | 0.0311 | 0.0000 | 0.0900 |
| Si1 | x | 0.0000 | 0.0000 | 0.0000 | 0.0556 | 0.0000 | -0.0722 |
| Si1 | y | -0.0501 | 0.0146 | -0.2588 | 0.0000 | -0.1002 | 0.0000 |
| Si1 | z | 0.0000 | 0.0000 | 0.0000 | -0.1603 | 0.0000 | 0.1842 |
| Ti1 | x | 0.0000 | 0.0000 | 0.0000 | 0.0560 | 0.0000 | -0.3430 |
| Ti1 | y | -0.3135 | -0.2642 | -0.1216 | 0.0000 | 0.2762 | 0.0000 |
| Ti1 | z | 0.0000 | 0.0000 | 0.0000 | -0.4860 | 0.0000 | -0.0004 |

Summing over the atoms with a mode's eigenvector, over the roots of the masses, gives its Raman tensor, in Å²/√amu. A degenerate mode has one for each partner.

| cm⁻¹ | Symmetry | xx | yy | zz | yz | xz | xy |
| --- | --- | --- | --- | --- | --- | --- | --- |
| 72.1 | B | 0.000 | 0.000 | 0.000 | 0.005 | 0.000 | 0.003 |
| 80.4 | B | 0.000 | 0.000 | 0.000 | 0.016 | 0.000 | 0.032 |
| 94.8 | B | 0.000 | 0.000 | 0.000 | 0.007 | 0.000 | 0.026 |
| 103.6 | B | 0.000 | 0.000 | 0.000 | 0.024 | 0.000 | 0.010 |
| 114.1 | B | 0.000 | 0.000 | 0.000 | -0.015 | 0.000 | 0.001 |
| 121.7 | A | -0.032 | -0.011 | 0.007 | 0.000 | 0.027 | 0.000 |
| 122.9 | B | 0.000 | 0.000 | 0.000 | -0.010 | 0.000 | -0.014 |
| 136.2 | A | -0.040 | 0.021 | -0.016 | 0.000 | 0.015 | 0.000 |
| 149.6 | A | -0.013 | -0.068 | 0.009 | 0.000 | 0.013 | 0.000 |
| 167.9 | B | 0.000 | 0.000 | 0.000 | 0.046 | 0.000 | 0.038 |
| 181.4 | A | -0.033 | 0.035 | -0.005 | 0.000 | 0.068 | 0.000 |
| 193.5 | A | 0.134 | 0.022 | -0.158 | 0.000 | 0.101 | 0.000 |
| 210.3 | A | 0.222 | -0.095 | -0.055 | 0.000 | -0.029 | 0.000 |
| 211.7 | B | 0.000 | 0.000 | 0.000 | 0.045 | 0.000 | 0.048 |
| 217.1 | B | 0.000 | 0.000 | 0.000 | 0.107 | 0.000 | 0.046 |
| 230.1 | B | 0.000 | 0.000 | 0.000 | -0.037 | 0.000 | -0.027 |
| 239.7 | B | 0.000 | 0.000 | 0.000 | 0.077 | 0.000 | -0.058 |
| 241.5 | B | 0.000 | 0.000 | 0.000 | -0.093 | 0.000 | -0.009 |
| 252.4 | A | -0.145 | 0.055 | -0.027 | 0.000 | -0.020 | 0.000 |
| 268.2 | B | 0.000 | 0.000 | 0.000 | 0.196 | 0.000 | 0.132 |
| 275.2 | B | 0.000 | 0.000 | 0.000 | 0.046 | 0.000 | 0.005 |
| 276.7 | A | -0.030 | 0.096 | 0.034 | 0.000 | 0.040 | 0.000 |
| 286.7 | A | 0.019 | 0.236 | -0.252 | 0.000 | 0.137 | 0.000 |
| 287.9 | B | 0.000 | 0.000 | 0.000 | -0.036 | 0.000 | -0.039 |
| 291.1 | A | 0.014 | 0.150 | -0.041 | 0.000 | 0.155 | 0.000 |
| 300.3 | B | 0.000 | 0.000 | 0.000 | -0.112 | 0.000 | -0.035 |
| 316.6 | A | 0.337 | -0.197 | -0.192 | 0.000 | -0.065 | 0.000 |
| 317.3 | A | -0.031 | 0.236 | -0.139 | 0.000 | 0.003 | 0.000 |
| 322.5 | B | 0.000 | 0.000 | 0.000 | -0.111 | 0.000 | -0.216 |
| 339.0 | A | 0.401 | -0.126 | -0.353 | 0.000 | 0.127 | 0.000 |
| 349.5 | B | 0.000 | 0.000 | 0.000 | 0.002 | 0.000 | 0.050 |
| 386.6 | A | -0.106 | 0.146 | -0.261 | 0.000 | 0.045 | 0.000 |
| 393.9 | B | 0.000 | 0.000 | 0.000 | -0.193 | 0.000 | 0.078 |
| 400.3 | B | 0.000 | 0.000 | 0.000 | -0.127 | 0.000 | 0.068 |
| 413.6 | A | -0.070 | 0.004 | -0.030 | 0.000 | 0.127 | 0.000 |
| 422.4 | A | -0.088 | 0.054 | 0.147 | 0.000 | -0.037 | 0.000 |
| 464.5 | B | 0.000 | 0.000 | 0.000 | 0.017 | 0.000 | -0.006 |
| 481.0 | A | 0.054 | 0.188 | -0.130 | 0.000 | -0.036 | 0.000 |
| 485.4 | B | 0.000 | 0.000 | 0.000 | 0.163 | 0.000 | 0.222 |
| 486.6 | B | 0.000 | 0.000 | 0.000 | 0.170 | 0.000 | -0.110 |
| 507.2 | A | 0.067 | 0.213 | -0.069 | 0.000 | 0.065 | 0.000 |
| 509.1 | B | 0.000 | 0.000 | 0.000 | -0.038 | 0.000 | 0.179 |
| 521.5 | A | 0.040 | -0.081 | 0.217 | 0.000 | 0.221 | 0.000 |
| 571.1 | B | 0.000 | 0.000 | 0.000 | 0.031 | 0.000 | -0.029 |
| 595.5 | B | 0.000 | 0.000 | 0.000 | 0.056 | 0.000 | 0.025 |
| 609.2 | A | 0.481 | 0.414 | 0.585 | 0.000 | 0.073 | 0.000 |
| 623.5 | A | -0.976 | -0.932 | -0.995 | 0.000 | 0.073 | 0.000 |
| 662.6 | A | -0.446 | -0.531 | -0.494 | 0.000 | -0.045 | 0.000 |
| 720.4 | B | 0.000 | 0.000 | 0.000 | 0.011 | 0.000 | 0.009 |
| 742.1 | B | 0.000 | 0.000 | 0.000 | 0.049 | 0.000 | -0.059 |
| 775.5 | A | 0.092 | 0.148 | 0.008 | 0.000 | -0.032 | 0.000 |

### The lines of a powder

A powder sees only a tensor's mean a and its anisotropy γ, summed in squares over any partners. The activity, here for each primitive cell, is 45a² + 7γ², and the depolarisation ratio is 3γ²/(45a² + 4γ²), which is 0.75 unless the mode keeps the whole symmetry. For the strongest line, at 623 cm⁻¹ (A), a² = 0.9357 and γ² = 0.0190 Å⁴/amu, so 45a² + 7γ² = 42.24. A line's area is the activity times (ν₀ − ν)⁴ (n + 1)/ν, where ν₀ is the laser's 18,797 cm⁻¹ and n is the mode's occupation, here 0.053 at 300 K. These modes include polar ones. Light that is sent straight back makes a wave along its own path, whose field mixes those modes and moves some of their scattering to other frequencies. So the waves were found for 300 directions, and each one's scattering was shared among the modes that it is made of, with a weight of 1/(1 + (Δ/15 cm⁻¹)⁴) for its distance Δ from each. That usually lowers a polar line's activity, and mixing can raise it. The depolarisation ratios are those of the plain tensors. For this line the activity that is seen becomes 39.44. As the share of the light that is sent straight back, this line's is 20.8 × 10⁻⁹ per cm and steradian.

| cm⁻¹ | Symmetry | a² | γ² | Activity (Å⁴/amu) | Activity seen | Depolarisation | Area (strongest = 100) | Kinetic energy and motion |
| --- | --- | --- | --- | --- | --- | --- | --- | --- |
| 72.1 | B | 0 | 0.0001 | 0.0007 | 0.0010 | 0.75 | 0.1 | F 74% |
| 80.4 | B | 0 | 0.0039 | 0.0273 | 0.0267 | 0.75 | 1.8 | F 83% |
| 94.8 | B | 0 | 0.0021 | 0.0150 | 0.0148 | 0.75 | 0.7 | F 75% |
| 103.6 | B | 0 | 0.0021 | 0.0145 | 0.0142 | 0.75 | 0.6 | F 75%, Na 21% |
| 114.1 | B | 0 | 0.0007 | 0.0048 | 0.0050 | 0.75 | 0.2 | F 73%, Na 22% |
| 121.7 | A | 0.0001 | 0.0032 | 0.0292 | 0.0294 | 0.50 | 0.9 | F 97% |
| 122.9 | B | 0 | 0.0009 | 0.0063 | 0.0070 | 0.75 | 0.2 | F 74%, Na 26% |
| 136.2 | A | 0.0001 | 0.0035 | 0.0305 | 0.0275 | 0.53 | 0.7 | F 96% |
| 149.6 | A | 0.0006 | 0.0053 | 0.0631 | 0.0619 | 0.34 | 1.3 | F 65%, Ti 16% |
| 167.9 | B | 0 | 0.0107 | 0.0747 | 0.0805 | 0.75 | 1.4 | F 84% |
| 181.4 | A | 0 | 0.0174 | 0.122 | 0.125 | 0.75 | 2.0 | F 58%, Na 38% |
| 193.5 | A | 0 | 0.0958 | 0.671 | 0.717 | 0.75 | 10.1 | F 78%, Na 19% |
| 210.3 | A | 0.0006 | 0.0918 | 0.668 | 0.477 | 0.70 | 5.9 | F 60%, Na 39% |
| 211.7 | B | 0 | 0.0131 | 0.0920 | 0.189 | 0.75 | 2.3 | Na 61%, F 33% |
| 217.1 | B | 0 | 0.0406 | 0.285 | 0.297 | 0.75 | 3.5 | Na 49%, F 39% |
| 230.1 | B | 0 | 0.0062 | 0.0435 | 0.0680 | 0.75 | 0.7 | F 55%, Na 36% |
| 239.7 | B | 0 | 0.0278 | 0.195 | 0.202 | 0.75 | 2.0 | F 35%, Na 34%, Ti 16% |
| 241.5 | B | 0 | 0.0262 | 0.183 | 0.169 | 0.75 | 1.7 | Na 48%, F 37% |
| 252.4 | A | 0.0015 | 0.0316 | 0.289 | 0.240 | 0.49 | 2.2 | Na 56%, F 35% |
| 268.2 | B | 0 | 0.168 | 1.17 | 1.05 | 0.75 | 8.8 | F 72% |
| 275.2 | B | 0 | 0.0064 | 0.0445 | 0.211 | 0.75 | 1.7 | Li 70%, F 21% |
| 276.7 | A | 0.0011 | 0.0166 | 0.166 | 0.162 | 0.43 | 1.3 | F 95% |
| 286.7 | A | 0 | 0.236 | 1.65 | 1.62 | 0.75 | 12.2 | F 93% |
| 287.9 | B | 0 | 0.0084 | 0.0590 | 0.206 | 0.75 | 1.5 | F 81% |
| 291.1 | A | 0.0017 | 0.101 | 0.784 | 0.571 | 0.63 | 4.2 | F 74%, Li 17% |
| 300.3 | B | 0 | 0.0409 | 0.286 | 0.469 | 0.75 | 3.3 | Li 59%, F 30% |
| 316.6 | A | 0.0003 | 0.295 | 2.08 | 1.37 | 0.74 | 8.9 | F 81% |
| 317.3 | A | 0.0005 | 0.112 | 0.802 | 1.28 | 0.72 | 8.3 | Li 64%, F 33% |
| 322.5 | B | 0 | 0.177 | 1.24 | 1.36 | 0.75 | 8.6 | F 51%, Li 41% |
| 339.0 | A | 0.0007 | 0.498 | 3.51 | 1.84 | 0.74 | 10.8 | F 79% |
| 349.5 | B | 0 | 0.0075 | 0.0525 | 0.619 | 0.75 | 3.5 | Li 77%, F 18% |
| 386.6 | A | 0.0054 | 0.133 | 1.17 | 0.824 | 0.51 | 4.0 | F 57%, Li 39% |
| 393.9 | B | 0 | 0.130 | 0.909 | 0.486 | 0.75 | 2.3 | Li 54%, F 37% |
| 400.3 | B | 0 | 0.0620 | 0.434 | 0.579 | 0.75 | 2.7 | F 96% |
| 413.6 | A | 0.0010 | 0.0521 | 0.411 | 0.309 | 0.61 | 1.4 | F 87% |
| 422.4 | A | 0.0014 | 0.0462 | 0.387 | 0.427 | 0.56 | 1.8 | F 91% |
| 464.5 | B | 0 | 0.0010 | 0.0069 | 0.0445 | 0.75 | 0.2 | F 77%, Si 18% |
| 481.0 | A | 0.0014 | 0.0802 | 0.624 | 0.712 | 0.63 | 2.5 | F 88% |
| 485.4 | B | 0 | 0.227 | 1.59 | 1.48 | 0.75 | 5.2 | F 90% |
| 486.6 | B | 0 | 0.123 | 0.858 | 0.846 | 0.75 | 3.0 | F 96% |
| 507.2 | A | 0.0049 | 0.0724 | 0.730 | 0.748 | 0.42 | 2.5 | F 91% |
| 509.1 | B | 0 | 0.100 | 0.700 | 0.492 | 0.75 | 1.6 | F 81% |
| 521.5 | A | 0.0035 | 0.214 | 1.65 | 1.47 | 0.63 | 4.7 | F 87% |
| 571.1 | B | 0 | 0.0054 | 0.0377 | 0.105 | 0.75 | 0.3 | F 56%, Ti 38% |
| 595.5 | B | 0 | 0.0113 | 0.0790 | 0.600 | 0.75 | 1.6 | F 56%, Ti 40% |
| 609.2 | A | 0.244 | 0.0385 | 11.2 | 8.75 | 0.01 | 22.9 | F 71%, Ti 25% |
| 623.5 | A | 0.936 | 0.0190 | 42.2 | 39.4 | 0.00 | 100.0 | F 85% |
| 662.6 | A | 0.240 | 0.0117 | 10.9 | 10.8 | 0.00 | 25.4 | F 98%; stretches Si–F |
| 720.4 | B | 0 | 0.0006 | 0.0041 | 0.0300 | 0.75 | 0.1 | Si 59%, F 39%; stretches Si–F |
| 742.1 | B | 0 | 0.0175 | 0.123 | 0.0618 | 0.75 | 0.1 | Si 59%, F 39%; stretches Si–F |
| 775.5 | A | 0.0068 | 0.0181 | 0.432 | 0.199 | 0.14 | 0.4 | Si 55%, F 38%; stretches Si–F |

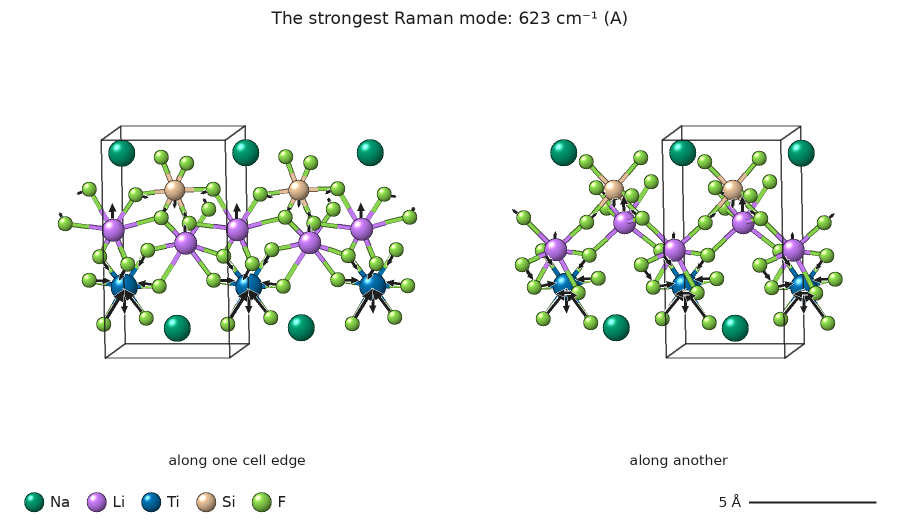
The strongest Raman mode of ordering F1-2 (P2), at 623 cm⁻¹ (A). Its kinetic energy and motion: F 85%. The arrows give the atoms' displacements, much enlarged and seen along two edges of the cell. Those under 15% of the largest are left out.

With each line a Lorentzian of 6 cm⁻¹, an assumed width, the spectrum's peaks are as follows, in % of the tallest.

| cm⁻¹ | Height |
| --- | --- |
| 80 | 1.8 |
| 95 | 0.9 |
| 104 | 0.8 |
| 122 | 1.3 |
| 136 | 0.9 |
| 150 | 1.6 |
| 168 | 1.8 |
| 182 | 2.8 |
| 194 | 10.5 |
| 211 | 8.9 |
| 216 | 5.5 |
| 230 | 1.7 |
| 240 | 4.0 |
| 252 | 3.1 |
| 268 | 9.8 |
| 276 | 5.4 |
| 287 | 15.8 |
| 300 | 5.3 |
| 317 | 19.3 |
| 339 | 11.7 |
| 349 | 4.7 |
| 387 | 4.6 |
| 394 | 3.5 |
| 400 | 3.5 |
| 414 | 1.9 |
| 422 | 2.2 |
| 466 | 0.6 |
| 486 | 8.8 |
| 508 | 4.2 |
| 522 | 5.1 |
| 572 | 0.9 |
| 596 | 3.9 |
| 609 | 27.0 |
| 624 | 100.0 |
| 662 | 25.8 |
| 720 | 0.3 |
| 742 | 0.2 |
| 776 | 0.4 |

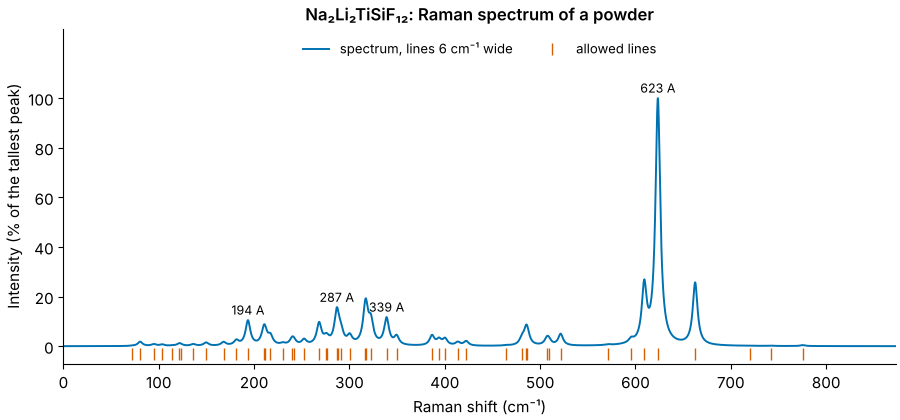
The Stokes Raman spectrum of a powder of ordering F1-2 (P2), for a laser at 532 nm and 300 K, with resonance left out, with an assumed width of 6 cm⁻¹. The ticks mark every real line that symmetry allows.

### Error bars

The program's bound of 0.0653 Å² is 2% of the largest slope, 2.89 Å². An area goes as a slope's square, so the strongest lines' areas are within about 5%, and weak lines' less well.

The error bars are numerical, and rounded up. They leave out the functional's own error, which is usually the larger, and all effects of temperature.


```
Our DFT code, r²SCAN, the Raman tensors by third-order perturbation theory: 18 atoms (P2 at rest), 4×3×2 k-points, 500 eV, 5.9 min on 16 CPU threads (Intel(R) Xeon(R) Processor @ 2.30GHz)
```

### Limits

The polarisability is the static one. Widths are assumed, and overtones and longitudinal lines are left out.

## Thermal expansion and heat capacity of polymorph F1

The phonons here are calculated in the learned interatomic potential that was used for the structure search.

A harmonic crystal doesn't expand. A real one does because its frequencies change with strain, so that straining it can lower the phonons' free energy at the cost of some elastic energy. Two routes are taken. The first expands to first order about the static structure, which gives every direction. The second finds the least of the free energy over several volumes, which also gives the bulk modulus against temperature, but it keeps the static shape of the cell at each volume. Neither includes the change of frequency that the phonons' own amplitudes bring.

Polymorph F1 is an ensemble of orderings. The values are for ordering F1-2 (P2, 18 atoms) and ordering F1-1 (P2_12_12, 36 atoms), which stand for 53% and 47% of its weight at 300 K, each for itself and for any uncalculated orderings that are assigned to it. Its values are their averages with those weights, scaled to add up to one, at every temperature, and a spread is their weighted standard deviation. Each is a periodic ordering, so disorder within a crystal isn't included.

### Ordering F1-2

The ordering (P2, 18 atoms) was taken from DFT and relaxed again in the learned potential, since phonons need a structure at rest in the forces that are used. Its volume went from 11.314 to 11.460 Å³ per atom, a change of 1.3%, and the furthest that an atom moved within the cell was 0.038 Å. The conventional cell is then a = 4.803, b = 8.660 and c = 4.961 Å, with α = 90.0°, β = 91.3° and γ = 90.0°.

The force constants come from moving each of the 18 atoms of the primitive cell by ±0.02 Å along three axes, in a supercell of 504 atoms whose shortest repeat is 19.3 Å. On a mesh of 12×12×6 wave vectors, which avoids Γ, the frequencies reach 25.19 THz and average 9.98 THz. As interpolated, the lowest is imaginary, at 0.25i THz, and the 0.01% of the modes that are imaginary or under 0.1 THz are left out of every sum.

The softest interpolated modes were calculated again in supercells that hold their wave vectors, which are given in the conventional cell's reciprocal axes.

| q | Atoms in the supercell | Lowest mode as interpolated (THz) | Calculated directly (THz) |
| --- | --- | --- | --- |
| (1/13, 1/13, −1/13) | 234 | 0.39i | 0.59 |
| (0, −1/2, 0) | 36 | 0.19i | 1.07 |

The mesh's modes are spread as follows, per atom of the crystal. Each mode is divided among the elements by their shares of its kinetic energy.

| Frequency (THz) | All | Li | F | Na | Si | Ti |
| --- | --- | --- | --- | --- | --- | --- |
| 0.00 to 0.84 | 0.0059 | 0.0002 | 0.0037 | 0.0007 | 0.0004 | 0.0009 |
| 0.84 to 1.68 | 0.0336 | 0.0012 | 0.0216 | 0.0035 | 0.0023 | 0.0049 |
| 1.68 to 2.52 | 0.1352 | 0.0029 | 0.0941 | 0.0124 | 0.0083 | 0.0175 |
| 2.52 to 3.36 | 0.2391 | 0.0034 | 0.1885 | 0.0216 | 0.0099 | 0.0157 |
| 3.36 to 4.20 | 0.2113 | 0.0028 | 0.1651 | 0.0235 | 0.0081 | 0.0118 |
| 4.20 to 5.04 | 0.0858 | 0.0011 | 0.0634 | 0.0161 | 0.0023 | 0.0028 |
| 5.04 to 5.88 | 0.1626 | 0.0037 | 0.0890 | 0.0668 | 0.0012 | 0.0019 |
| 5.88 to 6.72 | 0.1928 | 0.0070 | 0.0818 | 0.0997 | 0.0015 | 0.0026 |
| 6.72 to 7.56 | 0.1623 | 0.0391 | 0.0584 | 0.0581 | 0.0005 | 0.0062 |
| 7.56 to 8.40 | 0.1619 | 0.0513 | 0.0946 | 0.0076 | 0.0006 | 0.0079 |
| 8.40 to 9.24 | 0.2659 | 0.0553 | 0.1935 | 0.0095 | 0.0009 | 0.0067 |
| 9.24 to 10.08 | 0.1406 | 0.0448 | 0.0848 | 0.0047 | 0.0008 | 0.0054 |
| 10.08 to 10.92 | 0.0811 | 0.0349 | 0.0378 | 0.0034 | 0.0009 | 0.0042 |
| 10.92 to 11.76 | 0.0682 | 0.0274 | 0.0357 | 0.0012 | 0.0007 | 0.0031 |
| 11.76 to 12.60 | 0.1875 | 0.0316 | 0.1505 | 0.0015 | 0.0018 | 0.0021 |
| 12.60 to 13.44 | 0.0328 | 0.0033 | 0.0289 | 0.0002 | 0.0003 | 0.0001 |
| 13.44 to 14.28 | 0.0161 | 0.0003 | 0.0129 | 0.0001 | 0.0028 | 0.0001 |
| 14.28 to 15.12 | 0.1690 | 0.0044 | 0.1488 | 0.0007 | 0.0136 | 0.0015 |
| 15.12 to 15.96 | 0.1753 | 0.0071 | 0.1596 | 0.0006 | 0.0068 | 0.0011 |
| 15.96 to 16.80 | 0.0285 | 0.0017 | 0.0254 | 0.0001 | 0.0011 | 0.0003 |
| 16.80 to 17.64 | 0.0165 | 0.0006 | 0.0096 | 0.0000 | 0.0000 | 0.0063 |
| 17.64 to 18.48 | 0.0625 | 0.0019 | 0.0364 | 0.0003 | 0.0003 | 0.0236 |
| 18.48 to 19.32 | 0.0671 | 0.0014 | 0.0501 | 0.0003 | 0.0008 | 0.0146 |
| 19.32 to 20.16 | 0.0586 | 0.0020 | 0.0407 | 0.0002 | 0.0014 | 0.0144 |
| 20.16 to 21.00 | 0.0720 | 0.0011 | 0.0619 | 0.0002 | 0.0014 | 0.0074 |
| 21.00 to 21.84 | 0.0010 | 0.0000 | 0.0005 | 0.0000 | 0.0000 | 0.0004 |
| 21.84 to 22.67 | 0.0370 | 0.0005 | 0.0145 | 0.0000 | 0.0218 | 0.0002 |
| 22.67 to 23.51 | 0.0622 | 0.0011 | 0.0235 | 0.0001 | 0.0364 | 0.0011 |
| 23.51 to 24.35 | 0.0397 | 0.0007 | 0.0146 | 0.0001 | 0.0232 | 0.0011 |
| 24.35 to 25.19 | 0.0276 | 0.0006 | 0.0099 | 0.0001 | 0.0165 | 0.0005 |

#### Heat capacity and entropy

With x = hν/kT, a mode adds k·x²eˣ/(eˣ − 1)² to the heat capacity, k[x/(eˣ − 1) − ln(1 − e⁻ˣ)] to the entropy, and hν/2 + kT ln(1 − e⁻ˣ) to the free energy. These are averaged over the mesh, and given per atom. The mean square frequency is 135.61 THz², which corresponds to a Debye temperature of (h/k)·√(5⟨ν²⟩/3) = 722 K.

| T (K) | Free energy (meV) | Energy (meV) | Entropy (k) | Cv (k) | Cv (J/(g K)) |
| --- | --- | --- | --- | --- | --- |
| 0 | 61.92 | 61.92 | 0.0000 | 0.0000 | 0.0000 |
| 30 | 61.88 | 62.04 | 0.0597 | 0.1587 | 0.0653 |
| 40 | 61.80 | 62.23 | 0.1224 | 0.2853 | 0.1174 |
| 50 | 61.67 | 62.53 | 0.2003 | 0.4180 | 0.1720 |
| 75 | 60.99 | 63.79 | 0.4328 | 0.7492 | 0.3082 |
| 100 | 59.78 | 65.74 | 0.6912 | 1.0564 | 0.4346 |
| 125 | 58.01 | 68.31 | 0.9567 | 1.3268 | 0.5458 |
| 150 | 55.66 | 71.43 | 1.2197 | 1.5592 | 0.6414 |
| 200 | 49.31 | 78.98 | 1.7211 | 1.9237 | 0.7914 |
| 250 | 40.89 | 87.85 | 2.1798 | 2.1826 | 0.8979 |
| 300 | 30.59 | 97.68 | 2.5950 | 2.3668 | 0.9737 |
| 350 | 18.59 | 108.18 | 2.9703 | 2.4994 | 1.0282 |
| 400 | 5.05 | 119.17 | 3.3107 | 2.5966 | 1.0682 |
| 450 | −9.90 | 130.52 | 3.6210 | 2.6693 | 1.0981 |
| 500 | −26.12 | 142.14 | 3.9052 | 2.7247 | 1.1209 |
| 600 | −62.00 | 165.98 | 4.4093 | 2.8015 | 1.1525 |
| 700 | −101.92 | 190.35 | 4.8451 | 2.8507 | 1.1728 |
| 800 | −145.35 | 215.06 | 5.2281 | 2.8839 | 1.1864 |
| 900 | −191.90 | 240.02 | 5.5692 | 2.9072 | 1.1960 |
| 1000 | −241.24 | 265.15 | 5.8764 | 2.9242 | 1.2030 |

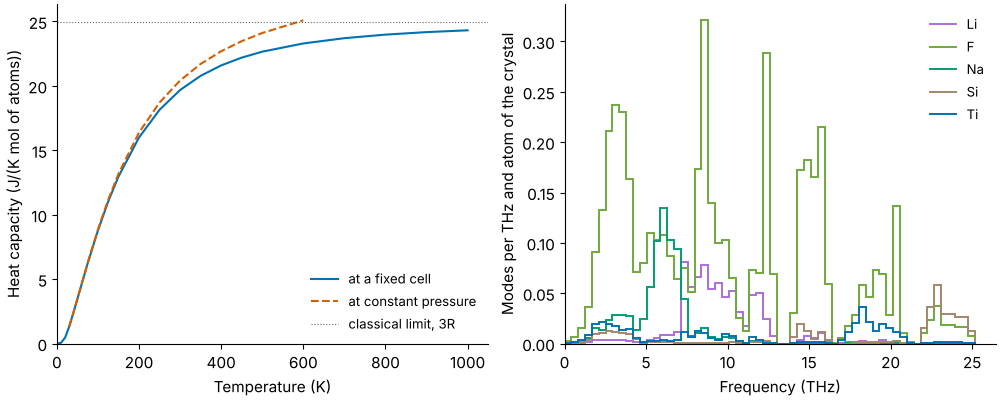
The lattice's heat capacity in ordering F1-2 (left), and the density of the phonons from which it comes, divided among the elements by their shares of each mode's kinetic energy (right). The curve at constant pressure ends before the strain from warming passes 1.7% in the mean or 3% in one direction.

#### Stiffness

The cell was strained by ±0.6% in each of the six Voigt directions, with shears as engineering strains, and its atoms were relaxed each time. x, y and z are the Cartesian axes in which the conventional cell's unit vectors are a = (1.000, 0.000, 0.000), b = (0.000, 1.000, 0.000), c = (−0.024, 0.000, 1.000). Stresses are in GPa, and positive in tension.

| Strain | xx | yy | zz | yz | xz | xy | Energy (meV/atom) | Largest shift (Å) |
| --- | --- | --- | --- | --- | --- | --- | --- | --- |
| +xx | 0.339 | 0.169 | 0.174 | 0.000 | 0.000 | 0.000 | 0.073 | 0.006 |
| −xx | −0.351 | −0.176 | −0.182 | 0.000 | 0.000 | 0.000 | 0.075 | 0.007 |
| +yy | 0.168 | 0.482 | 0.177 | 0.000 | −0.003 | 0.000 | 0.104 | 0.009 |
| −yy | −0.181 | −0.504 | −0.186 | 0.000 | 0.001 | 0.000 | 0.106 | 0.009 |
| +zz | 0.173 | 0.176 | 0.467 | 0.000 | −0.005 | 0.000 | 0.101 | 0.006 |
| −zz | −0.184 | −0.182 | −0.488 | 0.000 | 0.006 | 0.000 | 0.104 | 0.007 |
| +yz | −0.001 | −0.001 | −0.002 | 0.134 | −0.001 | −0.005 | 0.028 | 0.008 |
| −yz | −0.001 | −0.001 | −0.002 | −0.134 | −0.001 | 0.005 | 0.028 | 0.008 |
| +xz | −0.001 | −0.005 | −0.007 | 0.000 | 0.173 | 0.000 | 0.037 | 0.005 |
| −xz | −0.004 | 0.004 | 0.002 | 0.000 | −0.172 | 0.000 | 0.037 | 0.005 |
| +xy | −0.001 | −0.002 | −0.002 | −0.005 | −0.001 | 0.098 | 0.020 | 0.009 |
| −xy | −0.001 | −0.002 | −0.002 | 0.006 | 0.000 | −0.098 | 0.020 | 0.009 |

Each column of the stiffness is the difference between two such stresses over 0.012. So C₁₁ = (0.339 − (−0.351))/0.012 = 57.5 GPa. Making the matrix symmetric and giving it the relaxed structure's symmetry changes no entry by more than 0.3 GPa.

| C (GPa) | xx | yy | zz | yz | xz | xy |
| --- | --- | --- | --- | --- | --- | --- |
| xx | 57.5 | 28.9 | 29.7 | 0.0 | 0.1 | 0.0 |
| yy | 28.9 | 82.1 | 30.0 | 0.0 | −0.5 | 0.0 |
| zz | 29.7 | 30.0 | 79.6 | 0.0 | −0.8 | 0.0 |
| yz | 0.0 | 0.0 | 0.0 | 22.3 | 0.0 | −0.9 |
| xz | 0.1 | −0.5 | −0.8 | 0.0 | 28.8 | 0.0 |
| xy | 0.0 | 0.0 | 0.0 | −0.9 | 0.0 | 16.4 |

Its least eigenvalue is 16.2 GPa, so it resists every strain. Its inverse is the compliance S, and one over the sum of S's upper left nine entries is the static bulk modulus under even pressure, 42.9 GPa.

#### Grüneisen parameters

The force constants were calculated again in each of the twelve strained cells. A mode with eigenvector e and angular frequency ω then has γᵢ = −⟨e|∂D/∂εᵢ|e⟩/(2ω²) = −∂ln ω/∂εᵢ, where D is the dynamical matrix, and its volume parameter is the mean of γ along x, y and z. The optical modes at Γ are these. Each tensor is given the relaxed structure's symmetry, since a supercell can have less. Modes within 0.005 THz share their mean. No separate long-range electric term is added to the phonons, so the splitting of longitudinal from transverse optical modes is missing at Γ and rough near it.

| Mode | THz | Mostly | γ xx | γ yy | γ zz | γ volume |
| --- | --- | --- | --- | --- | --- | --- |
| 4 | 2.12 | F 67% | 1.77 | 1.24 | 1.22 | 1.41 |
| 5 | 2.36 | F 89% | 1.64 | 1.60 | 0.87 | 1.37 |
| 6 | 2.71 | F 74% | 1.83 | 1.44 | 1.50 | 1.59 |
| 7 | 2.93 | F 76% | 1.78 | 4.28 | 2.62 | 2.90 |
| 8 | 3.20 | F 75% | 2.10 | 3.88 | 2.63 | 2.87 |
| 9 | 3.44 | F 97% | 2.81 | 2.18 | 1.54 | 2.18 |
| 10 | 3.74 | F 74% | −0.52 | 1.35 | 1.25 | 0.69 |
| 11 | 3.96 | F 97% | 1.95 | 1.47 | 1.91 | 1.78 |
| 12 | 4.44 | F 64% | 1.40 | 2.25 | 1.49 | 1.71 |
| 13 | 5.04 | F 78% | 1.48 | 1.18 | 0.87 | 1.18 |
| 14 | 5.28 | Na 55% | 1.91 | 4.01 | 1.56 | 2.49 |
| 15 | 5.74 | F 68% | 1.78 | 2.07 | 1.84 | 1.90 |
| 16 | 6.06 | Na 69% | 2.69 | 3.00 | 2.19 | 2.63 |
| 17 | 6.26 | F 73% | 1.49 | 1.26 | 1.17 | 1.30 |
| 18 | 6.37 | Na 48% | 1.51 | 2.78 | 1.42 | 1.90 |
| 19 | 6.60 | Na 66% | 2.62 | 1.10 | 4.73 | 2.82 |
| 20 | 6.87 | Na 52% | 2.81 | 1.40 | 3.97 | 2.72 |
| 21 | 7.27 | F 42% | 0.44 | 0.81 | 1.72 | 0.99 |
| 22 | 7.30 | Na 52% | 2.19 | 3.00 | 1.56 | 2.25 |
| 23 | 7.79 | Li 75% | 1.79 | 2.40 | 4.39 | 2.86 |
| 24 | 8.26 | F 78% | 0.38 | 0.08 | 0.63 | 0.36 |
| 25 | 8.35 | F 78% | 0.76 | 0.84 | 0.76 | 0.79 |
| 26 | 8.50 | F 61% | 1.61 | 1.80 | 1.38 | 1.60 |
| 27 | 8.50 | F 65% | 1.61 | 1.80 | 1.38 | 1.60 |
| 28 | 8.70 | F 53% | 1.01 | 1.63 | 2.87 | 1.84 |
| 29 | 8.78 | F 95% | 0.49 | 0.50 | 0.54 | 0.51 |
| 30 | 9.16 | F 58% | 1.90 | 1.93 | 0.91 | 1.58 |
| 31 | 9.42 | F 50% | 0.83 | 0.79 | 4.17 | 1.93 |
| 32 | 9.58 | F 79% | 0.89 | 0.56 | 0.77 | 0.74 |
| 33 | 10.12 | F 83% | 0.89 | 1.19 | 0.95 | 1.01 |
| 34 | 10.22 | Li 75% | 1.88 | 2.41 | 1.38 | 1.89 |
| 35 | 11.50 | F 55% | 1.33 | 1.22 | 0.85 | 1.13 |
| 36 | 11.64 | F 46% | 1.45 | 2.01 | 1.00 | 1.48 |
| 37 | 12.17 | F 97% | 0.32 | 0.29 | 0.31 | 0.31 |
| 38 | 12.55 | F 88% | 0.49 | 0.53 | 0.42 | 0.48 |
| 39 | 12.77 | F 98% | 0.42 | 0.50 | 0.71 | 0.54 |
| 40 | 14.17 | F 78% | 0.01 | 0.44 | 0.44 | 0.29 |
| 41 | 14.67 | F 87% | 0.39 | 0.19 | 0.43 | 0.34 |
| 42 | 14.78 | F 93% | 0.40 | 0.77 | 0.31 | 0.49 |
| 43 | 14.86 | F 92% | 0.33 | 0.47 | 0.33 | 0.38 |
| 44 | 15.43 | F 91% | 0.48 | 0.32 | 0.66 | 0.49 |
| 45 | 15.49 | F 83% | 0.50 | 0.61 | 0.24 | 0.45 |
| 46 | 15.87 | F 89% | 0.54 | 0.56 | 0.53 | 0.54 |
| 47 | 17.42 | F 55% | 0.11 | 0.80 | 0.24 | 0.38 |
| 48 | 18.17 | F 55% | 0.23 | 0.25 | 0.67 | 0.38 |
| 49 | 18.61 | F 68% | 0.49 | 0.45 | 0.37 | 0.43 |
| 50 | 19.24 | F 88% | 0.27 | 0.40 | 0.30 | 0.32 |
| 51 | 20.33 | F 98% | 0.31 | 0.33 | 0.35 | 0.33 |
| 52 | 22.21 | Si 59% | 0.08 | 0.50 | 0.23 | 0.27 |
| 53 | 22.83 | Si 59% | 0.22 | 0.16 | 0.64 | 0.34 |
| 54 | 23.87 | Si 56% | 0.34 | 0.26 | 0.23 | 0.28 |

Over the whole mesh, with the branches numbered by frequency at each wave vector:

| Branch | Range (THz) | Mean γ | Its standard deviation | Heat capacity at 300 K (k) | Mostly |
| --- | --- | --- | --- | --- | --- |
| 1 | 0.25i to 2.25 | 2.51 | 7.05 | 0.990 | F 64% |
| 2 | 0.42 to 2.54 | 1.23 | 0.56 | 0.992 | F 67% |
| 3 | 0.75 to 2.79 | 1.43 | 0.41 | 0.988 | F 74% |
| 4 | 1.80 to 2.88 | 1.47 | 0.34 | 0.986 | F 77% |
| 5 | 2.08 to 3.24 | 1.46 | 0.29 | 0.984 | F 79% |
| 6 | 2.43 to 3.36 | 1.52 | 0.32 | 0.981 | F 79% |
| 7 | 2.91 to 3.50 | 1.76 | 0.29 | 0.979 | F 80% |
| 8 | 3.16 to 3.68 | 1.90 | 0.33 | 0.976 | F 80% |
| 9 | 3.29 to 3.87 | 1.96 | 0.36 | 0.974 | F 80% |
| 10 | 3.54 to 4.12 | 2.14 | 0.42 | 0.970 | F 79% |
| 11 | 3.64 to 4.57 | 1.98 | 0.27 | 0.967 | F 74% |
| 12 | 3.90 to 4.75 | 2.13 | 0.24 | 0.962 | F 74% |
| 13 | 4.66 to 5.22 | 1.30 | 0.38 | 0.949 | F 70% |
| 14 | 4.85 to 5.57 | 1.53 | 0.25 | 0.944 | F 66% |
| 15 | 5.26 to 5.95 | 1.84 | 0.38 | 0.936 | F 57% |
| 16 | 5.50 to 6.08 | 2.31 | 0.33 | 0.930 | Na 57% |
| 17 | 5.61 to 6.38 | 2.36 | 0.39 | 0.925 | Na 53% |
| 18 | 5.96 to 6.58 | 2.41 | 0.39 | 0.920 | Na 54% |
| 19 | 6.15 to 6.79 | 2.29 | 0.31 | 0.914 | Na 49% |
| 20 | 6.56 to 7.05 | 2.39 | 0.19 | 0.907 | Na 54% |
| 21 | 6.91 to 7.44 | 2.12 | 0.31 | 0.898 | Na 50% |
| 22 | 7.20 to 7.66 | 2.03 | 0.33 | 0.892 | Li 49% |
| 23 | 7.39 to 8.16 | 1.80 | 0.54 | 0.881 | Li 48% |
| 24 | 7.85 to 8.34 | 1.25 | 0.39 | 0.871 | F 58% |
| 25 | 8.08 to 8.47 | 1.12 | 0.29 | 0.865 | F 74% |
| 26 | 8.34 to 8.60 | 1.20 | 0.26 | 0.860 | F 74% |
| 27 | 8.47 to 8.69 | 1.14 | 0.28 | 0.857 | F 72% |
| 28 | 8.60 to 8.88 | 1.06 | 0.24 | 0.852 | F 77% |
| 29 | 8.70 to 9.13 | 1.00 | 0.20 | 0.848 | F 79% |
| 30 | 8.90 to 9.45 | 1.37 | 0.33 | 0.839 | F 57% |
| 31 | 9.18 to 9.71 | 1.63 | 0.28 | 0.829 | F 60% |
| 32 | 9.58 to 9.98 | 1.32 | 0.26 | 0.818 | F 62% |
| 33 | 9.85 to 10.47 | 1.27 | 0.18 | 0.807 | F 57% |
| 34 | 10.25 to 11.13 | 1.46 | 0.23 | 0.790 | Li 53% |
| 35 | 11.30 to 11.74 | 1.14 | 0.10 | 0.759 | F 56% |
| 36 | 11.67 to 12.09 | 1.18 | 0.23 | 0.747 | F 55% |
| 37 | 12.18 to 12.45 | 0.48 | 0.11 | 0.731 | F 94% |
| 38 | 12.28 to 12.67 | 0.58 | 0.09 | 0.727 | F 91% |
| 39 | 12.47 to 12.79 | 0.68 | 0.19 | 0.719 | F 85% |
| 40 | 14.12 to 14.70 | 0.34 | 0.05 | 0.655 | F 84% |
| 41 | 14.36 to 14.85 | 0.39 | 0.03 | 0.646 | F 88% |
| 42 | 14.72 to 15.00 | 0.37 | 0.03 | 0.638 | F 88% |
| 43 | 14.87 to 15.31 | 0.46 | 0.03 | 0.627 | F 95% |
| 44 | 15.18 to 15.88 | 0.48 | 0.02 | 0.613 | F 91% |
| 45 | 15.51 to 16.17 | 0.48 | 0.01 | 0.605 | F 89% |
| 46 | 15.68 to 16.40 | 0.50 | 0.02 | 0.597 | F 89% |
| 47 | 16.99 to 18.46 | 0.39 | 0.01 | 0.529 | F 58% |
| 48 | 17.95 to 19.08 | 0.41 | 0.02 | 0.504 | F 64% |
| 49 | 18.67 to 19.54 | 0.34 | 0.02 | 0.479 | F 81% |
| 50 | 19.29 to 20.35 | 0.35 | 0.01 | 0.457 | F 71% |
| 51 | 20.26 to 21.15 | 0.34 | 0.01 | 0.440 | F 86% |
| 52 | 21.92 to 23.20 | 0.28 | 0.02 | 0.374 | Si 59% |
| 53 | 22.57 to 24.37 | 0.28 | 0.03 | 0.352 | Si 58% |
| 54 | 23.40 to 25.19 | 0.31 | 0.02 | 0.323 | Si 60% |

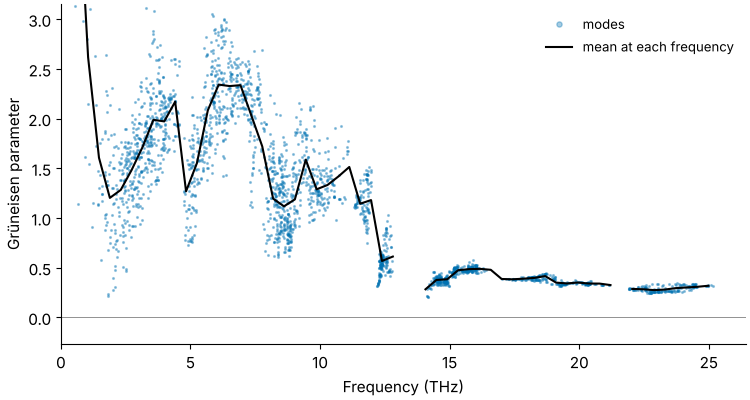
The volume Grüneisen parameters of 2,500 modes of ordering F1-2 picked at random from the mesh, of which 8 lie outside the plot. A positive one softens as the crystal swells. Modes with a negative one hold 0.0% of the heat capacity at 300 K.

#### Expansion to first order

Warming at a fixed cell builds up a thermal pressure, positive in compression, whose slope with temperature is Σ c·γᵢ/V over the modes, where c is a mode's heat capacity. Letting the cell yield turns that into α = S·Σ c·γ/V. At 300 K, Cv = 2.3668 k per atom and V = 11.460 Å³ per atom, so Cv/V = 2.8513 MPa/K.

| Direction | γ, weighted by heat capacity | Thermal pressure's slope (MPa/K) | α (10⁻⁶/K) |
| --- | --- | --- | --- |
| xx | 1.269 | 3.617 | 34.00 |
| yy | 1.461 | 4.165 | 28.50 |
| zz | 1.439 | 4.103 | 28.17 |
| yz | 0.000 | 0.000 | 0.00 |
| xz | 0.064 | 0.181 | 7.48 |
| xy | 0.000 | 0.000 | 0.00 |

The first three add up to a volume coefficient of 90.7×10⁻⁶/K, and the shears are engineering strains. The tensor's principal values are 26.3, 28.5, 35.8×10⁻⁶/K. Zero-point motion alone swells the static cell by 1.77% in volume. The heat capacity at constant pressure adds T·V·α·C·α, which is 0.0893 k per atom at 300 K.

| T (K) | γ = αBV/Cv | α along a (10⁻⁶/K) | along b | along c | α volume | Volume over the static one (%) | Cp (J/(K mol of atoms)) |
| --- | --- | --- | --- | --- | --- | --- | --- |
| 30 | 1.946 | 4.22 | 2.52 | 1.88 | 8.68 | 1.778 | 1.321 |
| 40 | 1.823 | 6.70 | 4.48 | 3.35 | 14.62 | 1.790 | 2.375 |
| 50 | 1.791 | 9.20 | 6.60 | 5.15 | 21.04 | 1.807 | 3.482 |
| 75 | 1.752 | 15.04 | 11.66 | 10.08 | 36.88 | 1.880 | 6.259 |
| 100 | 1.696 | 19.87 | 15.83 | 14.53 | 50.34 | 1.990 | 8.859 |
| 125 | 1.632 | 23.61 | 19.07 | 18.05 | 60.85 | 2.129 | 11.171 |
| 150 | 1.572 | 26.45 | 21.56 | 20.74 | 68.87 | 2.292 | 13.178 |
| 200 | 1.475 | 30.26 | 24.98 | 24.36 | 79.75 | 2.666 | 16.377 |
| 250 | 1.409 | 32.55 | 27.12 | 26.57 | 86.39 | 3.082 | 18.709 |
| 300 | 1.363 | 34.00 | 28.50 | 28.00 | 90.67 | 3.526 | 20.421 |
| 350 | 1.332 | 34.97 | 29.45 | 28.96 | 93.55 | 3.987 | 21.704 |
| 400 | 1.310 | 35.64 | 30.11 | 29.64 | 95.57 | 4.460 | 22.690 |
| 450 | 1.294 | 36.12 | 30.59 | 30.13 | 97.03 | 4.942 | 23.470 |
| 500 | 1.281 | 36.47 | 30.95 | 30.50 | 98.12 | 5.430 | 24.105 |
| 600 | 1.265 | 36.95 | 31.44 | 31.00 | 99.59 | 6.419 | 25.087 |

Under 30 K the mesh is too coarse for the few modes that count. By 700 K the strain from warming has passed 1.7% in the mean or 3% in one direction, and a theory of first order gives no value.

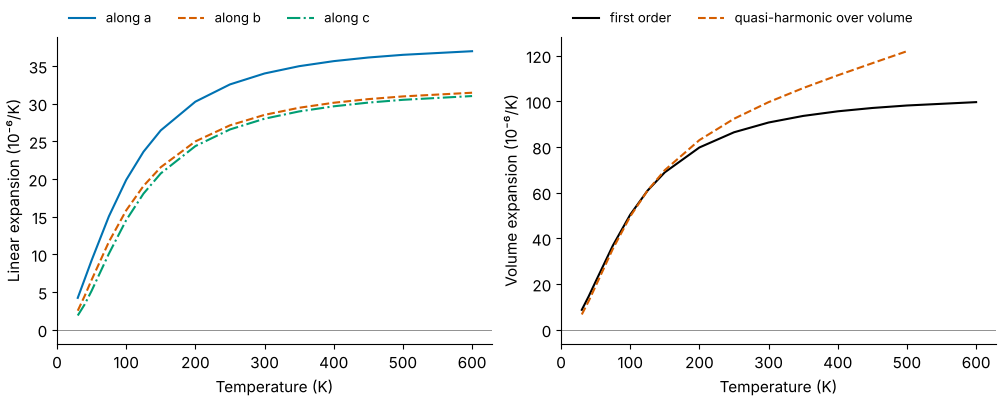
The coefficients of thermal expansion of ordering F1-2, along the conventional cell's axes to first order (left) and of its volume (right). The first-order curves end before the strain from warming passes 1.7% in the mean or 3% in one direction. The quasi-harmonic curve ends where its least free energy leaves the volumes in the fit, or at 1,000 K.

#### The quasi-harmonic approximation over volume

At each of these volumes the cell's shape and the atoms were relaxed in the static potential, and the phonons were calculated again. Energies are in meV per atom, the static one being measured from the static minimum.

| Change (%) | Volume (Å³/atom) | Static energy | Static pressure (GPa) | Lowest mode (THz) | Mean (THz) | Phonons' free energy at 0 K | 300 K | 600 K | 900 K | In the fit |
| --- | --- | --- | --- | --- | --- | --- | --- | --- | --- | --- |
| −3.5 | 11.059 | 2.03 | 1.689 | 0.21i | 10.295 | 63.87 | 34.23 | −55.46 | −182.31 | yes |
| −2.0 | 11.231 | 0.64 | 0.918 | 0.21i | 10.168 | 63.08 | 32.87 | −57.86 | −185.81 | yes |
| −1.0 | 11.346 | 0.16 | 0.442 | 0.23i | 10.073 | 62.49 | 31.71 | −59.98 | −188.93 | yes |
| 0.0 | 11.460 | 0.00 | 0.000 | 0.25i | 9.982 | 61.92 | 30.59 | −62.00 | −191.90 | yes |
| 1.0 | 11.575 | 0.15 | −0.416 | 0.25i | 9.900 | 61.41 | 29.63 | −63.74 | −194.46 | yes |
| 2.0 | 11.689 | 0.59 | −0.807 | 0.25i | 9.823 | 60.94 | 28.74 | −65.34 | −196.80 | yes |
| 3.5 | 11.861 | 1.75 | −1.348 | 0.35i | 9.705 | 60.21 | 27.26 | −68.04 | −200.76 | yes |
| 5.0 | 12.033 | 3.46 | −1.840 | 0.44i | 9.591 | 59.50 | 25.80 | −70.71 | −204.68 | yes |
| 7.0 | 12.262 | 6.52 | −2.422 | 0.58i | 9.444 | 58.59 | 23.75 | −74.50 | −210.27 | yes |
| 9.5 | 12.549 | 11.43 | −3.049 | 0.70i | 9.265 | 57.48 | 21.16 | −79.32 | −217.39 | no |

Modes that are imaginary or under 0.1 THz are left out of the sums, and take their entropy with them. So the fit uses the longest run of volumes round the static one in which a real lowest mode keeps a third of its frequency, the share that is left out changes by under 0.05%, the cell relaxed, and the results lie on smooth curves.

The static energy is fitted by a third-order Birch–Murnaghan curve, which gives the calculated pressures within 0.01 GPa, and the phonons' free energy by a parabola, which misses it at 300 K by at most 0.143 meV per atom. Their sum F is least at the equilibrium volume. There B = V·∂²F/∂V², α = (∂s/∂V)/B with s the entropy, and Cp = Cv + T·V·B·α².

| T (K) | Volume (Å³/atom) | B (GPa) | α volume (10⁻⁶/K) | The same to first order | Cp (J/(K mol of atoms)) |
| --- | --- | --- | --- | --- | --- |
| 0 | 11.6583 | 41.1 | 0.0 | 0.0 | 0.000 |
| 50 | 11.6619 | 40.9 | 19.1 | 21.0 | 3.624 |
| 75 | 11.6700 | 40.7 | 35.5 | 36.9 | 6.472 |
| 100 | 11.6824 | 40.3 | 49.6 | 50.3 | 9.101 |
| 125 | 11.6986 | 39.9 | 60.9 | 60.8 | 11.418 |
| 150 | 11.7178 | 39.4 | 69.8 | 68.9 | 13.421 |
| 200 | 11.7630 | 38.4 | 83.0 | 79.7 | 16.605 |
| 250 | 11.8147 | 37.3 | 92.3 | 86.4 | 18.928 |
| 300 | 11.8716 | 36.2 | 99.6 | 90.7 | 20.644 |
| 350 | 11.9326 | 35.1 | 105.7 | 93.6 | 21.946 |
| 400 | 11.9976 | 34.0 | 111.3 | 95.6 | 22.969 |
| 450 | 12.0662 | 32.9 | 116.6 | 97.0 | 23.804 |
| 500 | 12.1384 | 31.8 | 121.9 | 98.1 | 24.513 |

By 600 K the least free energy has left the volumes in the fit, and no value is given.

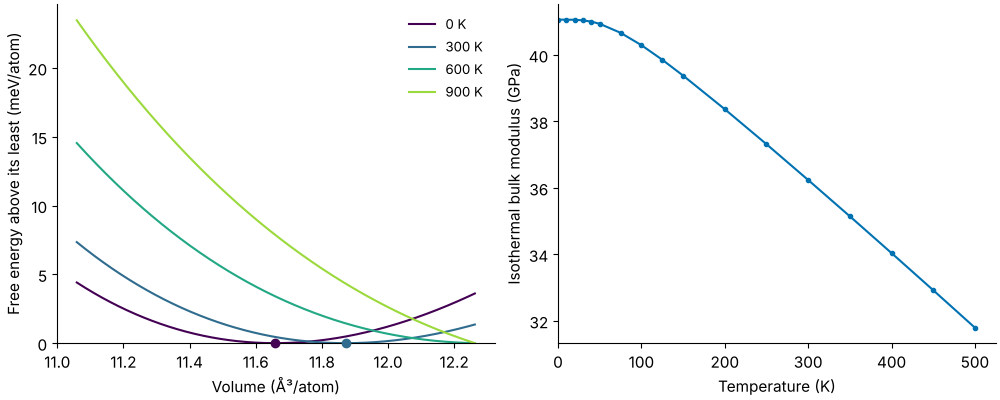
The fitted quasi-harmonic free energy of ordering F1-2 against volume, each curve measured from its own lowest value, with a dot on each minimum that lies inside the range (left). The bulk modulus is the curvature at the minimum (right).

#### Error bars

The first-order calculation was repeated with a supercell of 180 atoms, a mesh of 8×8×4 and strains of ±1.0%. Its lowest mode is 1.06i THz. At 300 K the two runs give the following.

| Run | α along a (10⁻⁶/K) | along b | along c | α volume | γ = αBV/Cv | Static B (GPa) | Cp (J/(K mol of atoms)) | Entropy (J/(K mol of atoms)) |
| --- | --- | --- | --- | --- | --- | --- | --- | --- |
| Main | 34.00 | 28.50 | 28.00 | 90.67 | 1.36 | 42.87 | 20.42 | 21.58 |
| Repeated | 37.64 | 26.86 | 23.82 | 88.40 | 1.33 | 42.98 | 20.37 | 21.57 |

The fit over volume was repeated without an outer volume.

| Fit | B (GPa) | α volume (10⁻⁶/K) |
| --- | --- | --- |
| All volumes | 36.24 | 99.59 |
| Without the smallest | 36.92 | 97.51 |
| Without the largest | 37.46 | 93.39 |

The potential was tested against r²SCAN+rVV10 in a cell of 18 atoms of ordering F1-2, at rest and with every atom moved at random by about 0.06 Å along each axis, one way and then the opposite way. The part of the forces that changes sign is harmonic, and the part that keeps its sign is anharmonic.

| Part | DFT's rms force (eV/Å) | The potential's over DFT's, by least squares | Rms miss |
| --- | --- | --- | --- |
| Harmonic | 1.4635 | 0.99 | 3% |
| Anharmonic | 0.4152 | 0.99 | 2% |

Scaling each set of constants to match DFT gives a further row. The expansion goes as the cubic constants over the square of the harmonic ones, γ as their plain ratio, B as the harmonic ones, and the entropy as −1.5R times their logarithm.

| Value | Source | Arithmetic | Change |
| --- | --- | --- | --- |
| Volume expansion, first order (10⁻⁶/K) | supercell, mesh and strain | 88.40 − 90.67 | −2.27 |
| Volume expansion, first order (10⁻⁶/K) | the two theories | 99.59 − 90.67 | 8.92 |
| Volume expansion, first order (10⁻⁶/K) | the overall force ratio to DFT | 90.67 × (0.99²/0.99 − 1) | −0.91 |
| Volume expansion, quasi-harmonic over volume (10⁻⁶/K) | the two theories | 90.67 − 99.59 | −8.92 |
| Volume expansion, quasi-harmonic over volume (10⁻⁶/K) | the fit's range | 93.39 − 99.59 | −6.20 |
| Volume expansion, quasi-harmonic over volume (10⁻⁶/K) | the overall force ratio to DFT | 99.59 × (0.99²/0.99 − 1) | −1.00 |
| Grüneisen parameter, αBV/Cv | supercell, mesh and strain | 1.33 − 1.36 | −0.03 |
| Grüneisen parameter, αBV/Cv | the two theories | 8.92 × 0.0150, which is BV/Cv in 10⁶ K | 0.13 |
| Grüneisen parameter, αBV/Cv | the overall force ratio to DFT | 1.36 × (0.99/0.99 − 1) | 0.00 |
| Cp (J/(K mol of atoms)) | supercell, mesh and strain | 20.37 − 20.42 | −0.05 |
| Cp (J/(K mol of atoms)) | the expansion's bar | 2 × 9.25/90.67 × 0.74, which is Cp − Cv | 0.15 |
| Vibrational entropy (J/(K mol of atoms)) | supercell, mesh and strain | 21.57 − 21.58 | −0.01 |
| Vibrational entropy (J/(K mol of atoms)) | the overall force ratio to DFT | 1.5R × ln 0.99 | −0.13 |
| Static bulk modulus (GPa) | supercell, mesh and strain | 42.98 − 42.87 | 0.11 |
| Static bulk modulus (GPa) | the overall force ratio to DFT | 42.87 × (1/0.99 − 1) | 0.43 |
| Bulk modulus, quasi-harmonic over volume (GPa) | the fit's range | 37.46 − 36.24 | 1.22 |
| Bulk modulus, quasi-harmonic over volume (GPa) | the overall force ratio to DFT | 36.24 × (1/0.99 − 1) | 0.37 |

A value's bar is the root of the sum of the squares of its changes, and at least one in the last place that is printed.

### Ordering F1-1

The ordering (P2_12_12, 36 atoms) was taken from DFT and relaxed again in the learned potential, since phonons need a structure at rest in the forces that are used. Its volume went from 11.318 to 11.459 Å³ per atom, a change of 1.2%, and the furthest that an atom moved within the cell was 0.027 Å. The conventional cell is then a = 4.803, b = 4.966 and c = 17.294 Å, with α = 90.0°, β = 90.0° and γ = 90.0°.

The force constants come from moving each of the 36 atoms of the primitive cell by ±0.02 Å along three axes, in a supercell of 540 atoms whose shortest repeat is 19.8 Å. On a mesh of 12×12×4 wave vectors, which avoids Γ, the frequencies reach 25.66 THz and average 9.99 THz. As interpolated, the lowest is imaginary, at 1.11i THz, and the 0.07% of the modes that are imaginary or under 0.1 THz are left out of every sum.

The softest interpolated modes were calculated again in supercells that hold their wave vectors, which are given in the conventional cell's reciprocal axes.

| q | Atoms in the supercell | Lowest mode as interpolated (THz) | Calculated directly (THz) |
| --- | --- | --- | --- |
| (1/2, 1/2, 0) | 72 | 1.34i | 2.01 |

The mesh's modes are spread as follows, per atom of the crystal. Each mode is divided among the elements by their shares of its kinetic energy.

| Frequency (THz) | All | Li | F | Na | Si | Ti |
| --- | --- | --- | --- | --- | --- | --- |
| 0.00 to 0.86 | 0.0059 | 0.0002 | 0.0037 | 0.0007 | 0.0004 | 0.0009 |
| 0.86 to 1.71 | 0.0402 | 0.0014 | 0.0260 | 0.0039 | 0.0027 | 0.0062 |
| 1.71 to 2.57 | 0.1298 | 0.0028 | 0.0903 | 0.0121 | 0.0080 | 0.0166 |
| 2.57 to 3.42 | 0.2487 | 0.0031 | 0.1965 | 0.0224 | 0.0102 | 0.0166 |
| 3.42 to 4.28 | 0.2070 | 0.0027 | 0.1616 | 0.0236 | 0.0084 | 0.0107 |
| 4.28 to 5.13 | 0.0918 | 0.0015 | 0.0660 | 0.0198 | 0.0020 | 0.0025 |
| 5.13 to 5.99 | 0.1715 | 0.0044 | 0.0901 | 0.0735 | 0.0015 | 0.0021 |
| 5.99 to 6.84 | 0.1963 | 0.0085 | 0.0783 | 0.1049 | 0.0011 | 0.0034 |
| 6.84 to 7.70 | 0.1128 | 0.0180 | 0.0497 | 0.0402 | 0.0003 | 0.0046 |
| 7.70 to 8.55 | 0.2572 | 0.0794 | 0.1564 | 0.0116 | 0.0009 | 0.0089 |
| 8.55 to 9.41 | 0.2393 | 0.0692 | 0.1543 | 0.0077 | 0.0010 | 0.0070 |
| 9.41 to 10.26 | 0.1114 | 0.0322 | 0.0698 | 0.0037 | 0.0008 | 0.0048 |
| 10.26 to 11.12 | 0.0982 | 0.0422 | 0.0456 | 0.0040 | 0.0012 | 0.0053 |
| 11.12 to 11.97 | 0.0621 | 0.0245 | 0.0330 | 0.0012 | 0.0001 | 0.0033 |
| 11.97 to 12.83 | 0.1925 | 0.0190 | 0.1698 | 0.0011 | 0.0018 | 0.0008 |
| 13.69 to 14.54 | 0.0436 | 0.0009 | 0.0362 | 0.0002 | 0.0063 | 0.0000 |
| 14.54 to 15.40 | 0.2101 | 0.0063 | 0.1896 | 0.0007 | 0.0120 | 0.0015 |
| 15.40 to 16.25 | 0.1294 | 0.0066 | 0.1156 | 0.0005 | 0.0060 | 0.0007 |
| 16.25 to 17.11 | 0.0096 | 0.0006 | 0.0074 | 0.0000 | 0.0001 | 0.0015 |
| 17.11 to 17.96 | 0.0456 | 0.0013 | 0.0263 | 0.0002 | 0.0001 | 0.0178 |
| 17.96 to 18.82 | 0.0589 | 0.0015 | 0.0354 | 0.0003 | 0.0003 | 0.0213 |
| 18.82 to 19.67 | 0.0711 | 0.0019 | 0.0580 | 0.0002 | 0.0004 | 0.0106 |
| 19.67 to 20.53 | 0.0720 | 0.0012 | 0.0620 | 0.0002 | 0.0010 | 0.0075 |
| 20.53 to 21.38 | 0.0244 | 0.0011 | 0.0135 | 0.0001 | 0.0005 | 0.0093 |
| 21.38 to 22.24 | 0.0131 | 0.0002 | 0.0055 | 0.0000 | 0.0066 | 0.0008 |
| 22.24 to 23.09 | 0.0776 | 0.0010 | 0.0300 | 0.0001 | 0.0458 | 0.0006 |
| 23.09 to 23.95 | 0.0285 | 0.0004 | 0.0106 | 0.0001 | 0.0171 | 0.0004 |
| 23.95 to 24.80 | 0.0301 | 0.0007 | 0.0108 | 0.0001 | 0.0182 | 0.0003 |
| 24.80 to 25.66 | 0.0192 | 0.0004 | 0.0068 | 0.0000 | 0.0119 | 0.0001 |

#### Heat capacity and entropy

With x = hν/kT, a mode adds k·x²eˣ/(eˣ − 1)² to the heat capacity, k[x/(eˣ − 1) − ln(1 − e⁻ˣ)] to the entropy, and hν/2 + kT ln(1 − e⁻ˣ) to the free energy. These are averaged over the mesh, and given per atom. The mean square frequency is 135.68 THz², which corresponds to a Debye temperature of (h/k)·√(5⟨ν²⟩/3) = 722 K.

| T (K) | Free energy (meV) | Energy (meV) | Entropy (k) | Cv (k) | Cv (J/(g K)) |
| --- | --- | --- | --- | --- | --- |
| 0 | 61.97 | 61.97 | 0.0000 | 0.0000 | 0.0000 |
| 30 | 61.93 | 62.08 | 0.0577 | 0.1556 | 0.0640 |
| 40 | 61.85 | 62.27 | 0.1193 | 0.2811 | 0.1156 |
| 50 | 61.72 | 62.56 | 0.1962 | 0.4132 | 0.1700 |
| 75 | 61.06 | 63.81 | 0.4266 | 0.7438 | 0.3060 |
| 100 | 59.86 | 65.75 | 0.6835 | 1.0516 | 0.4326 |
| 125 | 58.10 | 68.32 | 0.9480 | 1.3228 | 0.5442 |
| 150 | 55.78 | 71.42 | 1.2104 | 1.5559 | 0.6401 |
| 200 | 49.47 | 78.96 | 1.7109 | 1.9211 | 0.7903 |
| 250 | 41.10 | 87.83 | 2.1691 | 2.1804 | 0.8970 |
| 300 | 30.84 | 97.64 | 2.5839 | 2.3647 | 0.9728 |
| 350 | 18.89 | 108.13 | 2.9589 | 2.4974 | 1.0274 |
| 400 | 5.39 | 119.11 | 3.2991 | 2.5947 | 1.0674 |
| 450 | −9.50 | 130.45 | 3.6091 | 2.6674 | 1.0973 |
| 500 | −25.67 | 142.07 | 3.8931 | 2.7228 | 1.1201 |
| 600 | −61.44 | 165.89 | 4.3969 | 2.7997 | 1.1518 |
| 700 | −101.25 | 190.25 | 4.8324 | 2.8489 | 1.1720 |
| 800 | −144.58 | 214.95 | 5.2151 | 2.8821 | 1.1857 |
| 900 | −191.01 | 239.89 | 5.5560 | 2.9054 | 1.1953 |
| 1000 | −240.24 | 265.00 | 5.8630 | 2.9224 | 1.2023 |

#### Stiffness

The cell was strained by ±0.6% in each of the six Voigt directions, with shears as engineering strains, and its atoms were relaxed each time. x, y and z are the Cartesian axes in which the conventional cell's unit vectors are a = (1.000, 0.000, 0.000), b = (0.000, 1.000, 0.000), c = (0.000, 0.000, 1.000). Stresses are in GPa, and positive in tension.

| Strain | xx | yy | zz | yz | xz | xy | Energy (meV/atom) | Largest shift (Å) |
| --- | --- | --- | --- | --- | --- | --- | --- | --- |
| +xx | 0.337 | 0.175 | 0.171 | 0.000 | 0.000 | 0.000 | 0.076 | 0.008 |
| −xx | −0.349 | −0.181 | −0.180 | 0.000 | 0.000 | 0.000 | 0.078 | 0.008 |
| +yy | 0.173 | 0.466 | 0.181 | 0.000 | 0.000 | 0.000 | 0.104 | 0.007 |
| −yy | −0.183 | −0.487 | −0.190 | 0.000 | 0.000 | 0.000 | 0.107 | 0.007 |
| +zz | 0.169 | 0.182 | 0.483 | 0.000 | 0.000 | 0.000 | 0.108 | 0.009 |
| −zz | −0.182 | −0.188 | −0.506 | 0.000 | 0.000 | 0.000 | 0.111 | 0.009 |
| +yz | −0.001 | −0.001 | 0.000 | 0.136 | 0.000 | 0.000 | 0.033 | 0.008 |
| −yz | −0.001 | −0.001 | 0.000 | −0.136 | 0.000 | 0.000 | 0.033 | 0.008 |
| +xz | −0.001 | 0.000 | −0.002 | 0.000 | 0.102 | 0.000 | 0.025 | 0.010 |
| −xz | −0.001 | 0.000 | −0.002 | 0.000 | −0.102 | 0.000 | 0.025 | 0.010 |
| +xy | −0.002 | −0.003 | −0.001 | 0.000 | 0.000 | 0.173 | 0.041 | 0.005 |
| −xy | −0.002 | −0.003 | −0.001 | 0.000 | 0.000 | −0.173 | 0.041 | 0.005 |

Each column of the stiffness is the difference between two such stresses over 0.012. So C₁₁ = (0.337 − (−0.349))/0.012 = 57.2 GPa. Making the matrix symmetric and giving it the relaxed structure's symmetry changes no entry by more than 0.1 GPa.

| C (GPa) | xx | yy | zz | yz | xz | xy |
| --- | --- | --- | --- | --- | --- | --- |
| xx | 57.2 | 29.7 | 29.3 | 0.0 | 0.0 | 0.0 |
| yy | 29.7 | 79.4 | 30.8 | 0.0 | 0.0 | 0.0 |
| zz | 29.3 | 30.8 | 82.4 | 0.0 | 0.0 | 0.0 |
| yz | 0.0 | 0.0 | 0.0 | 22.7 | 0.0 | 0.0 |
| xz | 0.0 | 0.0 | 0.0 | 0.0 | 17.0 | 0.0 |
| xy | 0.0 | 0.0 | 0.0 | 0.0 | 0.0 | 28.8 |

Its least eigenvalue is 17.0 GPa, so it resists every strain. Its inverse is the compliance S, and one over the sum of S's upper left nine entries is the static bulk modulus under even pressure, 43.0 GPa.

#### Grüneisen parameters

The force constants were calculated again in each of the twelve strained cells. A mode with eigenvector e and angular frequency ω then has γᵢ = −⟨e|∂D/∂εᵢ|e⟩/(2ω²) = −∂ln ω/∂εᵢ, where D is the dynamical matrix, and its volume parameter is the mean of γ along x, y and z. The optical modes at Γ are these. Each tensor is given the relaxed structure's symmetry, since a supercell can have less. Modes within 0.005 THz share their mean. No separate long-range electric term is added to the phonons, so the splitting of longitudinal from transverse optical modes is missing at Γ and rough near it.

| Mode | THz | Mostly | γ xx | γ yy | γ zz | γ volume |
| --- | --- | --- | --- | --- | --- | --- |
| 4 | 1.15 | F 67% | 0.32 | 0.86 | −1.61 | −0.14 |
| 5 | 1.27 | F 63% | 1.65 | 1.33 | 0.60 | 1.20 |
| 6 | 1.55 | F 59% | 3.20 | 0.48 | 3.95 | 2.55 |
| 7 | 1.81 | F 61% | 0.72 | 1.45 | 1.73 | 1.30 |
| 8 | 2.19 | F 71% | 1.21 | 0.91 | 0.59 | 0.91 |
| 9 | 2.39 | F 85% | 1.02 | −1.44 | 0.56 | 0.04 |
| 10 | 2.45 | F 88% | 0.70 | 0.39 | 0.73 | 0.61 |
| 11 | 2.62 | F 71% | 2.11 | 1.16 | 3.23 | 2.17 |
| 12 | 2.78 | F 71% | 2.20 | 1.23 | 1.73 | 1.72 |
| 13 | 2.85 | F 84% | 0.18 | 0.59 | 2.92 | 1.23 |
| 14 | 3.00 | F 79% | 0.98 | 2.53 | 2.60 | 2.04 |
| 15 | 3.19 | F 57% | 1.51 | 0.53 | 3.96 | 2.00 |
| 16 | 3.39 | F 80% | 1.25 | 0.57 | 1.47 | 1.10 |
| 17 | 3.45 | F 98% | 2.26 | 2.08 | 1.80 | 2.05 |
| 18 | 3.64 | F 86% | 2.74 | 1.37 | 2.89 | 2.33 |
| 19 | 3.73 | F 97% | 2.81 | 1.39 | 2.45 | 2.21 |
| 20 | 3.74 | F 73% | −0.69 | 1.18 | 1.25 | 0.58 |
| 21 | 3.78 | F 98% | 1.81 | 2.16 | 1.25 | 1.74 |
| 22 | 4.01 | F 98% | 2.16 | 1.42 | 1.40 | 1.66 |
| 23 | 4.16 | F 76% | 0.79 | 2.05 | 1.56 | 1.46 |
| 24 | 4.46 | F 65% | 1.26 | 1.06 | 1.79 | 1.37 |
| 25 | 4.98 | F 68% | 1.69 | −0.13 | 1.95 | 1.17 |
| 26 | 5.21 | F 64% | 1.73 | 1.04 | 2.89 | 1.89 |
| 27 | 5.25 | F 86% | 1.31 | 1.14 | 1.03 | 1.16 |
| 28 | 5.42 | Na 67% | 1.77 | 0.99 | 2.97 | 1.91 |
| 29 | 5.66 | Na 69% | 3.63 | 4.17 | 0.51 | 2.77 |
| 30 | 5.70 | Na 68% | 3.62 | 4.46 | 0.31 | 2.80 |
| 31 | 5.76 | F 85% | 1.32 | 0.86 | 0.81 | 1.00 |
| 32 | 6.11 | Na 62% | 1.63 | 1.55 | 4.24 | 2.47 |
| 33 | 6.14 | F 57% | 1.85 | 1.61 | 2.19 | 1.88 |
| 34 | 6.32 | Na 60% | 1.74 | 2.65 | 3.05 | 2.48 |
| 35 | 6.33 | F 50% | 0.76 | 0.72 | 2.94 | 1.47 |
| 36 | 6.48 | F 57% | 1.54 | 1.20 | 1.56 | 1.43 |
| 37 | 6.54 | Na 63% | 1.90 | 2.81 | 2.93 | 2.55 |
| 38 | 6.57 | F 71% | 1.51 | 1.24 | 1.77 | 1.50 |
| 39 | 7.08 | Na 31% | 0.86 | 2.13 | 1.05 | 1.35 |
| 40 | 7.31 | F 62% | 2.07 | 1.27 | 2.70 | 2.01 |
| 41 | 7.38 | Na 50% | 2.37 | 3.27 | 0.68 | 2.10 |
| 42 | 7.40 | F 54% | 2.11 | 3.11 | 1.19 | 2.14 |
| 43 | 7.66 | Na 63% | 1.47 | 1.21 | 2.26 | 1.65 |
| 44 | 7.71 | F 46% | 0.81 | 0.87 | 1.61 | 1.10 |
| 45 | 7.90 | Li 64% | 2.18 | 3.72 | 3.19 | 3.03 |
| 46 | 7.92 | Li 81% | 1.55 | 4.84 | 1.85 | 2.74 |
| 47 | 7.98 | Li 60% | 0.63 | 4.72 | 0.66 | 2.00 |
| 48 | 8.14 | F 85% | 0.55 | 0.68 | 0.54 | 0.59 |
| 49 | 8.37 | F 76% | 0.73 | 1.51 | 0.25 | 0.83 |
| 50 | 8.38 | F 78% | 0.92 | 1.22 | 0.25 | 0.80 |
| 51 | 8.44 | F 86% | 0.68 | 1.00 | 0.90 | 0.86 |
| 52 | 8.45 | F 70% | 1.28 | 0.61 | 0.87 | 0.92 |
| 53 | 8.55 | F 98% | 0.49 | 0.95 | 0.40 | 0.61 |
| 54 | 8.62 | F 68% | 1.43 | 1.21 | 1.63 | 1.42 |
| 55 | 8.66 | F 69% | 0.40 | 2.50 | 0.78 | 1.23 |
| 56 | 8.86 | F 82% | 0.68 | 0.80 | 1.01 | 0.83 |
| 57 | 9.02 | F 92% | 0.77 | 0.44 | 0.71 | 0.64 |
| 58 | 9.05 | Li 58% | 2.61 | 0.90 | 2.33 | 1.95 |
| 59 | 9.11 | F 64% | 0.97 | 3.05 | 1.31 | 1.78 |
| 60 | 9.13 | Li 60% | 2.55 | 0.59 | 2.87 | 2.00 |
| 61 | 9.26 | F 48% | 0.64 | 3.96 | 0.73 | 1.78 |
| 62 | 9.78 | F 74% | 1.01 | 0.82 | 0.85 | 0.89 |
| 63 | 9.79 | Li 82% | 2.27 | 2.45 | 2.48 | 2.40 |
| 64 | 9.83 | F 98% | 0.85 | 1.07 | 0.97 | 0.96 |
| 65 | 10.04 | Li 84% | 2.71 | 1.15 | 2.90 | 2.25 |
| 66 | 10.20 | Li 73% | 1.80 | 1.67 | 2.58 | 2.02 |
| 67 | 10.35 | F 83% | 1.00 | 0.93 | 1.27 | 1.07 |
| 68 | 10.40 | F 59% | 1.24 | 0.63 | 1.88 | 1.25 |
| 69 | 10.77 | F 87% | 1.15 | 1.08 | 0.96 | 1.06 |
| 70 | 11.24 | F 58% | 1.21 | 0.79 | 1.17 | 1.06 |
| 71 | 12.08 | F 51% | 1.45 | 1.05 | 1.78 | 1.43 |
| 72 | 12.11 | Li 54% | 1.47 | 0.58 | 1.31 | 1.12 |
| 73 | 12.13 | F 98% | 0.30 | 0.46 | 0.33 | 0.36 |
| 74 | 12.26 | F 97% | 0.28 | 0.24 | 0.31 | 0.28 |
| 75 | 12.28 | F 98% | 0.32 | 0.26 | 0.42 | 0.33 |
| 76 | 12.59 | F 100% | 0.35 | 0.65 | 0.35 | 0.45 |
| 77 | 12.74 | F 82% | 0.60 | 0.35 | 0.53 | 0.50 |
| 78 | 12.84 | F 98% | 0.32 | 0.74 | 0.41 | 0.49 |
| 79 | 14.02 | F 78% | −0.06 | 0.39 | 0.27 | 0.20 |
| 80 | 14.28 | F 81% | 0.08 | 0.42 | 0.46 | 0.32 |
| 81 | 14.67 | F 79% | 0.21 | 0.25 | 0.48 | 0.31 |
| 82 | 14.70 | F 96% | 0.46 | 0.36 | 0.65 | 0.49 |
| 83 | 14.79 | F 96% | 0.39 | 0.46 | 0.32 | 0.39 |
| 84 | 14.82 | F 97% | 0.36 | 0.40 | 0.71 | 0.49 |
| 85 | 14.99 | F 97% | 0.41 | 0.27 | 0.60 | 0.43 |
| 86 | 15.06 | F 79% | 0.40 | 0.40 | 0.13 | 0.31 |
| 87 | 15.11 | F 97% | 0.47 | 0.55 | 0.41 | 0.48 |
| 88 | 15.60 | F 92% | 0.50 | 0.44 | 0.50 | 0.48 |
| 89 | 15.61 | F 90% | 0.50 | 0.44 | 0.50 | 0.48 |
| 90 | 15.72 | F 75% | 0.62 | 0.21 | 0.69 | 0.51 |
| 91 | 15.86 | F 90% | 0.56 | 0.55 | 0.60 | 0.57 |
| 92 | 16.05 | F 84% | 0.58 | 0.70 | 0.58 | 0.62 |
| 93 | 17.13 | F 58% | 0.05 | 0.53 | 0.65 | 0.41 |
| 94 | 17.24 | F 56% | 0.29 | 0.16 | 0.70 | 0.38 |
| 95 | 18.29 | F 53% | −0.04 | 0.84 | 0.38 | 0.39 |
| 96 | 18.40 | F 50% | 0.36 | 0.32 | 0.42 | 0.37 |
| 97 | 18.73 | F 62% | 0.51 | 0.35 | 0.48 | 0.45 |
| 98 | 18.93 | F 99% | 0.30 | 0.38 | 0.37 | 0.35 |
| 99 | 19.24 | F 92% | 0.30 | 0.37 | 0.40 | 0.36 |
| 100 | 20.32 | F 100% | 0.30 | 0.32 | 0.36 | 0.33 |
| 101 | 20.45 | F 97% | 0.34 | 0.34 | 0.37 | 0.35 |
| 102 | 21.17 | F 53% | 0.40 | 0.35 | 0.36 | 0.37 |
| 103 | 21.95 | Si 59% | 0.06 | 0.34 | 0.43 | 0.28 |
| 104 | 22.24 | Si 60% | 0.16 | 0.09 | 0.50 | 0.25 |
| 105 | 22.86 | Si 59% | 0.09 | 0.79 | 0.21 | 0.36 |
| 106 | 23.07 | Si 60% | 0.28 | 0.46 | 0.27 | 0.33 |
| 107 | 24.20 | Si 54% | 0.35 | 0.20 | 0.33 | 0.30 |
| 108 | 24.98 | Si 64% | 0.32 | 0.23 | 0.29 | 0.28 |

Over the whole mesh, with the branches numbered by frequency at each wave vector:

| Branch | Range (THz) | Mean γ | Its standard deviation | Heat capacity at 300 K (k) | Mostly |
| --- | --- | --- | --- | --- | --- |
| 1 | 1.11i to 2.16 | 1.86 | 5.59 | 0.923 | F 62% |
| 2 | 0.40 to 2.30 | 0.80 | 0.54 | 0.994 | F 65% |
| 3 | 0.62 to 2.48 | 0.91 | 0.47 | 0.992 | F 66% |
| 4 | 0.99 to 2.57 | 0.90 | 0.39 | 0.990 | F 68% |
| 5 | 1.17 to 2.66 | 1.13 | 0.37 | 0.989 | F 72% |
| 6 | 1.60 to 2.76 | 1.26 | 0.31 | 0.988 | F 75% |
| 7 | 1.86 to 2.81 | 1.26 | 0.25 | 0.986 | F 77% |
| 8 | 2.06 to 2.90 | 1.26 | 0.29 | 0.985 | F 78% |
| 9 | 2.15 to 3.06 | 1.25 | 0.33 | 0.984 | F 79% |
| 10 | 2.38 to 3.13 | 1.14 | 0.31 | 0.983 | F 80% |
| 11 | 2.49 to 3.22 | 1.24 | 0.32 | 0.981 | F 78% |
| 12 | 2.66 to 3.33 | 1.30 | 0.24 | 0.980 | F 78% |
| 13 | 2.89 to 3.43 | 1.53 | 0.26 | 0.979 | F 79% |
| 14 | 3.00 to 3.48 | 1.60 | 0.28 | 0.978 | F 80% |
| 15 | 3.17 to 3.54 | 1.58 | 0.27 | 0.976 | F 81% |
| 16 | 3.23 to 3.60 | 1.59 | 0.22 | 0.975 | F 80% |
| 17 | 3.32 to 3.78 | 1.62 | 0.23 | 0.974 | F 81% |
| 18 | 3.41 to 3.90 | 1.66 | 0.23 | 0.973 | F 79% |
| 19 | 3.56 to 3.98 | 1.82 | 0.24 | 0.971 | F 80% |
| 20 | 3.65 to 4.12 | 1.75 | 0.21 | 0.969 | F 77% |
| 21 | 3.78 to 4.32 | 1.85 | 0.19 | 0.967 | F 76% |
| 22 | 3.82 to 4.45 | 1.82 | 0.16 | 0.966 | F 74% |
| 23 | 3.98 to 4.56 | 1.93 | 0.19 | 0.963 | F 76% |
| 24 | 4.03 to 4.69 | 1.85 | 0.18 | 0.960 | F 76% |
| 25 | 4.74 to 5.12 | 1.09 | 0.18 | 0.950 | F 71% |
| 26 | 4.82 to 5.29 | 1.30 | 0.23 | 0.947 | F 68% |
| 27 | 4.91 to 5.44 | 1.60 | 0.39 | 0.944 | F 58% |
| 28 | 4.96 to 5.60 | 1.71 | 0.43 | 0.942 | F 54% |
| 29 | 5.11 to 5.67 | 1.75 | 0.52 | 0.939 | F 55% |
| 30 | 5.24 to 5.78 | 1.77 | 0.55 | 0.936 | F 57% |
| 31 | 5.57 to 5.91 | 1.94 | 0.61 | 0.933 | F 52% |
| 32 | 5.67 to 6.12 | 2.12 | 0.53 | 0.930 | Na 50% |
| 33 | 5.74 to 6.31 | 2.09 | 0.25 | 0.926 | Na 53% |
| 34 | 5.86 to 6.35 | 2.13 | 0.25 | 0.923 | Na 54% |
| 35 | 6.05 to 6.46 | 2.30 | 0.23 | 0.920 | Na 53% |
| 36 | 6.10 to 6.54 | 2.21 | 0.23 | 0.918 | Na 53% |
| 37 | 6.32 to 6.63 | 2.22 | 0.18 | 0.915 | Na 54% |
| 38 | 6.37 to 6.79 | 2.20 | 0.29 | 0.913 | Na 52% |
| 39 | 6.62 to 7.08 | 2.24 | 0.24 | 0.908 | Na 53% |
| 40 | 6.65 to 7.27 | 2.28 | 0.18 | 0.905 | Na 54% |
| 41 | 6.93 to 7.43 | 2.21 | 0.13 | 0.898 | Na 49% |
| 42 | 6.96 to 7.49 | 2.17 | 0.16 | 0.894 | Na 47% |
| 43 | 7.39 to 7.77 | 1.66 | 0.27 | 0.886 | F 49% |
| 44 | 7.42 to 7.89 | 1.77 | 0.34 | 0.883 | F 47% |
| 45 | 7.68 to 7.98 | 1.57 | 0.49 | 0.879 | F 48% |
| 46 | 7.72 to 8.12 | 1.53 | 0.57 | 0.876 | F 50% |
| 47 | 7.85 to 8.26 | 1.59 | 0.45 | 0.872 | F 49% |
| 48 | 7.91 to 8.31 | 1.42 | 0.44 | 0.870 | F 54% |
| 49 | 8.20 to 8.38 | 1.19 | 0.38 | 0.865 | F 70% |
| 50 | 8.28 to 8.42 | 1.30 | 0.35 | 0.863 | F 67% |
| 51 | 8.31 to 8.50 | 1.27 | 0.37 | 0.862 | F 70% |
| 52 | 8.34 to 8.58 | 1.20 | 0.36 | 0.860 | F 71% |
| 53 | 8.44 to 8.66 | 1.03 | 0.25 | 0.858 | F 79% |
| 54 | 8.45 to 8.71 | 1.08 | 0.23 | 0.856 | F 75% |
| 55 | 8.59 to 8.83 | 0.96 | 0.25 | 0.853 | F 77% |
| 56 | 8.63 to 8.92 | 0.99 | 0.33 | 0.851 | F 73% |
| 57 | 8.74 to 9.05 | 1.30 | 0.45 | 0.848 | F 62% |
| 58 | 8.81 to 9.08 | 1.28 | 0.39 | 0.846 | F 62% |
| 59 | 8.93 to 9.34 | 1.66 | 0.39 | 0.842 | F 49% |
| 60 | 8.97 to 9.36 | 1.60 | 0.28 | 0.838 | F 60% |
| 61 | 9.12 to 9.56 | 1.67 | 0.18 | 0.834 | F 60% |
| 62 | 9.16 to 9.80 | 1.71 | 0.23 | 0.829 | F 49% |
| 63 | 9.59 to 9.84 | 1.16 | 0.18 | 0.821 | F 75% |
| 64 | 9.62 to 9.99 | 1.20 | 0.18 | 0.816 | F 71% |
| 65 | 9.94 to 10.29 | 1.38 | 0.24 | 0.808 | F 58% |
| 66 | 10.10 to 10.40 | 1.40 | 0.23 | 0.802 | F 53% |
| 67 | 10.23 to 10.91 | 1.49 | 0.25 | 0.789 | Li 59% |
| 68 | 10.24 to 11.05 | 1.51 | 0.19 | 0.785 | Li 56% |
| 69 | 10.68 to 11.27 | 1.17 | 0.18 | 0.776 | F 61% |
| 70 | 10.78 to 11.58 | 1.18 | 0.15 | 0.770 | F 61% |
| 71 | 11.71 to 12.07 | 1.33 | 0.11 | 0.747 | Li 48% |
| 72 | 11.89 to 12.17 | 1.06 | 0.32 | 0.739 | F 63% |
| 73 | 12.09 to 12.29 | 0.60 | 0.23 | 0.735 | F 87% |
| 74 | 12.11 to 12.38 | 0.50 | 0.11 | 0.733 | F 93% |
| 75 | 12.26 to 12.46 | 0.46 | 0.07 | 0.730 | F 95% |
| 76 | 12.28 to 12.58 | 0.44 | 0.05 | 0.727 | F 96% |
| 77 | 12.47 to 12.73 | 0.49 | 0.07 | 0.722 | F 89% |
| 78 | 12.50 to 12.82 | 0.49 | 0.07 | 0.718 | F 90% |
| 79 | 14.04 to 14.64 | 0.27 | 0.06 | 0.655 | F 83% |
| 80 | 14.12 to 14.67 | 0.31 | 0.04 | 0.652 | F 84% |
| 81 | 14.45 to 14.85 | 0.35 | 0.02 | 0.646 | F 88% |
| 82 | 14.56 to 14.88 | 0.39 | 0.05 | 0.641 | F 89% |
| 83 | 14.78 to 15.00 | 0.43 | 0.04 | 0.637 | F 92% |
| 84 | 14.81 to 15.04 | 0.42 | 0.04 | 0.634 | F 91% |
| 85 | 14.98 to 15.17 | 0.44 | 0.03 | 0.630 | F 92% |
| 86 | 15.07 to 15.21 | 0.44 | 0.04 | 0.627 | F 92% |
| 87 | 15.11 to 15.88 | 0.45 | 0.04 | 0.619 | F 91% |
| 88 | 15.23 to 15.91 | 0.48 | 0.02 | 0.615 | F 91% |
| 89 | 15.34 to 15.98 | 0.47 | 0.03 | 0.607 | F 89% |
| 90 | 15.56 to 15.99 | 0.49 | 0.03 | 0.603 | F 89% |
| 91 | 15.72 to 16.38 | 0.51 | 0.02 | 0.596 | F 89% |
| 92 | 15.93 to 16.41 | 0.53 | 0.03 | 0.591 | F 88% |
| 93 | 16.89 to 18.06 | 0.40 | 0.01 | 0.541 | F 58% |
| 94 | 17.02 to 18.14 | 0.40 | 0.01 | 0.531 | F 58% |
| 95 | 17.76 to 18.51 | 0.40 | 0.02 | 0.514 | F 58% |
| 96 | 17.96 to 18.98 | 0.39 | 0.01 | 0.503 | F 64% |
| 97 | 18.81 to 19.36 | 0.36 | 0.01 | 0.483 | F 86% |
| 98 | 18.95 to 19.39 | 0.36 | 0.01 | 0.479 | F 87% |
| 99 | 19.26 to 20.35 | 0.36 | 0.01 | 0.460 | F 65% |
| 100 | 19.46 to 20.39 | 0.35 | 0.01 | 0.445 | F 89% |
| 101 | 20.29 to 21.13 | 0.35 | 0.01 | 0.439 | F 87% |
| 102 | 20.31 to 21.60 | 0.36 | 0.01 | 0.426 | F 62% |
| 103 | 21.86 to 22.68 | 0.26 | 0.01 | 0.381 | Si 59% |
| 104 | 21.96 to 22.75 | 0.27 | 0.02 | 0.375 | Si 59% |
| 105 | 22.54 to 23.25 | 0.28 | 0.03 | 0.362 | Si 59% |
| 106 | 22.67 to 23.84 | 0.28 | 0.03 | 0.352 | Si 59% |
| 107 | 23.59 to 25.24 | 0.31 | 0.02 | 0.323 | Si 60% |
| 108 | 23.88 to 25.66 | 0.32 | 0.02 | 0.309 | Si 62% |

#### Expansion to first order

Warming at a fixed cell builds up a thermal pressure, positive in compression, whose slope with temperature is Σ c·γᵢ/V over the modes, where c is a mode's heat capacity. Letting the cell yield turns that into α = S·Σ c·γ/V. At 300 K, Cv = 2.3647 k per atom and V = 11.459 Å³ per atom, so Cv/V = 2.8492 MPa/K.

| Direction | γ, weighted by heat capacity | Thermal pressure's slope (MPa/K) | α (10⁻⁶/K) |
| --- | --- | --- | --- |
| xx | 1.242 | 3.540 | 38.18 |
| yy | 1.251 | 3.563 | 20.81 |
| zz | 1.348 | 3.841 | 25.27 |
| yz | 0.000 | 0.000 | 0.00 |
| xz | 0.000 | 0.000 | 0.00 |
| xy | 0.000 | 0.000 | 0.00 |

The first three add up to a volume coefficient of 84.3×10⁻⁶/K, and the shears are engineering strains. The tensor's principal values are 20.8, 25.3, 38.2×10⁻⁶/K. Zero-point motion alone swells the static cell by 1.73% in volume. The heat capacity at constant pressure adds T·V·α·C·α, which is 0.0763 k per atom at 300 K.

| T (K) | γ = αBV/Cv | α along a (10⁻⁶/K) | along b | along c | α volume | Volume over the static one (%) | Cp (J/(K mol of atoms)) |
| --- | --- | --- | --- | --- | --- | --- | --- |
| 30 | 1.464 | 5.01 | −0.06 | 1.44 | 6.39 | 1.732 | 1.294 |
| 40 | 1.466 | 7.95 | 0.70 | 2.90 | 11.55 | 1.741 | 2.339 |
| 50 | 1.493 | 10.85 | 1.87 | 4.57 | 17.29 | 1.755 | 3.440 |
| 75 | 1.532 | 17.41 | 5.58 | 8.96 | 31.95 | 1.817 | 6.207 |
| 100 | 1.519 | 22.73 | 9.20 | 12.85 | 44.78 | 1.913 | 8.803 |
| 125 | 1.482 | 26.83 | 12.16 | 15.98 | 54.97 | 2.039 | 11.111 |
| 150 | 1.440 | 29.94 | 14.46 | 18.41 | 62.80 | 2.186 | 13.112 |
| 200 | 1.364 | 34.10 | 17.60 | 21.78 | 73.48 | 2.529 | 16.294 |
| 250 | 1.309 | 36.60 | 19.55 | 23.89 | 80.04 | 2.914 | 18.606 |
| 300 | 1.271 | 38.18 | 20.81 | 25.27 | 84.26 | 3.326 | 20.296 |
| 350 | 1.244 | 39.23 | 21.67 | 26.21 | 87.11 | 3.755 | 21.556 |
| 400 | 1.225 | 39.96 | 22.27 | 26.88 | 89.11 | 4.195 | 22.519 |
| 450 | 1.211 | 40.48 | 22.71 | 27.36 | 90.55 | 4.645 | 23.277 |
| 500 | 1.200 | 40.87 | 23.04 | 27.72 | 91.63 | 5.100 | 23.889 |
| 600 | 1.186 | 41.39 | 23.49 | 28.21 | 93.09 | 6.025 | 24.827 |

Under 30 K the mesh is too coarse for the few modes that count. By 700 K the strain from warming has passed 1.7% in the mean or 3% in one direction, and a theory of first order gives no value.

#### The quasi-harmonic approximation over volume

At each of these volumes the cell's shape and the atoms were relaxed in the static potential, and the phonons were calculated again. Energies are in meV per atom, the static one being measured from the static minimum.

| Change (%) | Volume (Å³/atom) | Static energy | Static pressure (GPa) | Lowest mode (THz) | Mean (THz) | Phonons' free energy at 0 K | 300 K | 600 K | 900 K | In the fit |
| --- | --- | --- | --- | --- | --- | --- | --- | --- | --- | --- |
| −3.5 | 11.058 | 2.03 | 1.688 | 1.11i | 10.300 | 63.90 | 34.36 | −55.16 | −181.83 | yes |
| −2.0 | 11.230 | 0.64 | 0.918 | 1.13i | 10.164 | 63.05 | 32.86 | −57.81 | −185.69 | yes |
| −1.0 | 11.344 | 0.16 | 0.444 | 1.11i | 10.075 | 62.51 | 31.85 | −59.64 | −188.38 | yes |
| 0.0 | 11.459 | 0.00 | 0.000 | 1.12i | 9.989 | 61.97 | 30.84 | −61.44 | −191.01 | yes |
| 1.0 | 11.573 | 0.15 | −0.416 | 1.13i | 9.904 | 61.44 | 29.83 | −63.28 | −193.71 | yes |
| 2.0 | 11.688 | 0.59 | −0.806 | 1.13i | 9.822 | 60.93 | 28.83 | −65.09 | −196.36 | yes |
| 3.5 | 11.860 | 1.75 | −1.346 | 1.15i | 9.702 | 60.19 | 27.31 | −67.87 | −200.45 | yes |
| 5.0 | 12.032 | 3.46 | −1.836 | 1.15i | 9.588 | 59.48 | 25.82 | −70.60 | −204.48 | yes |
| 7.0 | 12.261 | 6.51 | −2.418 | 1.13i | 9.442 | 58.57 | 23.82 | −74.30 | −209.93 | yes |
| 9.5 | 12.547 | 11.41 | −3.041 | 1.11i | 9.266 | 57.49 | 21.29 | −79.01 | −216.87 | no |

Modes that are imaginary or under 0.1 THz are left out of the sums, and take their entropy with them. So the fit uses the longest run of volumes round the static one in which a real lowest mode keeps a third of its frequency, the share that is left out changes by under 0.05%, the cell relaxed, and the results lie on smooth curves.

The static energy is fitted by a third-order Birch–Murnaghan curve, which gives the calculated pressures within 0.01 GPa, and the phonons' free energy by a parabola, which misses it at 300 K by at most 0.011 meV per atom. Their sum F is least at the equilibrium volume. There B = V·∂²F/∂V², α = (∂s/∂V)/B with s the entropy, and Cp = Cv + T·V·B·α².

| T (K) | Volume (Å³/atom) | B (GPa) | α volume (10⁻⁶/K) | The same to first order | Cp (J/(K mol of atoms)) |
| --- | --- | --- | --- | --- | --- |
| 0 | 11.6588 | 40.9 | 0.0 | 0.0 | 0.000 |
| 50 | 11.6624 | 40.7 | 19.3 | 17.3 | 3.600 |
| 75 | 11.6705 | 40.4 | 35.9 | 31.9 | 6.445 |
| 100 | 11.6832 | 40.0 | 50.4 | 44.8 | 9.080 |
| 125 | 11.6997 | 39.5 | 62.1 | 55.0 | 11.404 |
| 150 | 11.7193 | 38.9 | 71.5 | 62.8 | 13.414 |
| 200 | 11.7656 | 37.7 | 85.6 | 73.5 | 16.612 |
| 250 | 11.8194 | 36.5 | 96.0 | 80.0 | 18.953 |
| 300 | 11.8787 | 35.3 | 104.6 | 84.3 | 20.693 |
| 350 | 11.9434 | 34.0 | 112.3 | 87.1 | 22.027 |
| 400 | 12.0128 | 32.6 | 119.6 | 89.1 | 23.094 |
| 450 | 12.0871 | 31.3 | 127.1 | 90.6 | 23.986 |
| 500 | 12.1665 | 29.9 | 134.8 | 91.6 | 24.771 |

By 600 K the least free energy has left the volumes in the fit, and no value is given.

#### Error bars

The first-order calculation was repeated with a supercell of 288 atoms, a mesh of 8×8×2 and strains of ±1.0%. Its lowest mode is 1.18i THz. At 300 K the two runs give the following.

| Run | α along a (10⁻⁶/K) | along b | along c | α volume | γ = αBV/Cv | Static B (GPa) | Cp (J/(K mol of atoms)) | Entropy (J/(K mol of atoms)) |
| --- | --- | --- | --- | --- | --- | --- | --- | --- |
| Main | 38.18 | 20.81 | 25.27 | 84.26 | 1.27 | 42.97 | 20.30 | 21.48 |
| Repeated | 37.62 | 20.79 | 25.65 | 84.07 | 1.27 | 42.99 | 20.26 | 21.38 |

The fit over volume was repeated without an outer volume.

| Fit | B (GPa) | α volume (10⁻⁶/K) |
| --- | --- | --- |
| All volumes | 35.26 | 104.60 |
| Without the smallest | 35.40 | 104.11 |
| Without the largest | 35.17 | 105.33 |

The potential was tested against r²SCAN+rVV10 in a cell of 36 atoms of ordering F1-1, at rest and with every atom moved at random by about 0.06 Å along each axis, one way and then the opposite way. The part of the forces that changes sign is harmonic, and the part that keeps its sign is anharmonic.

| Part | DFT's rms force (eV/Å) | The potential's over DFT's, by least squares | Rms miss |
| --- | --- | --- | --- |
| Harmonic | 1.4025 | 0.99 | 3% |
| Anharmonic | 0.3891 | 1.00 | 2% |

Scaling each set of constants to match DFT gives a further row. The expansion goes as the cubic constants over the square of the harmonic ones, γ as their plain ratio, B as the harmonic ones, and the entropy as −1.5R times their logarithm.

| Value | Source | Arithmetic | Change |
| --- | --- | --- | --- |
| Volume expansion, first order (10⁻⁶/K) | supercell, mesh and strain | 84.07 − 84.26 | −0.19 |
| Volume expansion, first order (10⁻⁶/K) | the two theories | 104.60 − 84.26 | 20.34 |
| Volume expansion, first order (10⁻⁶/K) | the overall force ratio to DFT | 84.26 × (0.99²/1.00 − 1) | −1.68 |
| Volume expansion, quasi-harmonic over volume (10⁻⁶/K) | the two theories | 84.26 − 104.60 | −20.34 |
| Volume expansion, quasi-harmonic over volume (10⁻⁶/K) | the fit's range | 105.33 − 104.60 | 0.73 |
| Volume expansion, quasi-harmonic over volume (10⁻⁶/K) | the overall force ratio to DFT | 104.60 × (0.99²/1.00 − 1) | −2.08 |
| Grüneisen parameter, αBV/Cv | supercell, mesh and strain | 1.27 − 1.27 | 0.00 |
| Grüneisen parameter, αBV/Cv | the two theories | 20.34 × 0.0151, which is BV/Cv in 10⁶ K | 0.31 |
| Grüneisen parameter, αBV/Cv | the overall force ratio to DFT | 1.27 × (0.99/1.00 − 1) | −0.01 |
| Cp (J/(K mol of atoms)) | supercell, mesh and strain | 20.26 − 20.30 | −0.04 |
| Cp (J/(K mol of atoms)) | the expansion's bar | 2 × 20.41/84.26 × 0.63, which is Cp − Cv | 0.31 |
| Vibrational entropy (J/(K mol of atoms)) | supercell, mesh and strain | 21.38 − 21.48 | −0.10 |
| Vibrational entropy (J/(K mol of atoms)) | the overall force ratio to DFT | 1.5R × ln 0.99 | −0.13 |
| Static bulk modulus (GPa) | supercell, mesh and strain | 42.99 − 42.97 | 0.02 |
| Static bulk modulus (GPa) | the overall force ratio to DFT | 42.97 × (1/0.99 − 1) | 0.43 |
| Bulk modulus, quasi-harmonic over volume (GPa) | the fit's range | 35.40 − 35.26 | 0.14 |
| Bulk modulus, quasi-harmonic over volume (GPa) | the overall force ratio to DFT | 35.26 × (1/0.99 − 1) | 0.36 |

A value's bar is the root of the sum of the squares of its changes, and at least one in the last place that is printed.

### The polymorph's values

| At 300 K | Value | Error bar | The bar covers | Spread among orderings |
| --- | --- | --- | --- | --- |
| Volume expansion, first order (10⁻⁶/K) | 87.6 | ±14.5 | supercell, mesh and strain; the two theories; the overall force ratio to DFT | 3.2 |
| Volume expansion, quasi-harmonic over volume (10⁻⁶/K) | 102.0 | ±15.4 | the two theories; the fit's range; the overall force ratio to DFT | 2.5 |
| Grüneisen parameter, αBV/Cv | 1.32 | ±0.22 | supercell, mesh and strain; the two theories; the overall force ratio to DFT | 0.05 |
| Cp (J/(K mol of atoms)) | 20.36 | ±0.23 | supercell, mesh and strain; the expansion's bar | 0.06 |
| Vibrational entropy (J/(K mol of atoms)) | 21.53 | ±0.15 | supercell, mesh and strain; the overall force ratio to DFT | 0.05 |
| Static bulk modulus (GPa) | 42.9 | ±0.4 | supercell, mesh and strain; the overall force ratio to DFT | 0.1 |
| Bulk modulus, quasi-harmonic over volume (GPa) | 35.8 | ±0.9 | the fit's range; the overall force ratio to DFT | 0.5 |
| Cp (J/(g K)) | 1.007 | ±0.011 | supercell, mesh and strain; the expansion's bar | 0.003 |
| Debye temperature of the hot limit, from the mean square frequency (K) | 722 | not calculated | nothing | 0 |

The linear expansion of ordering F1-2 at 300 K, to first order and in 10⁻⁶/K, is:

| Run | Along a | Along b | Along c | Least principal value | Middle | Greatest |
| --- | --- | --- | --- | --- | --- | --- |
| Main | 34.0 | 28.5 | 28.0 | 26.3 | 28.5 | 35.8 |
| Repeated with other settings | 37.6 | 26.9 | 23.8 | 23.7 | 26.9 | 37.9 |

As a test, six supercells were drawn from the harmonic phonons' own distribution of displacements, with zero-point motion. This is the rms force that the harmonic constants miss in them, as a share of the whole, at the first of 100, 300 and 600 K where it passes 40%. A large share need not shift an element's mean frequency much.

| T (K) | All atoms of ordering F1-2 | Li | F | Na | Si | Ti |
| --- | --- | --- | --- | --- | --- | --- |
| 300 | 27% | 51% | 28% | 39% | 22% | 22% |
| 600 | 41% | 67% | 42% | 53% | 28% | 34% |

| T (K) | All atoms of ordering F1-1 | Li | F | Na | Si | Ti |
| --- | --- | --- | --- | --- | --- | --- |
| 300 | 28% | 48% | 29% | 40% | 19% | 23% |
| 600 | 41% | 68% | 42% | 53% | 25% | 31% |

Each error bar is the weighted mean of the orderings' own. No bar covers anharmonicity beyond the quasi-harmonic level or the functional's error. The test against DFT enters only as overall ratios of the forces in a fixed cell, and strains nothing, so the potential's error can be far over these bars, most of all in the bulk modulus. With the force constants interpolated between the supercell's own wave vectors, ordering F1-2 has imaginary modes down to 0.39i THz, which are left out of any sum that meets them. At q = (1/13, 1/13, −1/13) in the conventional cell's reciprocal axes, interpolation gives 0.39i THz, and a supercell that holds that wave vector gives 0.59 THz. So that mode is an artefact of the interpolation. False softness tends to overstate the atoms' thermal motion, and makes other values that hang on the lowest modes less sure. With the force constants interpolated between the supercell's own wave vectors, ordering F1-1 has imaginary modes down to 1.34i THz, which are left out of any sum that meets them. At q = (1/2, 1/2, 0) in the conventional cell's reciprocal axes, interpolation gives 1.34i THz, and a supercell that holds that wave vector gives 2.01 THz. So that mode is an artefact of the interpolation. False softness tends to overstate the atoms' thermal motion, and makes other values that hang on the lowest modes less sure. In ordering F1-2 41% of the rms force at 600 K isn't harmonic, so its values at that temperature and above are rough. For Li in ordering F1-2 51% of the rms force isn't harmonic at 300 K, so that element's motion is rough from there. In ordering F1-1 41% of the rms force at 600 K isn't harmonic, so its values at that temperature and above are rough. For Li in ordering F1-1 48% of the rms force isn't harmonic at 300 K, so that element's motion is rough from there. No separate long-range electric term is added to the phonons, so the splitting of longitudinal from transverse optical modes is missing at Γ and rough near it. Values above room temperature assume that the phase survives.



## Thermal conductivity of the lattice of polymorph F1

The phonons here are calculated in the learned interatomic potential that was used for the structure search.

Phonons carry heat in two ways. Each mode travels as a particle until it is scattered, which gives κ = Σ c·v·v·τ/V from its heat capacity c, group velocity v and lifetime τ. Where branches lie closer together than their widths, heat also passes between them like a wave. That second part, the coherence, comes from the terms of the Green–Kubo formula that join two different branches at one wave vector, each weighted by a Lorentzian of their difference in frequency with the sum of their widths. It is negligible in simple crystals, but its share grows with temperature, and it can dominate in large or soft cells. Both need the modes' widths, and so the cubic part of the energy.

Polymorph F1 is an ensemble of orderings. The values are for ordering F1-2 (P2, 18 atoms) and ordering F1-1 (P2_12_12, 36 atoms), which stand for 53% and 47% of its weight at 300 K, each for itself and for any uncalculated orderings that are assigned to it. Its values are their averages with those weights, scaled to add up to one, at every temperature, and a spread is their weighted standard deviation. Each is a periodic ordering, so disorder within a crystal isn't included.

### Ordering F1-2

The structure (18 atoms in the primitive cell) is at rest in the potential, and its harmonic constants come from a supercell of 504 atoms.

#### How anharmonic it is

Six supercells were drawn at each temperature from the harmonic phonons' own distribution of displacements, with zero-point motion and without modes under 0.3 THz. The measure is the rms of the force that the harmonic constants miss, over the rms of the whole force. Perturbation theory is taken here to be rough where that passes 0.4.

| T (K) | All atoms | Li | F | Na | Si | Ti |
| --- | --- | --- | --- | --- | --- | --- |
| 100 | 0.209 | 0.373 | 0.209 | 0.253 | 0.185 | 0.202 |
| 300 | 0.275 | 0.512 | 0.280 | 0.394 | 0.219 | 0.222 |
| 600 | 0.414 | 0.669 | 0.425 | 0.527 | 0.282 | 0.336 |

#### Third-order force constants

Each atom of the primitive cell was moved by ±0.03 Å along each axis, together with each atom within 4.70 Å of it, in a supercell of 144 atoms. That took 23,688 supercells. From the force F on a third atom, Φ = −[F(+,+) − F(+,−) − F(−,+) + F(−,−)]/(4h²), where h is the step. The constants were kept for the 11,598 ordered sets of three atoms, the first in the primitive cell, that all lie within that range of one another. They should not depend on the order of the three, and averaging over the orders changed them by 0.38%. They should also sum to zero over any one atom, since moving the whole crystal costs nothing. The cut-off breaks that rule slightly, and restoring it changed them by 0.75%.

#### Widths

A mode decays into two others, or merges with one, at a rate given by the golden rule, and its width is that rate over 2π. The sum runs over a mesh of 405 wave vectors, of which 123 are distinct, with tetrahedra for the conservation of energy. Natural isotopes add a width that doesn't depend on temperature. Widths here are full widths in THz, and a lifetime is τ = 1/(2π × width). These are the optical modes at Γ. The rule fails for a mode that is wider than its frequency, and overstates the isotopes' width in a flat branch. No separate long-range electric term is added to the phonons, so the splitting of longitudinal from transverse optical modes is missing at Γ and rough near it.

| Mode | THz | Width at 100 K | 300 K | 600 K | From isotopes | Lifetime at 300 K (ps) |
| --- | --- | --- | --- | --- | --- | --- |
| 4 | 2.12 | 0.0228 | 0.1035 | 0.2185 | 0.0001 | 1.54 |
| 5 | 2.36 | 0.0227 | 0.1205 | 0.2610 | 0.0000 | 1.32 |
| 6 | 2.71 | 0.0368 | 0.1563 | 0.3260 | 0.0000 | 1.02 |
| 7 | 2.93 | 0.0506 | 0.2361 | 0.5000 | 0.0000 | 0.674 |
| 8 | 3.20 | 0.0359 | 0.1594 | 0.3348 | 0.0000 | 0.999 |
| 9 | 3.44 | 0.0537 | 0.2511 | 0.5317 | 0.0000 | 0.634 |
| 10 | 3.74 | 0.0296 | 0.1255 | 0.2631 | 0.0000 | 1.27 |
| 11 | 3.96 | 0.0509 | 0.2273 | 0.4787 | 0.0000 | 0.700 |
| 12 | 4.44 | 0.0413 | 0.1657 | 0.3476 | 0.0001 | 0.960 |
| 13 | 5.04 | 0.1236 | 0.4932 | 1.0254 | 0.0000 | 0.323 |
| 14 | 5.28 | 0.1647 | 0.5856 | 1.2022 | 0.0000 | 0.272 |
| 15 | 5.74 | 0.1380 | 0.4890 | 1.0038 | 0.0000 | 0.325 |
| 16 | 6.06 | 0.0900 | 0.3189 | 0.6567 | 0.0000 | 0.499 |
| 17 | 6.26 | 0.0943 | 0.3109 | 0.6373 | 0.0001 | 0.512 |
| 18 | 6.37 | 0.0729 | 0.2586 | 0.5326 | 0.0002 | 0.615 |
| 19 | 6.60 | 0.1187 | 0.3977 | 0.8146 | 0.0000 | 0.400 |
| 20 | 6.87 | 0.1420 | 0.4632 | 0.9455 | 0.0003 | 0.343 |
| 21 | 7.27 | 0.1103 | 0.4253 | 0.8913 | 0.0104 | 0.365 |
| 22 | 7.30 | 0.2201 | 0.6921 | 1.4140 | 0.0054 | 0.228 |
| 23 | 7.79 | 0.3083 | 1.1248 | 2.3401 | 0.0327 | 0.138 |
| 24 | 8.26 | 0.1442 | 0.4050 | 0.8136 | 0.0018 | 0.391 |
| 25 | 8.35 | 0.0851 | 0.3030 | 0.6305 | 0.0025 | 0.521 |
| 26 | 8.50 | 0.1770 | 0.5509 | 1.1287 | 0.0119 | 0.283 |
| 27 | 8.50 | 0.2320 | 0.7249 | 1.4834 | 0.0098 | 0.217 |
| 28 | 8.70 | 0.2945 | 0.9603 | 1.9728 | 0.0198 | 0.162 |
| 29 | 8.78 | 0.0757 | 0.2131 | 0.4309 | 0.0003 | 0.746 |
| 30 | 9.16 | 0.2628 | 0.8512 | 1.7402 | 0.0261 | 0.181 |
| 31 | 9.42 | 0.4142 | 1.0984 | 2.1803 | 0.0151 | 0.143 |
| 32 | 9.58 | 0.1446 | 0.4114 | 0.8334 | 0.0033 | 0.384 |
| 33 | 10.12 | 0.3142 | 0.7771 | 1.5266 | 0.0107 | 0.202 |
| 34 | 10.22 | 0.3629 | 0.9889 | 1.9761 | 0.0381 | 0.155 |
| 35 | 11.50 | 0.3576 | 0.8584 | 1.6785 | 0.0372 | 0.178 |
| 36 | 11.64 | 0.4621 | 1.1028 | 2.1530 | 0.0399 | 0.139 |
| 37 | 12.17 | 0.1831 | 0.4270 | 0.8325 | 0.0000 | 0.373 |
| 38 | 12.55 | 0.2262 | 0.5063 | 0.9800 | 0.0042 | 0.312 |
| 39 | 12.77 | 0.1546 | 0.3469 | 0.6702 | 0.0001 | 0.459 |
| 40 | 14.17 | 0.1512 | 0.3218 | 0.6159 | 0.0054 | 0.486 |
| 41 | 14.67 | 0.1685 | 0.3652 | 0.7096 | 0.0024 | 0.433 |
| 42 | 14.78 | 0.2247 | 0.5246 | 1.0303 | 0.0005 | 0.303 |
| 43 | 14.86 | 0.0771 | 0.2136 | 0.4458 | 0.0028 | 0.736 |
| 44 | 15.43 | 0.1400 | 0.3136 | 0.6198 | 0.0004 | 0.507 |
| 45 | 15.49 | 0.3694 | 0.6809 | 1.2721 | 0.0010 | 0.233 |
| 46 | 15.87 | 0.2756 | 0.5867 | 1.1319 | 0.0030 | 0.270 |
| 47 | 17.42 | 0.2086 | 0.4481 | 0.8555 | 0.0116 | 0.346 |
| 48 | 18.17 | 0.2560 | 0.5198 | 0.9773 | 0.0043 | 0.304 |
| 49 | 18.61 | 0.1953 | 0.3802 | 0.7089 | 0.0140 | 0.404 |
| 50 | 19.24 | 0.1174 | 0.2065 | 0.3773 | 0.0026 | 0.761 |
| 51 | 20.33 | 0.1264 | 0.2341 | 0.4363 | 0.0002 | 0.679 |
| 52 | 22.21 | 0.1228 | 0.2363 | 0.4388 | 0.0363 | 0.584 |
| 53 | 22.83 | 0.1193 | 0.2234 | 0.4119 | 0.0143 | 0.670 |
| 54 | 23.87 | 0.3204 | 0.4883 | 0.8476 | 0.0192 | 0.314 |

Over the whole mesh at 300 K, with the branches numbered by frequency and the means weighted by heat capacity:

| Branch | Mean THz | Heat capacity (kJ/(m³ K)) | Mean speed (km/s) | Mean width (THz) | Particle conductivity (mW/(m K)) |
| --- | --- | --- | --- | --- | --- |
| 1 | 1.60 | 64.7 | 1.948 | 0.0769 | 300.0 |
| 2 | 1.95 | 66.2 | 1.613 | 0.0673 | 261.7 |
| 3 | 2.33 | 66.0 | 1.394 | 0.0921 | 186.6 |
| 4 | 2.56 | 66.0 | 0.999 | 0.1083 | 50.9 |
| 5 | 2.77 | 65.8 | 0.898 | 0.1232 | 32.1 |
| 6 | 2.98 | 65.7 | 0.812 | 0.1238 | 33.0 |
| 7 | 3.18 | 65.5 | 0.725 | 0.1533 | 16.2 |
| 8 | 3.37 | 65.3 | 0.622 | 0.1710 | 10.9 |
| 9 | 3.54 | 65.2 | 0.758 | 0.1802 | 14.9 |
| 10 | 3.75 | 65.0 | 0.694 | 0.2017 | 11.5 |
| 11 | 3.99 | 64.7 | 0.807 | 0.1956 | 14.3 |
| 12 | 4.27 | 64.4 | 0.922 | 0.2079 | 17.8 |
| 13 | 4.96 | 63.5 | 0.609 | 0.3139 | 5.1 |
| 14 | 5.22 | 63.2 | 0.834 | 0.3810 | 7.4 |
| 15 | 5.59 | 62.6 | 0.769 | 0.3877 | 6.5 |
| 16 | 5.84 | 62.3 | 0.582 | 0.3534 | 4.5 |
| 17 | 6.05 | 61.9 | 0.774 | 0.4031 | 6.8 |
| 18 | 6.27 | 61.6 | 0.724 | 0.4243 | 5.4 |
| 19 | 6.51 | 61.2 | 0.743 | 0.4186 | 5.5 |
| 20 | 6.81 | 60.7 | 0.643 | 0.5129 | 3.2 |
| 21 | 7.15 | 60.1 | 0.466 | 0.5475 | 1.5 |
| 22 | 7.38 | 59.7 | 0.438 | 0.8451 | 1.1 |
| 23 | 7.75 | 59.0 | 0.742 | 0.7313 | 3.7 |
| 24 | 8.10 | 58.3 | 0.575 | 0.5105 | 2.6 |
| 25 | 8.30 | 57.9 | 0.407 | 0.4962 | 1.5 |
| 26 | 8.46 | 57.6 | 0.333 | 0.5867 | 0.7 |
| 27 | 8.58 | 57.3 | 0.333 | 0.5992 | 0.7 |
| 28 | 8.73 | 57.0 | 0.378 | 0.5371 | 1.1 |
| 29 | 8.86 | 56.8 | 0.442 | 0.5325 | 1.3 |
| 30 | 9.14 | 56.2 | 0.620 | 0.8487 | 1.8 |
| 31 | 9.45 | 55.5 | 0.508 | 0.9191 | 1.1 |
| 32 | 9.79 | 54.8 | 0.637 | 0.8133 | 1.8 |
| 33 | 10.14 | 54.0 | 0.682 | 0.8767 | 2.0 |
| 34 | 10.65 | 52.8 | 1.020 | 1.0930 | 3.5 |
| 35 | 11.54 | 50.8 | 0.495 | 0.9501 | 0.9 |
| 36 | 11.85 | 50.0 | 0.362 | 1.2129 | 0.4 |
| 37 | 12.30 | 49.0 | 0.260 | 0.5065 | 0.5 |
| 38 | 12.43 | 48.6 | 0.319 | 0.5876 | 0.6 |
| 39 | 12.63 | 48.2 | 0.382 | 0.5662 | 1.1 |
| 40 | 14.39 | 43.8 | 0.526 | 0.3386 | 2.5 |
| 41 | 14.63 | 43.2 | 0.458 | 0.4243 | 1.4 |
| 42 | 14.85 | 42.7 | 0.307 | 0.3067 | 0.9 |
| 43 | 15.14 | 42.0 | 0.445 | 0.4628 | 1.5 |
| 44 | 15.50 | 41.1 | 0.623 | 0.4297 | 2.3 |
| 45 | 15.74 | 40.5 | 0.506 | 0.4728 | 1.5 |
| 46 | 15.95 | 39.9 | 0.613 | 0.5338 | 2.1 |
| 47 | 17.82 | 35.4 | 1.395 | 0.4820 | 11.9 |
| 48 | 18.54 | 33.7 | 1.327 | 0.4222 | 10.2 |
| 49 | 19.27 | 32.0 | 0.740 | 0.2988 | 5.3 |
| 50 | 19.89 | 30.6 | 1.465 | 0.2990 | 17.7 |
| 51 | 20.43 | 29.4 | 0.658 | 0.2483 | 4.9 |
| 52 | 22.51 | 25.0 | 1.205 | 0.2667 | 10.0 |
| 53 | 23.25 | 23.6 | 1.929 | 0.3685 | 16.8 |
| 54 | 24.29 | 21.6 | 1.912 | 0.3871 | 13.2 |

The heat capacity comes to 2.85 MJ/(m³ K), and the last column to 1.12 W/(m K). The mean mode moves at 0.74 km/s and has a width of 0.44 THz, against a mean spacing between branches of 25.19/54 = 0.47 THz. Weighted by the particle conductivity, the median speed is 2.43 km/s, the median lifetime 2.3 ps and the median mean free path 5.6 nm.

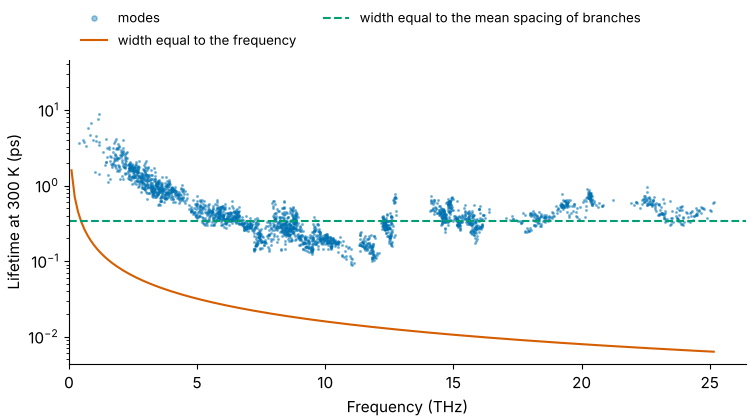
The lifetimes at 300 K of 2,500 modes of ordering F1-2, picked at random from the mesh's distinct wave vectors. Modes below the dashed line overlap their neighbours, as do some above it where branches crowd. Below the solid line a mode would hardly oscillate, and none of those drawn lies there.

#### The conductivity

Conductivities are in W/(m K). x, y and z are the Cartesian axes in which the conventional cell's unit vectors are a = (1.000, 0.000, 0.000), b = (0.000, 1.000, 0.000), c = (−0.024, 0.000, 1.000).

| T (K) | xx | yy | zz | yz | xz | xy | Mean as particles | Mean between branches | Mean in total | Width ÷ frequency, capped at 100%, mean by heat capacity |
| --- | --- | --- | --- | --- | --- | --- | --- | --- | --- | --- |
| 50 | 12.229 | 10.693 | 15.847 | 0.000 | 2.028 | 0.000 | 12.900 | 0.023 | 12.923 | 0.4% |
| 100 | 4.191 | 3.483 | 5.239 | 0.000 | 0.498 | 0.000 | 4.168 | 0.136 | 4.304 | 1.6% |
| 150 | 2.574 | 2.088 | 3.199 | 0.000 | 0.262 | 0.000 | 2.367 | 0.253 | 2.620 | 2.7% |
| 200 | 2.004 | 1.610 | 2.481 | 0.000 | 0.181 | 0.000 | 1.687 | 0.345 | 2.032 | 3.8% |
| 300 | 1.580 | 1.275 | 1.937 | 0.000 | 0.114 | 0.000 | 1.125 | 0.472 | 1.597 | 5.6% |
| 400 | 1.401 | 1.157 | 1.704 | 0.000 | 0.083 | 0.000 | 0.865 | 0.556 | 1.421 | 7.4% |
| 500 | 1.296 | 1.102 | 1.567 | 0.000 | 0.064 | 0.000 | 0.706 | 0.615 | 1.322 | 9.1% |
| 600 | 1.227 | 1.074 | 1.476 | 0.000 | 0.052 | 0.000 | 0.598 | 0.661 | 1.259 | 10.9% |
| 750 | 1.159 | 1.055 | 1.384 | 0.000 | 0.040 | 0.000 | 0.485 | 0.714 | 1.199 | 13.5% |
| 900 | 1.116 | 1.048 | 1.325 | 0.000 | 0.033 | 0.000 | 0.408 | 0.755 | 1.163 | 16.1% |

At 300 K the principal values are 1.27, 1.55 and 1.97, and the terms between branches give 30% of the mean. From 300 to 600 K the mean goes as T to the power −0.34, where particles with a classical heat capacity would give −1. The value at 50 K hangs on few modes, and is the least sure.

With the heat capacity C, the mean conductivity gives the diffusivity κ/C, which sets how fast a change of temperature spreads, and the effusivity √(κC), which sets how much heat a surface takes up.

| T (K) | κ (W/(m K)) | C (MJ/(m³ K)) | Diffusivity (mm²/s) | Effusivity (W √s/(m² K)) |
| --- | --- | --- | --- | --- |
| 100 | 4.30 | 1.27 | 3.39 | 2340 |
| 300 | 1.60 | 2.85 | 0.560 | 2130 |
| 600 | 1.26 | 3.37 | 0.373 | 2060 |

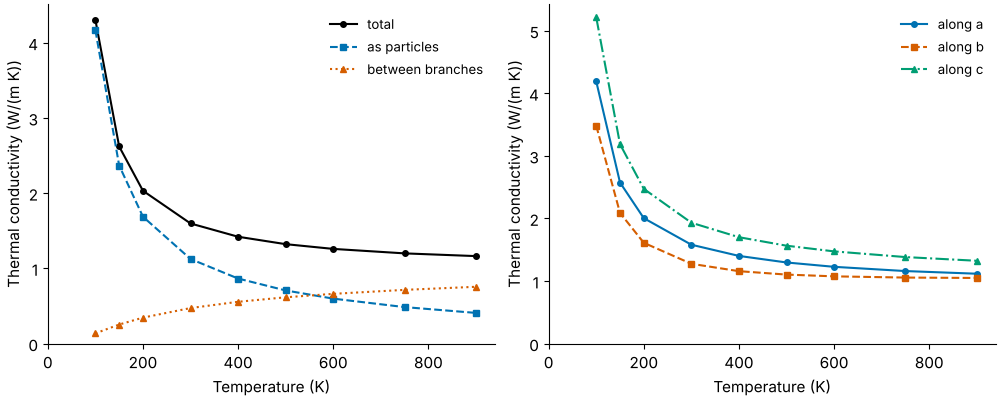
The lattice's thermal conductivity of ordering F1-2, from the first run (on a mesh, with Lorentzian lines), as the mean over directions with its two parts (left), and in total along the conventional cell's axes (right).

#### Which phonons carry it

| Frequency (THz) | Particle conductivity at 300 K (mW/(m K)) |
| --- | --- |
| 0.00 to 1.26 | 308.8 |
| 1.26 to 2.52 | 469.5 |
| 2.52 to 3.77 | 132.1 |
| 3.77 to 5.03 | 44.2 |
| 5.03 to 6.29 | 28.1 |
| 6.29 to 7.55 | 14.6 |
| 7.55 to 8.81 | 10.3 |
| 8.81 to 10.06 | 6.3 |
| 10.06 to 11.32 | 5.1 |
| 11.32 to 12.58 | 2.6 |
| 12.58 to 13.84 | 0.9 |
| 13.84 to 15.10 | 5.5 |
| 15.10 to 16.35 | 6.6 |
| 16.35 to 17.61 | 2.4 |
| 17.61 to 18.87 | 19.5 |
| 18.87 to 20.13 | 22.0 |
| 20.13 to 21.39 | 6.1 |
| 21.39 to 22.64 | 5.5 |
| 22.64 to 23.90 | 22.7 |
| 23.90 to 25.16 | 11.8 |

| Mean free path up to (nm) | Share of the particle conductivity |
| --- | --- |
| 0.12 | 0.6% |
| 0.24 | 2.6% |
| 0.48 | 6.8% |
| 0.96 | 15.0% |
| 1.9 | 26.6% |
| 3.9 | 40.9% |
| 7.7 | 57.0% |
| 15 | 77.8% |
| 31 | 93.1% |

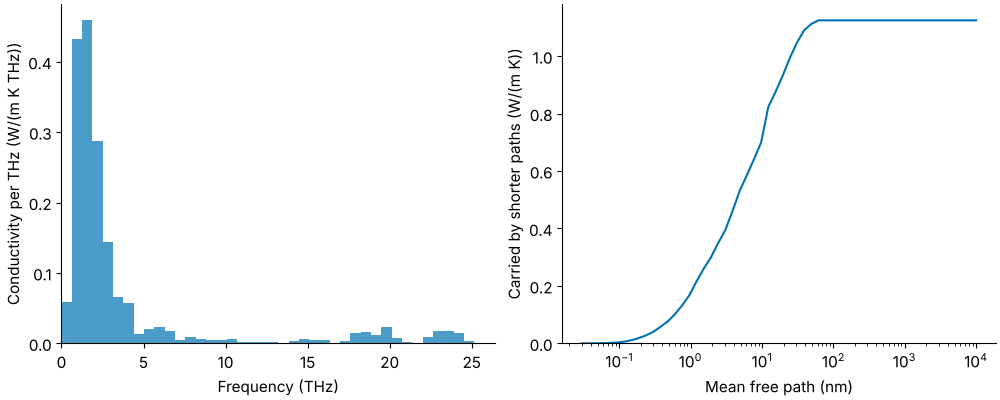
Which phonons of ordering F1-2 carry the particle part of the conductivity at 300 K, by frequency (left) and accumulated over mean free path (right). Half of it comes from under 1.8 THz, and half from paths shorter than 5.6 nm.

Walls a distance L apart add a rate of about v/L to each mode. This is the mean conductivity with them, taking the terms between branches as unchanged, beside that of an isotopically pure crystal.

| T (K) | Large crystal | L = 10 nm | L = 30 nm | L = 100 nm | L = 1,000 nm | No isotopes |
| --- | --- | --- | --- | --- | --- | --- |
| 100 | 4.30 | 1.35 | 2.18 | 3.12 | 4.11 | 4.31 |
| 300 | 1.60 | 1.17 | 1.37 | 1.50 | 1.59 | 1.60 |
| 600 | 1.26 | 1.12 | 1.19 | 1.24 | 1.26 | 1.26 |

#### Convergence

At 300 K, as means over directions in W/(m K):

| Run | Wave vectors | Range of the constants (Å) | As particles | Between branches | Total |
| --- | --- | --- | --- | --- | --- |
| Main | 405 | 4.70 | 1.125 | 0.472 | 1.597 |
| Coarser mesh | 168 | 4.70 | 1.119 | 0.464 | 1.583 |
| Coarser mesh and shorter range | 168 | 3.86 | 1.128 | 0.467 | 1.595 |

The bar below also uses the test against r²SCAN+rVV10 that was made for the thermal expansion, in which the potential's harmonic forces were 0.99 times DFT's, and its anharmonic ones 0.99 times.

The runs' differences give an error bar on the mean at 300 K. Where the finer mesh gives more, what a mesh misses is taken to go as its spacing. The particle part goes as the harmonic constants to the power 3.5, over the square of the cubic ones, and the coherence roughly as the root of the harmonic ones. Scaling each set to match DFT's forces gives the last two rows.

| Source | Arithmetic | Change (W/(m K)) |
| --- | --- | --- |
| Mesh, carried on to an endless one | (1.597 − 1.583)/(∛(405/168) − 1) | 0.041 |
| Range of the constants | 1.595 − 1.583 | 0.012 |
| The potential against DFT, in the particle part | 1.125 × (0.99²/0.99^3.5 − 1) | 0.017 |
| The potential against DFT, in the coherence | 0.472 × (1/√0.99 − 1) | 0.002 |

The root of the sum of their squares is 0.046 W/(m K).

A finite mesh misses the longest sound waves, and relaxation times treat collisions that keep the crystal momentum as if they resisted the flow. Both tend to make the value too low, and leaving out four-phonon scattering and defects makes it too high.

### Ordering F1-1

The structure (36 atoms in the primitive cell) is at rest in the potential, and its harmonic constants come from a supercell of 540 atoms.

#### How anharmonic it is

Six supercells were drawn at each temperature from the harmonic phonons' own distribution of displacements, with zero-point motion and without modes under 0.3 THz. The measure is the rms of the force that the harmonic constants miss, over the rms of the whole force. Perturbation theory is taken here to be rough where that passes 0.4.

| T (K) | All atoms | Li | F | Na | Si | Ti |
| --- | --- | --- | --- | --- | --- | --- |
| 100 | 0.207 | 0.347 | 0.210 | 0.282 | 0.182 | 0.197 |
| 300 | 0.275 | 0.476 | 0.289 | 0.400 | 0.192 | 0.234 |
| 600 | 0.409 | 0.675 | 0.416 | 0.531 | 0.254 | 0.311 |

#### Third-order force constants

Each atom of the primitive cell was moved by ±0.03 Å along each axis, together with each atom within 4.73 Å of it, in a supercell of 288 atoms. That took 48,528 supercells. From the force F on a third atom, Φ = −[F(+,+) − F(+,−) − F(−,+) + F(−,−)]/(4h²), where h is the step. The constants were kept for the 24,336 ordered sets of three atoms, the first in the primitive cell, that all lie within that range of one another. They should not depend on the order of the three, and averaging over the orders changed them by 0.32%. They should also sum to zero over any one atom, since moving the whole crystal costs nothing. The cut-off breaks that rule slightly, and restoring it changed them by 0.75%.

#### Widths

A mode decays into two others, or merges with one, at a rate given by the golden rule, and its width is that rate over 2π. The sum runs over a mesh of 144 wave vectors, of which 50 are distinct, with tetrahedra for the conservation of energy. Natural isotopes add a width that doesn't depend on temperature. Widths here are full widths in THz, and a lifetime is τ = 1/(2π × width). These are the optical modes at Γ. The rule fails for a mode that is wider than its frequency, and overstates the isotopes' width in a flat branch. No separate long-range electric term is added to the phonons, so the splitting of longitudinal from transverse optical modes is missing at Γ and rough near it.

| Mode | THz | Width at 100 K | 300 K | 600 K | From isotopes | Lifetime at 300 K (ps) |
| --- | --- | --- | --- | --- | --- | --- |
| 4 | 1.15 | 0.0049 | 0.0226 | 0.0476 | 0.0000 | 7.04 |
| 5 | 1.27 | 0.0091 | 0.0437 | 0.0934 | 0.0000 | 3.64 |
| 6 | 1.55 | 0.0189 | 0.0936 | 0.2005 | 0.0000 | 1.70 |
| 7 | 1.81 | 0.0084 | 0.0486 | 0.1065 | 0.0000 | 3.27 |
| 8 | 2.19 | 0.0139 | 0.0726 | 0.1567 | 0.0000 | 2.19 |
| 9 | 2.39 | 0.0280 | 0.1279 | 0.2696 | 0.0000 | 1.24 |
| 10 | 2.45 | 0.0130 | 0.0763 | 0.1669 | 0.0000 | 2.08 |
| 11 | 2.62 | 0.0217 | 0.1014 | 0.2144 | 0.0001 | 1.57 |
| 12 | 2.78 | 0.0354 | 0.1648 | 0.3476 | 0.0000 | 0.966 |
| 13 | 2.85 | 0.0441 | 0.2015 | 0.4250 | 0.0000 | 0.790 |
| 14 | 3.00 | 0.0394 | 0.1904 | 0.4047 | 0.0000 | 0.836 |
| 15 | 3.19 | 0.0349 | 0.1508 | 0.3185 | 0.0002 | 1.05 |
| 16 | 3.39 | 0.0270 | 0.1216 | 0.2570 | 0.0000 | 1.31 |
| 17 | 3.45 | 0.0331 | 0.1558 | 0.3319 | 0.0000 | 1.02 |
| 18 | 3.64 | 0.0554 | 0.2502 | 0.5281 | 0.0000 | 0.636 |
| 19 | 3.73 | 0.0637 | 0.2905 | 0.6131 | 0.0000 | 0.548 |
| 20 | 3.74 | 0.0243 | 0.1051 | 0.2212 | 0.0000 | 1.51 |
| 21 | 3.78 | 0.0273 | 0.1291 | 0.2760 | 0.0000 | 1.23 |
| 22 | 4.01 | 0.0521 | 0.2213 | 0.4640 | 0.0000 | 0.719 |
| 23 | 4.16 | 0.0486 | 0.1988 | 0.4147 | 0.0000 | 0.801 |
| 24 | 4.46 | 0.0374 | 0.1533 | 0.3228 | 0.0001 | 1.04 |
| 25 | 4.98 | 0.1111 | 0.4271 | 0.8841 | 0.0000 | 0.373 |
| 26 | 5.21 | 0.1166 | 0.4505 | 0.9348 | 0.0000 | 0.353 |
| 27 | 5.25 | 0.1032 | 0.3892 | 0.8058 | 0.0001 | 0.409 |
| 28 | 5.42 | 0.1285 | 0.4706 | 0.9711 | 0.0000 | 0.338 |
| 29 | 5.67 | 0.0848 | 0.2884 | 0.5896 | 0.0000 | 0.552 |
| 30 | 5.70 | 0.0867 | 0.2895 | 0.5912 | 0.0000 | 0.550 |
| 31 | 5.76 | 0.0880 | 0.3229 | 0.6677 | 0.0001 | 0.493 |
| 32 | 6.11 | 0.1256 | 0.4553 | 0.9371 | 0.0001 | 0.349 |
| 33 | 6.14 | 0.1605 | 0.5760 | 1.1867 | 0.0000 | 0.276 |
| 34 | 6.32 | 0.1128 | 0.3955 | 0.8156 | 0.0006 | 0.402 |
| 35 | 6.33 | 0.0570 | 0.2032 | 0.4202 | 0.0010 | 0.780 |
| 36 | 6.48 | 0.0856 | 0.2735 | 0.5575 | 0.0000 | 0.582 |
| 37 | 6.54 | 0.1149 | 0.3745 | 0.7657 | 0.0001 | 0.425 |
| 38 | 6.57 | 0.1156 | 0.3779 | 0.7739 | 0.0000 | 0.421 |
| 39 | 7.08 | 0.1280 | 0.4664 | 0.9649 | 0.0015 | 0.340 |
| 40 | 7.31 | 0.2162 | 0.7050 | 1.4420 | 0.0002 | 0.226 |
| 41 | 7.38 | 0.1645 | 0.5133 | 1.0403 | 0.0002 | 0.310 |
| 42 | 7.40 | 0.1672 | 0.5333 | 1.0852 | 0.0002 | 0.298 |
| 43 | 7.66 | 0.2172 | 0.5999 | 1.2004 | 0.0018 | 0.264 |
| 44 | 7.71 | 0.1337 | 0.4285 | 0.8732 | 0.0083 | 0.364 |
| 45 | 7.90 | 0.2880 | 0.9806 | 2.0130 | 0.0572 | 0.153 |
| 46 | 7.92 | 0.2201 | 0.8456 | 1.7652 | 0.1412 | 0.161 |
| 47 | 7.98 | 0.1734 | 0.5812 | 1.2028 | 0.0380 | 0.257 |
| 48 | 8.14 | 0.0794 | 0.3213 | 0.6759 | 0.0030 | 0.491 |
| 49 | 8.37 | 0.1773 | 0.4925 | 0.9844 | 0.0013 | 0.322 |
| 50 | 8.38 | 0.1755 | 0.4854 | 0.9700 | 0.0014 | 0.327 |
| 51 | 8.44 | 0.1173 | 0.3489 | 0.7063 | 0.0012 | 0.455 |
| 52 | 8.45 | 0.0875 | 0.2783 | 0.5701 | 0.0093 | 0.553 |
| 53 | 8.55 | 0.0397 | 0.1495 | 0.3143 | 0.0001 | 1.06 |
| 54 | 8.62 | 0.2120 | 0.6256 | 1.2661 | 0.0088 | 0.251 |
| 55 | 8.66 | 0.1674 | 0.6054 | 1.2556 | 0.0197 | 0.255 |
| 56 | 8.86 | 0.1344 | 0.3665 | 0.7312 | 0.0066 | 0.427 |
| 57 | 9.02 | 0.0825 | 0.2761 | 0.5691 | 0.0078 | 0.561 |
| 58 | 9.05 | 0.2144 | 0.6892 | 1.4082 | 0.0784 | 0.207 |
| 59 | 9.11 | 0.4578 | 1.2061 | 2.3913 | 0.0100 | 0.131 |
| 60 | 9.13 | 0.3073 | 0.9021 | 1.8206 | 0.0443 | 0.168 |
| 61 | 9.26 | 0.4653 | 1.2276 | 2.4306 | 0.0308 | 0.126 |
| 62 | 9.78 | 0.1515 | 0.4232 | 0.8524 | 0.0067 | 0.370 |
| 63 | 9.79 | 0.3809 | 1.0414 | 2.0832 | 0.0601 | 0.144 |
| 64 | 9.83 | 0.2124 | 0.5194 | 1.0196 | 0.0001 | 0.306 |
| 65 | 10.04 | 0.2347 | 0.7020 | 1.4354 | 0.0646 | 0.208 |
| 66 | 10.20 | 0.3520 | 0.9180 | 1.8227 | 0.0394 | 0.166 |
| 67 | 10.35 | 0.3199 | 0.7843 | 1.5380 | 0.0022 | 0.202 |
| 68 | 10.40 | 0.2778 | 0.7147 | 1.4138 | 0.0024 | 0.222 |
| 69 | 10.77 | 0.2580 | 0.6325 | 1.2433 | 0.0007 | 0.251 |
| 70 | 11.24 | 0.3880 | 0.9349 | 1.8305 | 0.0210 | 0.166 |
| 71 | 12.08 | 0.3551 | 0.8327 | 1.6258 | 0.0774 | 0.175 |
| 72 | 12.11 | 0.4345 | 0.9887 | 1.9173 | 0.0095 | 0.159 |
| 73 | 12.13 | 0.2813 | 0.6355 | 1.2300 | 0.0001 | 0.250 |
| 74 | 12.26 | 0.1273 | 0.3038 | 0.5951 | 0.0008 | 0.523 |
| 75 | 12.28 | 0.1939 | 0.4303 | 0.8324 | 0.0000 | 0.370 |
| 76 | 12.59 | 0.0910 | 0.2196 | 0.4313 | 0.0000 | 0.725 |
| 77 | 12.74 | 0.2283 | 0.5219 | 1.0161 | 0.0033 | 0.303 |
| 78 | 12.84 | 0.0874 | 0.2057 | 0.4014 | 0.0000 | 0.774 |
| 79 | 14.02 | 0.0902 | 0.1958 | 0.3785 | 0.0000 | 0.813 |
| 80 | 14.28 | 0.1710 | 0.3635 | 0.6995 | 0.0022 | 0.435 |
| 81 | 14.67 | 0.1001 | 0.2387 | 0.4785 | 0.0011 | 0.664 |
| 82 | 14.70 | 0.1750 | 0.4339 | 0.8624 | 0.0001 | 0.367 |
| 83 | 14.79 | 0.0780 | 0.1906 | 0.3849 | 0.0006 | 0.832 |
| 84 | 14.82 | 0.2280 | 0.5402 | 1.0656 | 0.0002 | 0.294 |
| 85 | 14.99 | 0.0696 | 0.1918 | 0.3986 | 0.0002 | 0.829 |
| 86 | 15.06 | 0.0831 | 0.1790 | 0.3458 | 0.0020 | 0.879 |
| 87 | 15.11 | 0.2412 | 0.5667 | 1.1138 | 0.0004 | 0.281 |
| 88 | 15.60 | 0.0844 | 0.1819 | 0.3589 | 0.0004 | 0.873 |
| 89 | 15.61 | 0.0689 | 0.1569 | 0.3111 | 0.0005 | 1.01 |
| 90 | 15.72 | 0.1410 | 0.2706 | 0.5088 | 0.0037 | 0.580 |
| 91 | 15.86 | 0.1798 | 0.4129 | 0.8189 | 0.0020 | 0.384 |
| 92 | 16.05 | 0.2123 | 0.4675 | 0.9092 | 0.0017 | 0.339 |
| 93 | 17.13 | 0.1968 | 0.4192 | 0.8001 | 0.0099 | 0.371 |
| 94 | 17.24 | 0.2228 | 0.4659 | 0.8828 | 0.0057 | 0.338 |
| 95 | 18.29 | 0.2036 | 0.4153 | 0.7814 | 0.0099 | 0.374 |
| 96 | 18.40 | 0.2756 | 0.5330 | 0.9915 | 0.0132 | 0.291 |
| 97 | 18.73 | 0.2215 | 0.4203 | 0.7802 | 0.0061 | 0.373 |
| 98 | 18.93 | 0.0989 | 0.1810 | 0.3335 | 0.0000 | 0.879 |
| 99 | 19.24 | 0.1334 | 0.2294 | 0.4168 | 0.0016 | 0.689 |
| 100 | 20.32 | 0.0871 | 0.1785 | 0.3417 | 0.0000 | 0.892 |
| 101 | 20.45 | 0.1742 | 0.3037 | 0.5567 | 0.0002 | 0.524 |
| 102 | 21.17 | 0.2146 | 0.3592 | 0.6425 | 0.0029 | 0.440 |
| 103 | 21.95 | 0.0700 | 0.1496 | 0.2857 | 0.0269 | 0.902 |
| 104 | 22.24 | 0.0997 | 0.1764 | 0.3213 | 0.0240 | 0.794 |
| 105 | 22.86 | 0.1762 | 0.2935 | 0.5251 | 0.0213 | 0.506 |
| 106 | 23.07 | 0.1237 | 0.2049 | 0.3656 | 0.0283 | 0.683 |
| 107 | 24.20 | 0.1900 | 0.2989 | 0.5224 | 0.0171 | 0.504 |
| 108 | 24.98 | 0.2286 | 0.3440 | 0.5920 | 0.0189 | 0.439 |

Over the whole mesh at 300 K, with the branches numbered by frequency and the means weighted by heat capacity:

| Branch | Mean THz | Heat capacity (kJ/(m³ K)) | Mean speed (km/s) | Mean width (THz) | Particle conductivity (mW/(m K)) |
| --- | --- | --- | --- | --- | --- |
| 1 | 1.40 | 30.3 | 3.263 | 0.0902 | 532.8 |
| 2 | 1.67 | 33.0 | 1.850 | 0.0749 | 147.2 |
| 3 | 1.91 | 33.0 | 1.594 | 0.0768 | 91.0 |
| 4 | 2.07 | 33.2 | 1.415 | 0.0779 | 112.8 |
| 5 | 2.26 | 33.1 | 1.173 | 0.0932 | 44.4 |
| 6 | 2.41 | 33.1 | 1.031 | 0.0949 | 32.6 |
| 7 | 2.53 | 33.0 | 1.038 | 0.1026 | 36.6 |
| 8 | 2.64 | 33.0 | 0.803 | 0.1062 | 18.3 |
| 9 | 2.75 | 32.9 | 0.682 | 0.1167 | 14.5 |
| 10 | 2.84 | 32.9 | 0.654 | 0.1224 | 9.4 |
| 11 | 2.97 | 32.8 | 0.620 | 0.1256 | 8.7 |
| 12 | 3.06 | 32.8 | 0.623 | 0.1317 | 7.3 |
| 13 | 3.18 | 32.8 | 0.597 | 0.1518 | 5.7 |
| 14 | 3.25 | 32.7 | 0.518 | 0.1494 | 4.3 |
| 15 | 3.35 | 32.7 | 0.485 | 0.1495 | 3.8 |
| 16 | 3.41 | 32.6 | 0.541 | 0.1553 | 5.0 |
| 17 | 3.53 | 32.6 | 0.583 | 0.1516 | 6.0 |
| 18 | 3.61 | 32.6 | 0.552 | 0.1542 | 5.7 |
| 19 | 3.73 | 32.5 | 0.511 | 0.1738 | 3.6 |
| 20 | 3.84 | 32.4 | 0.528 | 0.1709 | 4.3 |
| 21 | 3.97 | 32.4 | 0.718 | 0.1844 | 7.9 |
| 22 | 4.07 | 32.3 | 0.650 | 0.1808 | 5.7 |
| 23 | 4.23 | 32.2 | 0.700 | 0.1924 | 6.3 |
| 24 | 4.36 | 32.1 | 0.806 | 0.2088 | 7.6 |
| 25 | 4.92 | 31.8 | 0.438 | 0.2789 | 1.5 |
| 26 | 5.07 | 31.7 | 0.639 | 0.3224 | 2.6 |
| 27 | 5.20 | 31.6 | 0.537 | 0.3385 | 1.8 |
| 28 | 5.30 | 31.5 | 0.734 | 0.3414 | 3.5 |
| 29 | 5.46 | 31.4 | 0.594 | 0.3404 | 2.4 |
| 30 | 5.57 | 31.3 | 0.595 | 0.3492 | 2.5 |
| 31 | 5.74 | 31.2 | 0.554 | 0.3492 | 1.8 |
| 32 | 5.87 | 31.1 | 0.527 | 0.3873 | 1.5 |
| 33 | 6.02 | 31.0 | 0.589 | 0.4356 | 2.6 |
| 34 | 6.15 | 30.9 | 0.531 | 0.4198 | 1.7 |
| 35 | 6.29 | 30.8 | 0.353 | 0.4479 | 0.6 |
| 36 | 6.37 | 30.7 | 0.396 | 0.4140 | 1.4 |
| 37 | 6.47 | 30.6 | 0.402 | 0.4374 | 0.8 |
| 38 | 6.56 | 30.6 | 0.383 | 0.4248 | 0.8 |
| 39 | 6.75 | 30.4 | 0.525 | 0.5433 | 1.2 |
| 40 | 6.87 | 30.3 | 0.517 | 0.5895 | 1.0 |
| 41 | 7.14 | 30.1 | 0.540 | 0.5600 | 1.2 |
| 42 | 7.29 | 29.9 | 0.731 | 0.5481 | 2.3 |
| 43 | 7.57 | 29.7 | 0.384 | 0.5967 | 0.5 |
| 44 | 7.70 | 29.5 | 0.384 | 0.6515 | 0.5 |
| 45 | 7.84 | 29.4 | 0.329 | 0.5580 | 0.5 |
| 46 | 7.94 | 29.3 | 0.425 | 0.5827 | 1.0 |
| 47 | 8.06 | 29.2 | 0.432 | 0.6485 | 0.7 |
| 48 | 8.15 | 29.1 | 0.547 | 0.5640 | 1.1 |
| 49 | 8.29 | 29.0 | 0.295 | 0.4766 | 0.5 |
| 50 | 8.36 | 28.9 | 0.212 | 0.5118 | 0.2 |
| 51 | 8.42 | 28.8 | 0.340 | 0.5193 | 0.4 |
| 52 | 8.48 | 28.8 | 0.342 | 0.5157 | 0.4 |
| 53 | 8.55 | 28.7 | 0.336 | 0.4800 | 0.6 |
| 54 | 8.61 | 28.6 | 0.348 | 0.4820 | 0.6 |
| 55 | 8.71 | 28.5 | 0.314 | 0.4505 | 0.5 |
| 56 | 8.77 | 28.5 | 0.341 | 0.4987 | 0.5 |
| 57 | 8.87 | 28.4 | 0.350 | 0.6305 | 0.4 |
| 58 | 8.91 | 28.3 | 0.301 | 0.6147 | 0.3 |
| 59 | 9.07 | 28.2 | 0.404 | 0.7728 | 0.5 |
| 60 | 9.20 | 28.0 | 0.360 | 0.8880 | 0.3 |
| 61 | 9.30 | 27.9 | 0.469 | 0.9081 | 0.5 |
| 62 | 9.45 | 27.8 | 0.641 | 0.7997 | 1.0 |
| 63 | 9.71 | 27.5 | 0.349 | 0.6564 | 0.4 |
| 64 | 9.85 | 27.3 | 0.483 | 0.7150 | 0.6 |
| 65 | 10.12 | 27.0 | 0.470 | 0.8388 | 0.4 |
| 66 | 10.28 | 26.8 | 0.295 | 0.9017 | 0.2 |
| 67 | 10.65 | 26.4 | 0.631 | 1.2130 | 0.9 |
| 68 | 10.78 | 26.3 | 0.745 | 1.3633 | 0.9 |
| 69 | 11.04 | 26.0 | 0.700 | 0.8965 | 1.3 |
| 70 | 11.21 | 25.8 | 0.689 | 0.8325 | 1.0 |
| 71 | 11.85 | 25.0 | 0.438 | 1.0704 | 0.4 |
| 72 | 12.08 | 24.7 | 0.324 | 0.8654 | 0.2 |
| 73 | 12.21 | 24.6 | 0.189 | 0.6239 | 0.1 |
| 74 | 12.26 | 24.5 | 0.244 | 0.5134 | 0.2 |
| 75 | 12.34 | 24.4 | 0.233 | 0.4425 | 0.2 |
| 76 | 12.40 | 24.4 | 0.283 | 0.4169 | 0.3 |
| 77 | 12.56 | 24.2 | 0.378 | 0.4653 | 0.6 |
| 78 | 12.66 | 24.0 | 0.295 | 0.4184 | 0.4 |
| 79 | 14.38 | 21.9 | 0.547 | 0.2087 | 2.4 |
| 80 | 14.45 | 21.8 | 0.457 | 0.2408 | 1.3 |
| 81 | 14.62 | 21.6 | 0.350 | 0.2384 | 0.7 |
| 82 | 14.76 | 21.5 | 0.272 | 0.3022 | 0.4 |
| 83 | 14.87 | 21.3 | 0.254 | 0.3574 | 0.3 |
| 84 | 14.95 | 21.2 | 0.249 | 0.3567 | 0.3 |
| 85 | 15.06 | 21.1 | 0.330 | 0.3778 | 0.4 |
| 86 | 15.14 | 21.0 | 0.280 | 0.4061 | 0.3 |
| 87 | 15.36 | 20.7 | 0.647 | 0.4255 | 1.4 |
| 88 | 15.44 | 20.6 | 0.665 | 0.4360 | 1.5 |
| 89 | 15.67 | 20.3 | 0.727 | 0.2515 | 2.8 |
| 90 | 15.79 | 20.2 | 0.493 | 0.2383 | 1.7 |
| 91 | 15.98 | 19.9 | 0.543 | 0.2652 | 1.4 |
| 92 | 16.12 | 19.8 | 0.427 | 0.3179 | 0.7 |
| 93 | 17.49 | 18.1 | 0.975 | 0.4533 | 2.8 |
| 94 | 17.76 | 17.8 | 1.283 | 0.4301 | 4.7 |
| 95 | 18.26 | 17.2 | 1.031 | 0.4336 | 3.2 |
| 96 | 18.56 | 16.8 | 1.238 | 0.4196 | 4.4 |
| 97 | 19.14 | 16.2 | 0.464 | 0.2705 | 1.1 |
| 98 | 19.25 | 16.0 | 0.422 | 0.3037 | 0.8 |
| 99 | 19.82 | 15.4 | 1.497 | 0.3081 | 7.2 |
| 100 | 20.25 | 14.9 | 0.670 | 0.2479 | 2.9 |
| 101 | 20.45 | 14.7 | 0.540 | 0.2511 | 2.1 |
| 102 | 20.85 | 14.2 | 1.391 | 0.3517 | 6.0 |
| 103 | 22.28 | 12.7 | 0.661 | 0.2035 | 2.5 |
| 104 | 22.48 | 12.5 | 0.866 | 0.2369 | 3.2 |
| 105 | 22.93 | 12.1 | 0.880 | 0.3259 | 2.1 |
| 106 | 23.25 | 11.8 | 1.494 | 0.3551 | 5.9 |
| 107 | 24.29 | 10.8 | 1.537 | 0.4106 | 3.9 |
| 108 | 24.80 | 10.3 | 1.680 | 0.3709 | 4.9 |

The heat capacity comes to 2.85 MJ/(m³ K), and the last column to 1.25 W/(m K). The mean mode moves at 0.62 km/s and has a width of 0.41 THz, against a mean spacing between branches of 25.66/108 = 0.24 THz. Weighted by the particle conductivity, the median speed is 2.93 km/s, the median lifetime 2.8 ps and the median mean free path 9.1 nm.

#### The conductivity

Conductivities are in W/(m K). x, y and z are the Cartesian axes in which the conventional cell's unit vectors are a = (1.000, 0.000, 0.000), b = (0.000, 1.000, 0.000), c = (0.000, 0.000, 1.000).

| T (K) | xx | yy | zz | yz | xz | xy | Mean as particles | Mean between branches | Mean in total | Width ÷ frequency, capped at 100%, mean by heat capacity |
| --- | --- | --- | --- | --- | --- | --- | --- | --- | --- | --- |
| 50 | 27.258 | 15.366 | 2.028 | 0.000 | 0.000 | 0.000 | 14.833 | 0.051 | 14.884 | 0.4% |
| 100 | 8.894 | 5.461 | 0.839 | 0.000 | 0.000 | 0.000 | 4.835 | 0.229 | 5.065 | 1.5% |
| 150 | 5.212 | 3.395 | 0.681 | 0.000 | 0.000 | 0.000 | 2.725 | 0.372 | 3.096 | 2.6% |
| 200 | 3.852 | 2.643 | 0.667 | 0.000 | 0.000 | 0.000 | 1.918 | 0.470 | 2.387 | 3.5% |
| 300 | 2.757 | 2.050 | 0.705 | 0.000 | 0.000 | 0.000 | 1.245 | 0.592 | 1.837 | 5.2% |
| 400 | 2.278 | 1.790 | 0.750 | 0.000 | 0.000 | 0.000 | 0.939 | 0.667 | 1.606 | 6.9% |
| 500 | 2.000 | 1.638 | 0.789 | 0.000 | 0.000 | 0.000 | 0.757 | 0.719 | 1.476 | 8.5% |
| 600 | 1.818 | 1.536 | 0.821 | 0.000 | 0.000 | 0.000 | 0.635 | 0.757 | 1.392 | 10.1% |
| 750 | 1.638 | 1.435 | 0.861 | 0.000 | 0.000 | 0.000 | 0.512 | 0.800 | 1.312 | 12.6% |
| 900 | 1.521 | 1.369 | 0.893 | 0.000 | 0.000 | 0.000 | 0.428 | 0.833 | 1.261 | 15.0% |

At 300 K the principal values are 0.705, 2.05 and 2.76, and the terms between branches give 32% of the mean. From 300 to 600 K the mean goes as T to the power −0.40, where particles with a classical heat capacity would give −1. The value at 50 K hangs on few modes, and is the least sure.

With the heat capacity C, the mean conductivity gives the diffusivity κ/C, which sets how fast a change of temperature spreads, and the effusivity √(κC), which sets how much heat a surface takes up.

| T (K) | κ (W/(m K)) | C (MJ/(m³ K)) | Diffusivity (mm²/s) | Effusivity (W √s/(m² K)) |
| --- | --- | --- | --- | --- |
| 100 | 5.06 | 1.27 | 4.00 | 2530 |
| 300 | 1.84 | 2.85 | 0.645 | 2290 |
| 600 | 1.39 | 3.37 | 0.413 | 2170 |

#### Which phonons carry it

| Frequency (THz) | Particle conductivity at 300 K (mW/(m K)) |
| --- | --- |
| 0.00 to 1.28 | 587.5 |
| 1.28 to 2.56 | 409.3 |
| 2.56 to 3.85 | 94.8 |
| 3.85 to 5.13 | 34.6 |
| 5.13 to 6.41 | 19.3 |
| 6.41 to 7.69 | 8.0 |
| 7.69 to 8.98 | 7.9 |
| 8.98 to 10.26 | 3.7 |
| 10.26 to 11.54 | 4.1 |
| 11.54 to 12.82 | 2.5 |
| 12.82 to 14.10 | 0.0 |
| 14.10 to 15.39 | 7.2 |
| 15.39 to 16.67 | 8.5 |
| 16.67 to 17.95 | 6.8 |
| 17.95 to 19.23 | 9.7 |
| 19.23 to 20.52 | 12.2 |
| 20.52 to 21.80 | 6.4 |
| 21.80 to 23.08 | 8.3 |
| 23.08 to 24.36 | 8.1 |
| 24.36 to 25.64 | 6.1 |

| Mean free path up to (nm) | Share of the particle conductivity |
| --- | --- |
| 0.12 | 0.5% |
| 0.24 | 1.9% |
| 0.48 | 5.0% |
| 0.96 | 11.4% |
| 1.9 | 18.7% |
| 3.9 | 29.1% |
| 7.7 | 45.8% |
| 15 | 62.9% |
| 31 | 74.1% |
| 62 | 75.1% |

Walls a distance L apart add a rate of about v/L to each mode. This is the mean conductivity with them, taking the terms between branches as unchanged, beside that of an isotopically pure crystal.

| T (K) | Large crystal | L = 10 nm | L = 30 nm | L = 100 nm | L = 1,000 nm | No isotopes |
| --- | --- | --- | --- | --- | --- | --- |
| 100 | 5.06 | 1.34 | 2.16 | 3.18 | 4.63 | 5.07 |
| 300 | 1.84 | 1.23 | 1.45 | 1.65 | 1.81 | 1.84 |
| 600 | 1.39 | 1.17 | 1.27 | 1.34 | 1.39 | 1.39 |

#### Convergence

At 300 K, as means over directions in W/(m K):

| Run | Wave vectors | Range of the constants (Å) | As particles | Between branches | Total |
| --- | --- | --- | --- | --- | --- |
| Main | 144 | 4.73 | 1.245 | 0.592 | 1.837 |
| Coarser mesh | 60 | 4.73 | 0.953 | 0.585 | 1.538 |
| Coarser mesh and shorter range | 60 | 3.86 | 1.039 | 0.582 | 1.622 |

The conductivity of ordering F1-1 by mesh, at 300 K in W/(m K):

| Run | Wave vectors | Of those, on the line through Γ along the cell's longest repeat | Along that repeat | Along a | Along b | Along c | Mean | Largest share of the particle part in one mode and its images |
| --- | --- | --- | --- | --- | --- | --- | --- | --- |
| Main | 144 | 2 | 0.705 | 2.76 | 2.05 | 0.705 | 1.84 | 25% |
| Second run | 192 | 3 | 1.01 | 2.33 | 1.84 | 1.01 | 1.73 | 10% |

The bar below also uses the test against r²SCAN+rVV10 that was made for the thermal expansion, in which the potential's harmonic forces were 0.99 times DFT's, and its anharmonic ones 1.00 times.

The runs' differences give an error bar on the mean at 300 K. Where the finer mesh gives more, what a mesh misses is taken to go as its spacing. The particle part goes as the harmonic constants to the power 3.5, over the square of the cubic ones, and the coherence roughly as the root of the harmonic ones. Scaling each set to match DFT's forces gives the last two rows.

| Source | Arithmetic | Change (W/(m K)) |
| --- | --- | --- |
| Mesh, carried on to an endless one | (1.837 − 1.538)/(∛(144/60) − 1) | 0.882 |
| Range of the constants | 1.622 − 1.538 | 0.084 |
| The potential against DFT, in the particle part | 1.245 × (1.00²/0.99^3.5 − 1) | 0.045 |
| The potential against DFT, in the coherence | 0.592 × (1/√0.99 − 1) | 0.003 |

The root of the sum of their squares is 0.887 W/(m K).

A finite mesh misses the longest sound waves, and relaxation times treat collisions that keep the crystal momentum as if they resisted the flow. Both tend to make the value too low, and leaving out four-phonon scattering and defects makes it too high.

### The polymorph's values

| T (K) | Mean over directions (W/(m K)) | Share from coherence between branches | Spread among orderings |
| --- | --- | --- | --- |
| 100 | 4.66 | 4% | 0.38 |
| 200 | 2.20 | 18% | 0.18 |
| 300 | 1.71 | 31% | 0.12 |
| 600 | 1.32 | 53% | 0.066 |
| 900 | 1.21 | 65% | 0.049 |

At 300 K the mean is 1.7 ± 0.4 W/(m K). That bar is the mean's alone, and covers the mesh and the range of the third-order constants, and the potential's difference from DFT. It doesn't cover the harmonic supercell's size, four-phonon scattering, the shift of frequencies with temperature or defects, which may matter more.

At 300 K ordering F1-2 conducts 1.58, 1.27 and 1.93 W/(m K) along its conventional axes a, b and c. Half of its particle part comes from mean free paths under 5.6 nm, and grains of 30 nm would bring the average over the orderings down to 1.41 W/(m K).

The error bar is the weighted mean of the orderings' own, which are 0.046 for ordering F1-2 and 0.887 for ordering F1-1. A screw axis or glide plane pairs bands on the zone's faces. Where the mesh has points there, their heat can be counted as coherence, so that share may be too high and the particle part too low. The total is hardly affected, but the figures for grains and free paths rest on the particle part. The main mesh of ordering F1-1 misses the sound waves that run straight along the cell's longest repeat. It gives 0.705 W/(m K) that way at 300 K, against 1.01 on 192 wave vectors, which include them, and the mean goes from 1.84 to 1.73. A mesh that is fine along that line and coarse across it can overstate those waves instead. The bar doesn't cover this, and the anisotropy and the course with temperature in that direction are no surer than these differences. In ordering F1-1 a coarser mesh changes the value at 300 K by −16%, so it isn't converged to better than that. In ordering F1-1 a single mode and its images carry 25% of the particle part, which a finer mesh may change. With the force constants interpolated between the supercell's own wave vectors, ordering F1-2 has imaginary modes down to 0.39i THz, which are left out of any sum that meets them. At q = (1/13, 1/13, −1/13) in the conventional cell's reciprocal axes, interpolation gives 0.39i THz, and a supercell that holds that wave vector gives 0.59 THz. So that mode is an artefact of the interpolation. False softness tends to overstate the atoms' thermal motion, and makes other values that hang on the lowest modes less sure. With the force constants interpolated between the supercell's own wave vectors, ordering F1-1 has imaginary modes down to 1.34i THz, which are left out of any sum that meets them. At q = (1/2, 1/2, 0) in the conventional cell's reciprocal axes, interpolation gives 1.34i THz, and a supercell that holds that wave vector gives 2.01 THz. So that mode is an artefact of the interpolation. False softness tends to overstate the atoms' thermal motion, and makes other values that hang on the lowest modes less sure. In ordering F1-2 41% of the rms force at 600 K isn't harmonic, so its values at that temperature and above are rough. For Li in ordering F1-2 51% of the rms force isn't harmonic at 300 K, so that element's motion is rough from there. In ordering F1-1 41% of the rms force at 600 K isn't harmonic, so its values at that temperature and above are rough. For Li in ordering F1-1 48% of the rms force isn't harmonic at 300 K, so that element's motion is rough from there. No separate long-range electric term is added to the phonons, so the splitting of longitudinal from transverse optical modes is missing at Γ and rough near it. The values are for a perfect crystal, and assume that the phase survives at each temperature.

Further known sources of error: the mesh of k-points or wave vectors.

## Inelastic neutron scattering of polymorph F1

The phonons here are calculated in the learned interatomic potential that was used for the structure search.

A neutron that creates a phonon loses that phonon's energy, so the scattering at each momentum transfer Q maps the spectrum. For one mode of angular frequency ω and eigenvector e, the strength is |Σ b·exp(−Q·U·Q/2)·(Q·e)/√m|²·(n + 1)·ħ/(2ω). Σ runs over the primitive cell's N atoms, b is the natural element's coherent scattering length in pymatgen's table, U the atom's mean square displacement, m its mass and n the mode's occupation. The dynamical matrix is taken at Q with the atoms' positions in its phases, so e already holds the phase factor through which the atoms interfere. S(Q, E) is the sum of the strengths in an energy bin, averaged over the directions of Q, and divided by N and by the bin's width. Modes under 0.1 THz are left out.

Polymorph F1 is an ensemble of orderings. This covers ordering F1-2 (P2, 18 atoms) and ordering F1-1 (P2_12_12, 36 atoms), which stand for 53% and 47% of its weight at 300 K, each for itself and for any uncalculated orderings that are assigned to it.

### Ordering F1-2

The phonons are the learned potential's, from a supercell of 504 atoms. In each of 40 shells of Q, 0.25 1/Å thick, 100 vectors were drawn at random. The table gives S(Q, E) in thousandths of fm² per meV and atom, averaged over ranges of Q in 1/Å. Empty rows are skipped. Below the optical modes the scattering comes from few of the vectors, and is the least sure. Warming fills the low modes, but its thermal factor also weakens every one-phonon line, so the warm spectrum can lie under the cold one at high energies.

| Energy (meV) | 20 K, Q 0 to 2 | 20 K, Q 2 to 4 | 20 K, Q 4 to 6 | 20 K, Q 6 to 8 | 20 K, Q 8 to 10 | 300 K, Q 2 to 10 |
| --- | --- | --- | --- | --- | --- | --- |
| 0.0 to 2.6 | 0.4 | 11.7 | 27.1 | 37.9 | 112.7 | 210.9 |
| 2.6 to 5.3 | 0.6 | 12.6 | 21.4 | 36.9 | 82.8 | 115.7 |
| 5.3 to 7.9 | 1.3 | 20.0 | 54.4 | 96.4 | 129.5 | 157.2 |
| 7.9 to 10.6 | 2.1 | 42.6 | 107.6 | 160.2 | 246.5 | 219.9 |
| 10.6 to 13.2 | 3.0 | 54.7 | 130.8 | 198.2 | 321.9 | 223.9 |
| 13.2 to 15.9 | 2.7 | 50.1 | 117.1 | 181.4 | 286.4 | 175.4 |
| 15.9 to 18.5 | 1.8 | 23.0 | 51.0 | 88.2 | 131.1 | 74.6 |
| 18.5 to 21.1 | 0.8 | 12.6 | 26.7 | 47.5 | 66.5 | 32.7 |
| 21.1 to 23.8 | 1.5 | 13.8 | 33.4 | 55.7 | 84.8 | 37.1 |
| 23.8 to 26.4 | 2.2 | 15.3 | 39.0 | 67.5 | 92.7 | 41.7 |
| 26.4 to 29.1 | 1.7 | 10.0 | 28.2 | 45.3 | 59.9 | 26.4 |
| 29.1 to 31.7 | 1.4 | 8.7 | 21.3 | 38.3 | 51.6 | 20.7 |
| 31.7 to 34.4 | 1.5 | 9.5 | 23.3 | 44.7 | 60.7 | 22.5 |
| 34.4 to 37.0 | 3.5 | 21.4 | 54.3 | 94.4 | 134.2 | 47.7 |
| 37.0 to 39.6 | 1.6 | 8.6 | 20.0 | 36.3 | 50.4 | 17.3 |
| 39.6 to 42.3 | 1.8 | 6.5 | 17.4 | 29.9 | 41.8 | 14.4 |
| 42.3 to 44.9 | 0.7 | 2.6 | 7.2 | 12.4 | 18.4 | 6.0 |
| 44.9 to 47.6 | 0.4 | 1.6 | 5.1 | 8.8 | 11.5 | 4.0 |
| 47.6 to 50.2 | 1.1 | 4.2 | 12.5 | 22.0 | 29.1 | 9.9 |
| 50.2 to 52.9 | 2.8 | 9.9 | 30.4 | 55.6 | 73.0 | 23.6 |
| 52.9 to 55.5 | 0.0 | 0.0 | 0.1 | 0.1 | 0.1 | 0.1 |
| 58.1 to 60.8 | 0.6 | 4.9 | 15.4 | 27.2 | 39.7 | 12.5 |
| 60.8 to 63.4 | 0.9 | 8.1 | 21.0 | 35.5 | 49.8 | 16.7 |
| 63.4 to 66.1 | 1.1 | 7.3 | 19.6 | 34.0 | 48.1 | 15.8 |
| 66.1 to 68.7 | 0.2 | 1.6 | 4.1 | 5.8 | 8.9 | 3.0 |
| 68.7 to 71.4 | 0.0 | 0.2 | 0.5 | 1.1 | 1.1 | 0.4 |
| 71.4 to 74.0 | 0.1 | 0.9 | 1.6 | 4.2 | 5.2 | 1.6 |
| 74.0 to 76.6 | 0.3 | 2.0 | 4.7 | 8.8 | 11.7 | 3.7 |
| 76.6 to 79.3 | 0.3 | 1.2 | 3.7 | 6.9 | 9.7 | 2.9 |
| 79.3 to 81.9 | 0.7 | 2.5 | 6.6 | 12.5 | 16.8 | 5.1 |
| 81.9 to 84.6 | 1.1 | 2.4 | 8.2 | 15.6 | 20.4 | 6.5 |
| 84.6 to 87.2 | 0.1 | 0.5 | 1.2 | 1.9 | 2.9 | 0.9 |
| 87.2 to 89.8 | 0.0 | 0.0 | 0.0 | 0.1 | 0.1 | 0.0 |
| 89.8 to 92.5 | 0.1 | 0.6 | 0.8 | 1.8 | 2.7 | 0.8 |
| 92.5 to 95.1 | 0.3 | 1.9 | 2.9 | 7.2 | 9.8 | 3.2 |
| 95.1 to 97.8 | 0.1 | 1.0 | 2.0 | 4.6 | 5.6 | 1.9 |
| 97.8 to 100.4 | 0.1 | 1.0 | 1.6 | 3.3 | 5.1 | 1.6 |
| 100.4 to 103.1 | 0.1 | 0.8 | 1.0 | 2.8 | 4.1 | 1.2 |
| 103.1 to 105.7 | 0.0 | 0.1 | 0.4 | 0.8 | 0.6 | 0.3 |

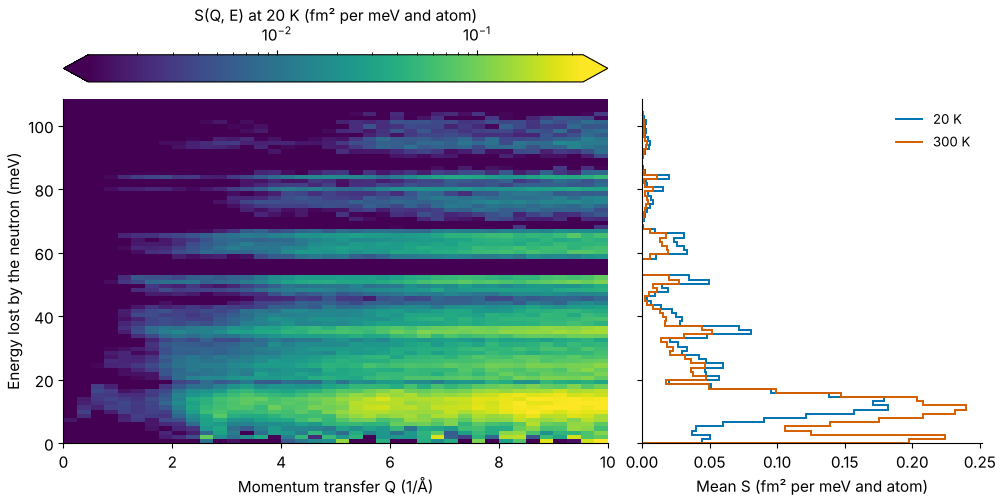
The coherent one-phonon scattering by a powder of ordering F1-2 at 20 K (left, on a logarithmic scale), and its mean over Q from 2 to 10 1/Å at two temperatures (right). The speckle comes from sampling 100 vectors in each shell of Q.

These are the peaks of the mean spectrum at 20 K. A peak is a bin, 1.32 meV wide, that stands over three combined standard errors above the dip between it and any higher one. The search starts after the first bin that lies wholly above 0.1 THz, and at most the ten highest are listed.

| Energy (meV) | THz | S (fm² per meV and atom) | Standard error of S over ten batches of directions |
| --- | --- | --- | --- |
| 11.2 | 2.72 | 0.1818 | ±0.0038 |
| 20.5 | 4.95 | 0.0569 | ±0.0016 |
| 24.4 | 5.91 | 0.0599 | ±0.0012 |
| 29.7 | 7.19 | 0.0331 | ±0.0008 |
| 35.0 | 8.47 | 0.0807 | ±0.0012 |
| 48.2 | 11.66 | 0.0195 | ±0.0005 |
| 50.9 | 12.30 | 0.0493 | ±0.0008 |
| 60.1 | 14.54 | 0.0335 | ±0.0008 |
| 65.4 | 15.81 | 0.0311 | ±0.0005 |
| 83.9 | 20.29 | 0.0201 | ±0.0003 |

### Ordering F1-1

The phonons are the learned potential's, from a supercell of 540 atoms. In each of 40 shells of Q, 0.25 1/Å thick, 100 vectors were drawn at random. The table gives S(Q, E) in thousandths of fm² per meV and atom, averaged over ranges of Q in 1/Å. Empty rows are skipped. Below the optical modes the scattering comes from few of the vectors, and is the least sure. Warming fills the low modes, but its thermal factor also weakens every one-phonon line, so the warm spectrum can lie under the cold one at high energies.

| Energy (meV) | 20 K, Q 0 to 2 | 20 K, Q 2 to 4 | 20 K, Q 4 to 6 | 20 K, Q 6 to 8 | 20 K, Q 8 to 10 | 300 K, Q 2 to 10 |
| --- | --- | --- | --- | --- | --- | --- |
| 0.0 to 2.6 | 0.4 | 10.9 | 19.9 | 40.8 | 44.6 | 160.7 |
| 2.6 to 5.3 | 0.6 | 11.5 | 29.3 | 49.5 | 84.0 | 138.6 |
| 5.3 to 7.9 | 1.2 | 21.6 | 57.3 | 80.5 | 140.6 | 168.4 |
| 7.9 to 10.5 | 2.2 | 35.2 | 96.2 | 142.2 | 235.2 | 214.2 |
| 10.5 to 13.1 | 3.0 | 57.0 | 132.0 | 206.8 | 321.3 | 246.0 |
| 13.1 to 15.8 | 2.7 | 49.7 | 110.0 | 185.8 | 283.3 | 187.4 |
| 15.8 to 18.4 | 2.0 | 24.5 | 57.9 | 96.6 | 156.1 | 91.5 |
| 18.4 to 21.0 | 0.6 | 10.7 | 25.1 | 43.7 | 57.6 | 32.2 |
| 21.0 to 23.6 | 1.7 | 16.7 | 40.7 | 68.4 | 98.8 | 49.2 |
| 23.6 to 26.3 | 2.1 | 13.3 | 33.4 | 57.7 | 84.0 | 39.1 |
| 26.3 to 28.9 | 1.7 | 11.1 | 28.0 | 48.0 | 67.7 | 30.9 |
| 28.9 to 31.5 | 1.1 | 6.7 | 17.7 | 29.0 | 41.4 | 17.6 |
| 31.5 to 34.2 | 1.6 | 11.2 | 28.6 | 48.1 | 65.8 | 27.2 |
| 34.2 to 36.8 | 3.6 | 22.2 | 55.6 | 97.3 | 138.0 | 53.0 |
| 36.8 to 39.4 | 1.5 | 8.9 | 20.9 | 40.9 | 55.6 | 20.9 |
| 39.4 to 42.0 | 1.6 | 6.5 | 16.1 | 28.7 | 39.8 | 14.8 |
| 42.0 to 44.7 | 1.0 | 3.9 | 10.7 | 18.9 | 24.9 | 9.6 |
| 44.7 to 47.3 | 1.0 | 3.6 | 10.0 | 16.5 | 23.8 | 8.7 |
| 47.3 to 49.9 | 0.5 | 1.7 | 5.4 | 8.7 | 12.6 | 4.5 |
| 49.9 to 52.5 | 2.9 | 10.6 | 31.3 | 58.9 | 77.1 | 26.4 |
| 52.5 to 55.2 | 0.2 | 0.6 | 2.0 | 3.4 | 3.9 | 1.5 |
| 57.8 to 60.4 | 0.5 | 3.0 | 10.1 | 17.4 | 25.1 | 8.5 |
| 60.4 to 63.1 | 1.2 | 9.5 | 27.3 | 46.4 | 67.8 | 23.3 |
| 63.1 to 65.7 | 0.8 | 5.7 | 15.3 | 25.6 | 37.6 | 12.9 |
| 65.7 to 68.3 | 0.5 | 3.2 | 8.5 | 14.3 | 21.2 | 7.3 |
| 68.3 to 70.9 | 0.0 | 0.2 | 0.5 | 1.0 | 1.0 | 0.4 |
| 70.9 to 73.6 | 0.1 | 1.0 | 2.3 | 5.3 | 6.3 | 2.2 |
| 73.6 to 76.2 | 0.2 | 1.9 | 4.6 | 8.4 | 11.7 | 3.9 |
| 76.2 to 78.8 | 0.3 | 1.2 | 3.4 | 6.8 | 8.8 | 2.9 |
| 78.8 to 81.4 | 0.7 | 2.3 | 5.7 | 11.1 | 15.7 | 5.0 |
| 81.4 to 84.1 | 0.4 | 1.1 | 3.3 | 6.7 | 8.1 | 2.8 |
| 84.1 to 86.7 | 0.8 | 1.6 | 5.8 | 10.4 | 14.0 | 4.7 |
| 86.7 to 89.3 | 0.1 | 0.3 | 0.8 | 1.4 | 2.1 | 0.7 |
| 89.3 to 92.0 | 0.1 | 0.4 | 0.7 | 1.8 | 1.8 | 0.7 |
| 92.0 to 94.6 | 0.2 | 1.8 | 2.9 | 7.2 | 9.0 | 3.3 |
| 94.6 to 97.2 | 0.2 | 1.4 | 2.2 | 5.3 | 6.5 | 2.4 |
| 97.2 to 99.8 | 0.1 | 0.6 | 1.1 | 2.1 | 2.6 | 1.0 |
| 99.8 to 102.5 | 0.1 | 0.7 | 1.0 | 2.4 | 3.6 | 1.2 |
| 102.5 to 105.1 | 0.1 | 0.6 | 0.8 | 2.1 | 2.9 | 1.0 |
| 105.1 to 107.7 | 0.0 | 0.1 | 0.1 | 0.2 | 0.2 | 0.1 |

These are the peaks of the mean spectrum at 20 K. A peak is a bin, 1.31 meV wide, that stands over three combined standard errors above the dip between it and any higher one. The search starts after the first bin that lies wholly above 0.1 THz, and at most the ten highest are listed.

| Energy (meV) | THz | S (fm² per meV and atom) | Standard error of S over ten batches of directions |
| --- | --- | --- | --- |
| 11.2 | 2.70 | 0.1948 | ±0.0032 |
| 13.8 | 3.34 | 0.1809 | ±0.0028 |
| 21.7 | 5.24 | 0.0580 | ±0.0008 |
| 25.6 | 6.19 | 0.0509 | ±0.0007 |
| 34.8 | 8.42 | 0.0871 | ±0.0014 |
| 40.1 | 9.69 | 0.0272 | ±0.0003 |
| 50.6 | 12.23 | 0.0553 | ±0.0009 |
| 62.4 | 15.09 | 0.0384 | ±0.0005 |
| 65.0 | 15.72 | 0.0222 | ±0.0003 |
| 79.5 | 19.22 | 0.0143 | ±0.0002 |

### Limits

As a test, six supercells were drawn from the harmonic phonons' own distribution of displacements, with zero-point motion. This is the rms force that the harmonic constants miss in them, as a share of the whole, at the first of 100, 300 and 600 K where it passes 40%. A large share need not shift an element's mean frequency much.

| T (K) | All atoms of ordering F1-2 | Li | F | Na | Si | Ti |
| --- | --- | --- | --- | --- | --- | --- |
| 300 | 27% | 51% | 28% | 39% | 22% | 22% |
| 600 | 41% | 67% | 42% | 53% | 28% | 34% |

| T (K) | All atoms of ordering F1-1 | Li | F | Na | Si | Ti |
| --- | --- | --- | --- | --- | --- | --- |
| 300 | 28% | 48% | 29% | 40% | 19% | 23% |
| 600 | 41% | 68% | 42% | 53% | 25% | 31% |

The bars cover the sampling alone. Incoherent scattering, absorption, scattering by several phonons and the modes' widths are left out, as is which Q and E an instrument can reach. With the force constants interpolated between the supercell's own wave vectors, ordering F1-2 has imaginary modes down to 0.39i THz, which are left out of any sum that meets them. At q = (1/13, 1/13, −1/13) in the conventional cell's reciprocal axes, interpolation gives 0.39i THz, and a supercell that holds that wave vector gives 0.59 THz. So that mode is an artefact of the interpolation. False softness tends to overstate the atoms' thermal motion, and makes other values that hang on the lowest modes less sure. With the force constants interpolated between the supercell's own wave vectors, ordering F1-1 has imaginary modes down to 1.34i THz, which are left out of any sum that meets them. At q = (1/2, 1/2, 0) in the conventional cell's reciprocal axes, interpolation gives 1.34i THz, and a supercell that holds that wave vector gives 2.01 THz. So that mode is an artefact of the interpolation. False softness tends to overstate the atoms' thermal motion, and makes other values that hang on the lowest modes less sure. In ordering F1-2 41% of the rms force at 600 K isn't harmonic, so its values at that temperature and above are rough. For Li in ordering F1-2 51% of the rms force isn't harmonic at 300 K, so that element's motion is rough from there. In ordering F1-1 41% of the rms force at 600 K isn't harmonic, so its values at that temperature and above are rough. For Li in ordering F1-1 48% of the rms force isn't harmonic at 300 K, so that element's motion is rough from there. No separate long-range electric term is added to the phonons, so the splitting of longitudinal from transverse optical modes is missing at Γ and rough near it.

## Local structure and the atoms' vibrations of polymorph F1

The phonons here are calculated in the learned interatomic potential that was used for the structure search.

Total scattering and X-ray absorption fine structure see distances between atoms, blurred by vibration. Neighbours tend to move together, so the blur is less than their separate motions would give. For two atoms joined by the unit vector d, the mean square relative displacement is σ² = d·U₁·d + d·U₂·d − 2⟨(d·u₁)(d·u₂)⟩, where U is an atom's own mean square displacement and the last term is summed over all the phonons with their phases.

Polymorph F1 is an ensemble of orderings. This covers ordering F1-2 (P2, 18 atoms) and ordering F1-1 (P2_12_12, 36 atoms), which stand for 53% and 47% of its weight at 300 K, each for itself and for any uncalculated orderings that are assigned to it.

### Ordering F1-2

The phonons are the learned potential's, from a supercell of 504 atoms and a mesh of 12×12×6 wave vectors. Distances are those of its static structure, with no thermal expansion.

#### Near contacts

Each row is a set of contacts that symmetry makes equal, in the first shell of its two elements. Two elements are listed if their shortest distance is within 1.25 times the larger of their nearest-neighbour distances. A shell ends at the widest gap in their distances that begins within 1.35 times the shortest. σ² is in Å². The last column is the share of the two atoms' separate motion at 300 K that their moving together removes.

| Pair | Length (Å) | In the primitive cell | σ² at 20 K | σ² at 100 K | σ² at 200 K | σ² at 300 K | σ² at 450 K | σ² at 600 K | Correlation |
| --- | --- | --- | --- | --- | --- | --- | --- | --- | --- |
| Li–F | 1.939 | 2 | 0.0092 | 0.0096 | 0.0114 | 0.0143 | 0.0194 | 0.0249 | 63% |
| Li–F | 1.974 | 2 | 0.0104 | 0.0110 | 0.0139 | 0.0180 | 0.0250 | 0.0323 | 51% |
| Li–F | 2.032 | 2 | 0.0116 | 0.0128 | 0.0170 | 0.0225 | 0.0317 | 0.0413 | 47% |
| Li–F | 2.074 | 2 | 0.0120 | 0.0135 | 0.0183 | 0.0245 | 0.0346 | 0.0452 | 32% |
| Li–F | 2.087 | 2 | 0.0115 | 0.0134 | 0.0185 | 0.0248 | 0.0351 | 0.0459 | 38% |
| Li–F | 2.149 | 2 | 0.0143 | 0.0177 | 0.0262 | 0.0363 | 0.0523 | 0.0687 | 20% |
| Na–F | 2.221 | 2 | 0.0057 | 0.0062 | 0.0083 | 0.0110 | 0.0155 | 0.0202 | 72% |
| Na–F | 2.245 | 2 | 0.0057 | 0.0064 | 0.0089 | 0.0120 | 0.0170 | 0.0221 | 59% |
| Na–F | 2.274 | 2 | 0.0060 | 0.0068 | 0.0095 | 0.0128 | 0.0183 | 0.0239 | 55% |
| Na–F | 2.275 | 2 | 0.0063 | 0.0072 | 0.0101 | 0.0137 | 0.0196 | 0.0256 | 53% |
| Na–F | 2.312 | 2 | 0.0066 | 0.0078 | 0.0113 | 0.0155 | 0.0222 | 0.0290 | 57% |
| Na–F | 2.375 | 2 | 0.0080 | 0.0098 | 0.0148 | 0.0207 | 0.0300 | 0.0395 | 43% |
| Si–F | 1.677 | 2 | 0.0022 | 0.0022 | 0.0022 | 0.0024 | 0.0028 | 0.0033 | 90% |
| Si–F | 1.680 | 2 | 0.0022 | 0.0022 | 0.0023 | 0.0024 | 0.0029 | 0.0035 | 89% |
| Si–F | 1.701 | 2 | 0.0023 | 0.0023 | 0.0025 | 0.0027 | 0.0033 | 0.0039 | 88% |
| Ti–F | 1.846 | 2 | 0.0021 | 0.0022 | 0.0023 | 0.0026 | 0.0032 | 0.0039 | 91% |
| Ti–F | 1.847 | 2 | 0.0021 | 0.0021 | 0.0023 | 0.0025 | 0.0031 | 0.0037 | 90% |
| Ti–F | 1.885 | 2 | 0.0023 | 0.0024 | 0.0026 | 0.0030 | 0.0037 | 0.0046 | 87% |

Where a shell is narrow, a measurement sees its thermal σ² and the static variance of its lengths added together. By kind, and split at any gap of over 0.2 Å, these are:

| Pair | Contacts in the primitive cell | Mean length (Å) | Static variance (Å²) | Thermal σ² at 20 K (Å²) | At 300 K | Range of lengths (Å) | Range of σ² at 300 K |
| --- | --- | --- | --- | --- | --- | --- | --- |
| Li–F | 12 | 2.042 | 0.0050 | 0.0115 | 0.0234 | 1.939 to 2.149 | 0.0143 to 0.0363 |
| Na–F | 12 | 2.284 | 0.0025 | 0.0064 | 0.0143 | 2.221 to 2.375 | 0.0110 to 0.0207 |
| Si–F | 6 | 1.686 | 0.0001 | 0.0022 | 0.0025 | 1.677 to 1.701 | 0.0024 to 0.0027 |
| Ti–F | 6 | 1.859 | 0.0003 | 0.0022 | 0.0027 | 1.846 to 1.885 | 0.0025 to 0.0030 |

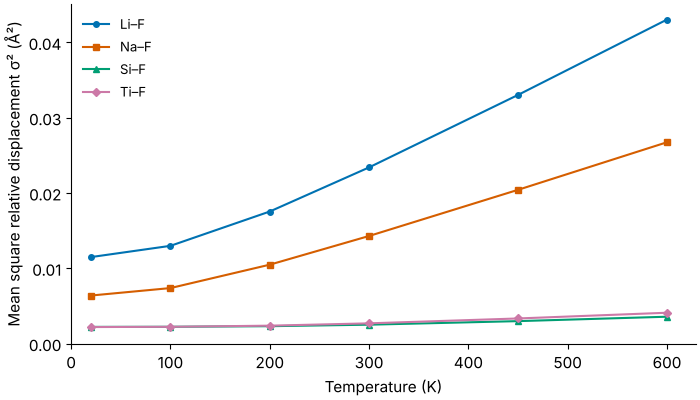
The mean σ² of each kind of near contact in ordering F1-2. A stiff bond has a small value that rises slowly.

#### Pair distribution

Every pair within 13.5 Å adds a Gaussian of variance σ² at its distance. With ρᵢⱼ(r) the pairs of two elements per Å and per atom, each counted from both of its atoms, ρ the atoms per Å³ and w an element's weight, G(r) = Σ wᵢ·wⱼ·ρᵢⱼ(r)/(⟨w⟩²·r) − 4πr·ρ. Here ρ = 1/11.460. For X-rays w is taken as the atomic number, and for neutrons it is the natural element's scattering length in pymatgen's table. That length is negative for Li and Ti, whose pairs with the other elements give negative peaks. At 300 K, in 1/Å²:

| r (Å) | X-rays | neutrons |
| --- | --- | --- |
| 1.20 | −1.32 | −1.32 |
| 1.30 | −1.43 | −1.43 |
| 1.40 | −1.54 | −1.54 |
| 1.50 | −1.64 | −1.64 |
| 1.60 | −0.65 | −0.61 |
| 1.70 | 2.31 | 2.26 |
| 1.80 | 1.91 | −3.92 |
| 1.90 | 2.38 | −5.21 |
| 2.00 | −1.33 | −3.21 |
| 2.10 | −1.11 | −2.27 |
| 2.20 | −0.23 | −0.50 |
| 2.30 | 1.05 | 2.92 |
| 2.40 | 1.28 | 4.75 |
| 2.50 | −0.49 | 1.82 |
| 2.60 | −0.93 | 1.30 |
| 2.70 | −0.90 | 1.53 |
| 2.80 | −1.10 | 0.98 |
| 2.90 | −0.96 | 1.01 |
| 3.00 | −0.59 | 1.61 |
| 3.10 | −0.35 | 1.97 |
| 3.20 | −0.33 | 1.61 |
| 3.30 | −0.25 | 1.12 |
| 3.40 | −0.20 | 0.30 |
| 3.50 | −0.29 | −1.52 |
| 3.60 | 0.41 | −1.99 |
| 3.70 | 0.87 | −1.50 |
| 3.80 | 0.09 | −1.82 |
| 3.90 | −0.35 | −1.78 |
| 4.00 | −0.21 | −1.61 |
| 4.10 | −0.38 | −1.88 |
| 4.20 | −0.86 | −2.29 |
| 4.30 | −1.04 | −2.41 |
| 4.40 | −0.56 | −1.91 |
| 4.50 | 0.20 | −0.75 |
| 4.60 | 0.72 | 0.76 |
| 4.70 | 1.13 | 2.25 |
| 4.80 | 1.60 | 3.23 |
| 4.90 | 1.71 | 3.32 |
| 5.00 | 1.05 | 2.60 |
| 5.10 | 0.07 | 1.74 |
| 5.20 | −0.15 | 1.51 |
| 5.30 | 0.47 | 1.89 |
| 5.40 | 0.76 | 2.02 |
| 5.50 | 0.26 | 1.20 |
| 5.60 | −0.02 | −0.27 |
| 5.70 | 0.40 | −1.34 |
| 5.80 | 0.96 | −1.60 |
| 5.90 | 1.03 | −1.67 |
| 6.00 | 0.41 | −1.99 |
| 6.10 | −0.59 | −2.21 |
| 6.20 | −1.44 | −2.04 |
| 6.30 | −1.88 | −1.72 |
| 6.40 | −1.97 | −1.60 |
| 6.50 | −1.82 | −1.64 |
| 6.60 | −1.50 | −1.45 |
| 6.70 | −0.92 | −0.75 |
| 6.80 | −0.07 | 0.29 |
| 6.90 | 0.74 | 1.32 |
| 7.00 | 1.03 | 1.97 |
| 7.10 | 0.86 | 2.03 |
| 7.20 | 0.78 | 1.71 |
| 7.30 | 1.01 | 1.44 |
| 7.40 | 1.33 | 1.49 |
| 7.50 | 1.52 | 1.79 |
| 7.60 | 1.42 | 1.92 |
| 7.70 | 0.90 | 1.60 |
| 7.80 | 0.07 | 0.98 |
| 7.90 | −0.76 | 0.23 |
| 8.00 | −1.43 | −0.72 |

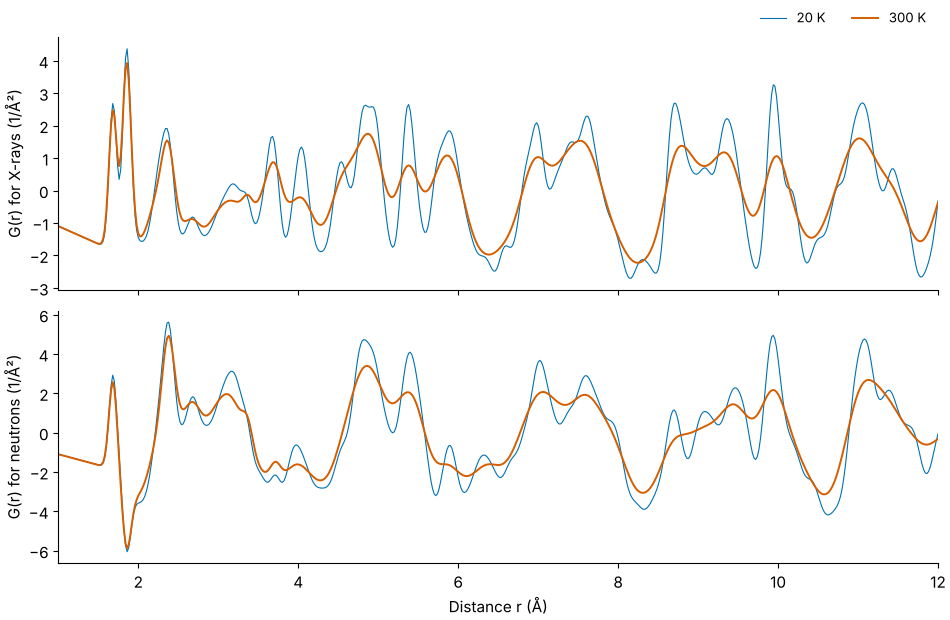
The reduced pair distribution function of ordering F1-2 at 20 and 300 K, weighted for X-rays and for neutrons. The peaks' widths come from harmonic vibration alone, with no instrument's blur.

#### Kinetic energies and isotopes

An atom's kinetic energy K is half of its share of every mode's energy, and its mean force constant is its mass times its mean square angular frequency. K exceeds the classical 3kT/2 by an amount that, when hot, goes as the force constant over the mass, so among one element's sites the stiffest draws the heavy isotopes most. Modes too soft to count elsewhere are given their classical energy here. For a nominal isotope one unit heavier than the element's mean mass m, whether or not it has one, ln β = (K/kT − 3/2)/(m + 1), to first order in the mass. For the first site below at 300 K that is (47.241/25.852 − 1.5)/(6.94 + 1) = 41.23×10⁻³. Between two phases at equilibrium the difference of their 1000 ln β is the vibrational part of the fractionation, per thousand. In the heaviest elements the nucleus's size matters more.

| Element | Atoms | Nearest neighbour (Å) | K at 20 K (meV) | K at 300 K | K at 600 K | Force constant (N/m) | 1000 ln β at 300 K | At 600 K |
| --- | --- | --- | --- | --- | --- | --- | --- | --- |
| Li | 1 | 1.939 | 31.004 | 47.241 | 81.980 | 49 | 41.23 | 10.78 |
| Li | 1 | 1.974 | 28.904 | 46.272 | 81.464 | 44 | 36.51 | 9.52 |
| F | 2 | 1.677 | 33.735 | 50.365 | 83.831 | 195 | 22.41 | 6.07 |
| F | 2 | 1.701 | 33.206 | 49.870 | 83.526 | 185 | 21.46 | 5.77 |
| F | 2 | 1.846 | 28.762 | 47.681 | 82.334 | 148 | 17.22 | 4.62 |
| F | 2 | 1.885 | 28.455 | 47.149 | 82.003 | 137 | 16.19 | 4.30 |
| F | 2 | 1.680 | 33.943 | 50.497 | 83.907 | 197 | 22.67 | 6.14 |
| F | 2 | 1.847 | 27.890 | 47.250 | 82.094 | 140 | 16.39 | 4.39 |
| Na | 1 | 2.221 | 18.866 | 42.142 | 79.273 | 63 | 5.42 | 1.38 |
| Na | 1 | 2.245 | 17.851 | 41.743 | 79.068 | 55 | 4.78 | 1.22 |
| Si | 1 | 1.677 | 54.029 | 64.316 | 92.071 | 680 | 33.96 | 9.65 |
| Ti | 1 | 1.846 | 34.887 | 51.821 | 84.689 | 560 | 10.32 | 2.82 |

### Ordering F1-1

The phonons are the learned potential's, from a supercell of 540 atoms and a mesh of 12×12×4 wave vectors. Distances are those of its static structure, with no thermal expansion.

#### Near contacts

Each row is a set of contacts that symmetry makes equal, in the first shell of its two elements. Two elements are listed if their shortest distance is within 1.25 times the larger of their nearest-neighbour distances. A shell ends at the widest gap in their distances that begins within 1.35 times the shortest. σ² is in Å². The last column is the share of the two atoms' separate motion at 300 K that their moving together removes.

| Pair | Length (Å) | In the primitive cell | σ² at 20 K | σ² at 100 K | σ² at 200 K | σ² at 300 K | σ² at 450 K | σ² at 600 K | Correlation |
| --- | --- | --- | --- | --- | --- | --- | --- | --- | --- |
| Li–F | 1.949 | 4 | 0.0098 | 0.0102 | 0.0125 | 0.0158 | 0.0217 | 0.0279 | 55% |
| Li–F | 1.964 | 4 | 0.0096 | 0.0101 | 0.0124 | 0.0157 | 0.0216 | 0.0278 | 50% |
| Li–F | 2.042 | 4 | 0.0120 | 0.0132 | 0.0177 | 0.0236 | 0.0333 | 0.0434 | 37% |
| Li–F | 2.071 | 4 | 0.0119 | 0.0133 | 0.0179 | 0.0239 | 0.0338 | 0.0440 | 33% |
| Li–F | 2.092 | 4 | 0.0117 | 0.0135 | 0.0185 | 0.0249 | 0.0352 | 0.0459 | 30% |
| Li–F | 2.126 | 4 | 0.0134 | 0.0162 | 0.0236 | 0.0324 | 0.0465 | 0.0610 | 20% |
| Na–F | 2.233 | 4 | 0.0058 | 0.0064 | 0.0087 | 0.0117 | 0.0165 | 0.0215 | 63% |
| Na–F | 2.233 | 4 | 0.0056 | 0.0062 | 0.0084 | 0.0113 | 0.0159 | 0.0207 | 59% |
| Na–F | 2.244 | 4 | 0.0058 | 0.0065 | 0.0089 | 0.0120 | 0.0169 | 0.0221 | 56% |
| Na–F | 2.315 | 4 | 0.0066 | 0.0079 | 0.0115 | 0.0158 | 0.0227 | 0.0298 | 44% |
| Na–F | 2.331 | 4 | 0.0069 | 0.0082 | 0.0119 | 0.0164 | 0.0236 | 0.0309 | 47% |
| Na–F | 2.348 | 4 | 0.0074 | 0.0088 | 0.0129 | 0.0178 | 0.0257 | 0.0338 | 43% |
| Si–F | 1.675 | 4 | 0.0021 | 0.0021 | 0.0022 | 0.0024 | 0.0028 | 0.0033 | 88% |
| Si–F | 1.679 | 4 | 0.0022 | 0.0022 | 0.0023 | 0.0024 | 0.0029 | 0.0034 | 89% |
| Si–F | 1.703 | 4 | 0.0023 | 0.0023 | 0.0025 | 0.0027 | 0.0033 | 0.0039 | 86% |
| Ti–F | 1.847 | 4 | 0.0021 | 0.0022 | 0.0023 | 0.0026 | 0.0032 | 0.0039 | 90% |
| Ti–F | 1.850 | 4 | 0.0021 | 0.0022 | 0.0023 | 0.0025 | 0.0031 | 0.0038 | 88% |
| Ti–F | 1.882 | 4 | 0.0023 | 0.0024 | 0.0026 | 0.0029 | 0.0037 | 0.0046 | 86% |

Where a shell is narrow, a measurement sees its thermal σ² and the static variance of its lengths added together. By kind, and split at any gap of over 0.2 Å, these are:

| Pair | Contacts in the primitive cell | Mean length (Å) | Static variance (Å²) | Thermal σ² at 20 K (Å²) | At 300 K | Range of lengths (Å) | Range of σ² at 300 K |
| --- | --- | --- | --- | --- | --- | --- | --- |
| Li–F | 24 | 2.041 | 0.0042 | 0.0114 | 0.0227 | 1.949 to 2.126 | 0.0157 to 0.0324 |
| Na–F | 24 | 2.284 | 0.0023 | 0.0064 | 0.0142 | 2.233 to 2.348 | 0.0113 to 0.0178 |
| Si–F | 12 | 1.686 | 0.0002 | 0.0022 | 0.0025 | 1.675 to 1.703 | 0.0024 to 0.0027 |
| Ti–F | 12 | 1.860 | 0.0003 | 0.0022 | 0.0027 | 1.847 to 1.882 | 0.0025 to 0.0029 |

#### Pair distribution

Every pair within 13.5 Å adds a Gaussian of variance σ² at its distance. With ρᵢⱼ(r) the pairs of two elements per Å and per atom, each counted from both of its atoms, ρ the atoms per Å³ and w an element's weight, G(r) = Σ wᵢ·wⱼ·ρᵢⱼ(r)/(⟨w⟩²·r) − 4πr·ρ. Here ρ = 1/11.459. For X-rays w is taken as the atomic number, and for neutrons it is the natural element's scattering length in pymatgen's table. That length is negative for Li and Ti, whose pairs with the other elements give negative peaks. At 300 K, in 1/Å²:

| r (Å) | X-rays | neutrons |
| --- | --- | --- |
| 1.20 | −1.32 | −1.32 |
| 1.30 | −1.43 | −1.43 |
| 1.40 | −1.54 | −1.54 |
| 1.50 | −1.64 | −1.64 |
| 1.60 | −0.63 | −0.59 |
| 1.70 | 2.27 | 2.23 |
| 1.80 | 1.86 | −3.88 |
| 1.90 | 2.46 | −5.25 |
| 2.00 | −1.34 | −3.21 |
| 2.10 | −1.11 | −2.29 |
| 2.20 | −0.24 | −0.52 |
| 2.30 | 1.04 | 2.91 |
| 2.40 | 1.30 | 4.79 |
| 2.50 | −0.48 | 1.83 |
| 2.60 | −0.94 | 1.30 |
| 2.70 | −0.90 | 1.55 |
| 2.80 | −1.12 | 0.96 |
| 2.90 | −0.98 | 0.96 |
| 3.00 | −0.61 | 1.57 |
| 3.10 | −0.39 | 1.92 |
| 3.20 | −0.33 | 1.58 |
| 3.30 | −0.18 | 1.13 |
| 3.40 | −0.19 | 0.26 |
| 3.50 | −0.27 | −1.59 |
| 3.60 | 0.52 | −1.99 |
| 3.70 | 0.90 | −1.40 |
| 3.80 | 0.02 | −1.73 |
| 3.90 | −0.39 | −1.70 |
| 4.00 | −0.19 | −1.53 |
| 4.10 | −0.33 | −1.83 |
| 4.20 | −0.85 | −2.30 |
| 4.30 | −1.08 | −2.48 |
| 4.40 | −0.65 | −2.01 |
| 4.50 | 0.09 | −0.87 |
| 4.60 | 0.68 | 0.69 |
| 4.70 | 1.18 | 2.33 |
| 4.80 | 1.63 | 3.40 |
| 4.90 | 1.68 | 3.42 |
| 5.00 | 1.08 | 2.71 |
| 5.10 | 0.29 | 2.09 |
| 5.20 | −0.01 | 2.13 |
| 5.30 | 0.11 | 2.50 |
| 5.40 | 0.27 | 2.36 |
| 5.50 | 0.28 | 1.34 |
| 5.60 | 0.33 | −0.13 |
| 5.70 | 0.65 | −1.22 |
| 5.80 | 0.94 | −1.62 |
| 5.90 | 0.93 | −1.81 |
| 6.00 | 0.47 | −2.15 |
| 6.10 | −0.38 | −2.23 |
| 6.20 | −1.20 | −1.81 |
| 6.30 | −1.72 | −1.28 |
| 6.40 | −1.98 | −1.14 |
| 6.50 | −2.09 | −1.55 |
| 6.60 | −1.91 | −1.87 |
| 6.70 | −1.14 | −1.31 |
| 6.80 | 0.12 | 0.19 |
| 6.90 | 1.05 | 1.67 |
| 7.00 | 0.92 | 2.10 |
| 7.10 | 0.34 | 1.63 |
| 7.20 | 0.37 | 1.12 |
| 7.30 | 1.10 | 1.12 |
| 7.40 | 1.75 | 1.56 |
| 7.50 | 1.89 | 2.02 |
| 7.60 | 1.65 | 2.08 |
| 7.70 | 1.06 | 1.67 |
| 7.80 | 0.17 | 1.04 |
| 7.90 | −0.83 | 0.32 |
| 8.00 | −1.69 | −0.51 |

#### Kinetic energies and isotopes

An atom's kinetic energy K is half of its share of every mode's energy, and its mean force constant is its mass times its mean square angular frequency. K exceeds the classical 3kT/2 by an amount that, when hot, goes as the force constant over the mass, so among one element's sites the stiffest draws the heavy isotopes most. Modes too soft to count elsewhere are given their classical energy here. For a nominal isotope one unit heavier than the element's mean mass m, whether or not it has one, ln β = (K/kT − 3/2)/(m + 1), to first order in the mass. For the first site below at 300 K that is (46.728/25.852 − 1.5)/(6.94 + 1) = 38.73×10⁻³. Between two phases at equilibrium the difference of their 1000 ln β is the vibrational part of the fractionation, per thousand. In the heaviest elements the nucleus's size matters more.

| Element | Atoms | Nearest neighbour (Å) | K at 20 K (meV) | K at 300 K | K at 600 K | Force constant (N/m) | 1000 ln β at 300 K | At 600 K |
| --- | --- | --- | --- | --- | --- | --- | --- | --- |
| Li | 2 | 1.949 | 29.852 | 46.728 | 81.704 | 46 | 38.73 | 10.10 |
| Li | 2 | 1.964 | 30.133 | 46.779 | 81.734 | 47 | 38.98 | 10.18 |
| F | 4 | 1.850 | 28.177 | 47.349 | 82.143 | 142 | 16.58 | 4.44 |
| F | 4 | 1.847 | 28.743 | 47.629 | 82.302 | 147 | 17.12 | 4.59 |
| F | 4 | 1.882 | 28.409 | 47.098 | 81.975 | 136 | 16.09 | 4.27 |
| F | 4 | 1.679 | 33.995 | 50.543 | 83.934 | 198 | 22.76 | 6.17 |
| F | 4 | 1.675 | 33.509 | 50.275 | 83.785 | 194 | 22.24 | 6.02 |
| F | 4 | 1.703 | 33.303 | 49.940 | 83.565 | 186 | 21.59 | 5.81 |
| Na | 2 | 2.233 | 17.859 | 41.750 | 79.071 | 56 | 4.79 | 1.22 |
| Na | 2 | 2.233 | 18.909 | 42.149 | 79.277 | 63 | 5.44 | 1.39 |
| Si | 2 | 1.675 | 54.124 | 64.403 | 92.129 | 683 | 34.08 | 9.69 |
| Ti | 2 | 1.847 | 34.800 | 51.766 | 84.654 | 557 | 10.28 | 2.81 |

### Limits

As a test, six supercells were drawn from the harmonic phonons' own distribution of displacements, with zero-point motion. This is the rms force that the harmonic constants miss in them, as a share of the whole, at the first of 100, 300 and 600 K where it passes 40%. A large share need not shift an element's mean frequency much.

| T (K) | All atoms of ordering F1-2 | Li | F | Na | Si | Ti |
| --- | --- | --- | --- | --- | --- | --- |
| 300 | 27% | 51% | 28% | 39% | 22% | 22% |
| 600 | 41% | 67% | 42% | 53% | 28% | 34% |

| T (K) | All atoms of ordering F1-1 | Li | F | Na | Si | Ti |
| --- | --- | --- | --- | --- | --- | --- |
| 300 | 28% | 48% | 29% | 40% | 19% | 23% |
| 600 | 41% | 68% | 42% | 53% | 25% | 31% |

The motion is harmonic, so the peaks are symmetric. These values have no error bar of their own. With the force constants interpolated between the supercell's own wave vectors, ordering F1-2 has imaginary modes down to 0.39i THz, which are left out of any sum that meets them. At q = (1/13, 1/13, −1/13) in the conventional cell's reciprocal axes, interpolation gives 0.39i THz, and a supercell that holds that wave vector gives 0.59 THz. So that mode is an artefact of the interpolation. False softness tends to overstate the atoms' thermal motion, and makes other values that hang on the lowest modes less sure. With the force constants interpolated between the supercell's own wave vectors, ordering F1-1 has imaginary modes down to 1.34i THz, which are left out of any sum that meets them. At q = (1/2, 1/2, 0) in the conventional cell's reciprocal axes, interpolation gives 1.34i THz, and a supercell that holds that wave vector gives 2.01 THz. So that mode is an artefact of the interpolation. False softness tends to overstate the atoms' thermal motion, and makes other values that hang on the lowest modes less sure. In ordering F1-2 41% of the rms force at 600 K isn't harmonic, so its values at that temperature and above are rough. For Li in ordering F1-2 51% of the rms force isn't harmonic at 300 K, so that element's motion is rough from there. In ordering F1-1 41% of the rms force at 600 K isn't harmonic, so its values at that temperature and above are rough. For Li in ordering F1-1 48% of the rms force isn't harmonic at 300 K, so that element's motion is rough from there. No separate long-range electric term is added to the phonons, so the splitting of longitudinal from transverse optical modes is missing at Γ and rough near it.

## Optical properties of Na2Li2TiSiF12 in polymorph F1

Values are weighted means over 2 orderings of this polymorph, ordering F1-2 (P2) (53%) and ordering F1-1 (P21212) (47%), which together stand for 100% of its weight at 300 K. Each one's share includes the orderings that it stands for, which have no DFT of their own.

### Ordering F1-2 (P2)

#### Set-up

The cell has 18 atoms, and these vectors in Å, which fix the axes x, y and z and all fractional coordinates: a₁ = (-4.7590, 0.0000, -0.0032); a₂ = (0.1126, 0.0000, -4.9520); a₃ = (0.0000, -8.6415, 0.0000). The ground state is that of r²SCAN+rVV10 in VASP, at 600 eV on a 5×5×3 mesh, with 120 valence electrons.

```
       N       E                     dE             d eps       ncg     rms          rms(c)
DAV:   1    -0.134371070051E+03   -0.13437E+03   -0.34752E+00  6624   0.255E+01    0.318E+00
DAV:   2    -0.134256951698E+03    0.11412E+00   -0.85785E-01  6794   0.170E+01    0.194E+00
DAV:   3    -0.134233838596E+03    0.23113E-01   -0.82646E-02  7464   0.417E+00    0.126E+00
DAV:   4    -0.134221792479E+03    0.12046E-01   -0.30553E-02  7580   0.251E+00    0.306E-01
DAV:   5    -0.134220460652E+03    0.13318E-02   -0.11977E-02  6202   0.109E+00    0.210E-01
DAV:   6    -0.134220331533E+03    0.12912E-03   -0.30144E-03  5740   0.783E-01    0.873E-02
DAV:   7    -0.134220022350E+03    0.30918E-03   -0.74797E-04  6586   0.340E-01    0.454E-02
DAV:   8    -0.134219976572E+03    0.45778E-04   -0.39739E-04  7068   0.246E-01    0.197E-02
DAV:   9    -0.134219986314E+03   -0.97419E-05   -0.16637E-04  5706   0.145E-01    0.181E-02
DAV:  10    -0.134219981019E+03    0.52948E-05   -0.46550E-06  3130   0.336E-02
   1 F= -.13421998E+03 E0= -.13421998E+03  d E =-.329852E-33
```

Its density was then held while many empty bands were found on other meshes. ε₂ is the sum of the squared dipoles of all the vertical transitions at each energy, integrated by tetrahedra, and ε₁ follows from it by the Kramers–Kronig relation. This treats electrons and holes as independent, so it has no excitons, no local fields and no transitions that need a phonon. These are the optical run's main settings.

```
ENCUT = 600
NBANDS = 133
ISMEAR = -5
SIGMA = 0.03
METAGGA = R2SCAN
LUSE_VDW = True
BPARAM = 11.95
CPARAM = 0.0093
ICHARG = 11
LOPTICS = True
OMEGAMAX = 120
NEDOS = 12001
CSHIFT = 1e-06
```

#### Convergence

On the 4×4×3 mesh VASP's real part begins with the static tensor:

```
  frequency dependent      REAL DIELECTRIC FUNCTION (independent particle, no local field effects) density-density
     E(ev)        X           Y           Z          XY          YZ          ZX
    0.000000    2.043578    2.079587    2.082674    0.000000    0.000000    0.009979
```

On the 6×6×4 mesh VASP's real part begins with the static tensor:

```
  frequency dependent      REAL DIELECTRIC FUNCTION (independent particle, no local field effects) density-density
     E(ev)        X           Y           Z          XY          YZ          ZX
    0.000000    2.046500    2.080374    2.083864    0.000000    0.000000    0.009988
```

| Mesh | Distinct points | Bands | Complete to (eV) | Least direct gap (eV) | ε₁(0) along x | Along y | Along z | Mean |
| --- | --- | --- | --- | --- | --- | --- | --- | --- |
| 4×4×3 | 20 | 136 | 32.78 | 5.361 | 2.044 | 2.080 | 2.083 | 2.069 |
| 6×6×4 | 60 | 136 | 32.54 | 5.361 | 2.046 | 2.080 | 2.084 | 2.070 |

A run is complete up to its top band's lowest level, measured from the valence top. VASP rounds the number of bands up to suit its processors, so two meshes can have unlike numbers. The finer mesh is the one used from here on. As a check, the static limit was also summed directly from the dipoles at the mesh's points, as ε = 1 + (8π e²/V) Σ w r²/ΔE, where r² is the squared dipole as a mean over x, y and z, with e² = 14.400 eV Å, V = 203.66 Å³ and w each point's weight with its spins. That gives 2.069, against 2.070 from VASP. Up to 28 eV, where both runs are complete, this sum is 1.982 on the coarser mesh and 1.982 on the finer. The table shows how this sum and the oscillator strengths build up with the transitions' energy.

| Up to (eV) | ε₁(0) so far | Electrons' worth of strength |
| --- | --- | --- |
| 6 | 1.032 | 0.16 |
| 7 | 1.191 | 1.11 |
| 8 | 1.218 | 1.32 |
| 9 | 1.299 | 2.23 |
| 10 | 1.395 | 3.53 |
| 11 | 1.436 | 4.19 |
| 12 | 1.468 | 4.83 |
| 13 | 1.502 | 5.61 |
| 14 | 1.537 | 6.55 |
| 16 | 1.609 | 8.95 |
| 18 | 1.688 | 12.34 |
| 20 | 1.785 | 17.51 |
| 22 | 1.868 | 22.93 |
| 24 | 1.919 | 26.87 |
| 26 | 1.954 | 30.10 |
| 28 | 1.982 | 33.10 |
| 30 | 2.005 | 35.85 |
| all | 2.069 | 49.38 |

A complete set of bands would give about the cell's 120 electrons, so 71 are missing, all in transitions above 32.54 eV. One electron's strength at the energy ΔE adds (4π e² ħ²/mV)/ΔE² = 6.77 eV²/ΔE² to the static permittivity. So the permittivity here is too low, by at most 71 × 6.77/32.54² = 0.45, and by less as far as those transitions lie higher.

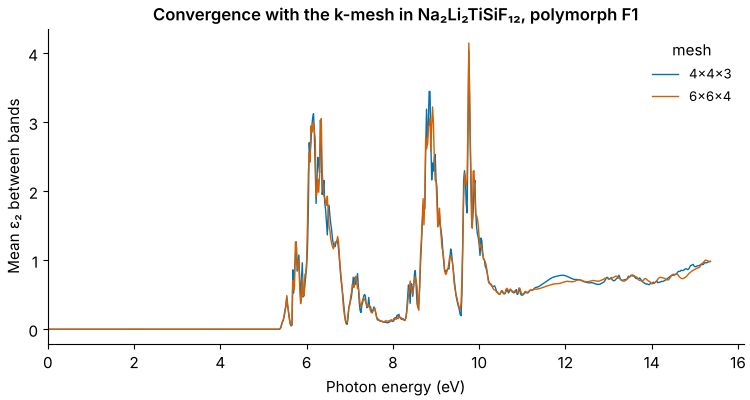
Ordering F1-2 (P2). The mean ε₂ of transitions between bands on each k-mesh, as calculated, with no shift and no further smoothing.

#### The gap

The band edges were sought on the finer mesh and in a further run at the held density, at Γ and at the band edges' own points. These are VASP's levels in eV round the gap, where the edges and the least direct gap lie.

```
 k-point     1 :       0.0000    0.0000    0.0000
  band No.  band energies     occupation
     59      -1.9957      2.00000
     60      -1.8916      2.00000
     61       3.4694      0.00000
     62       3.5372      0.00000
```

So r²SCAN+rVV10 has the valence top at Γ and the conduction bottom at Γ, and its gap is 3.4694 − (-1.8916) = 5.361 eV. The least direct gap is 5.361 eV, at Γ.

A semilocal functional tends to make gaps too narrow, so the levels were calculated again in the hybrid HSE06. A gap needs fewer k-points than a spectrum does. It was run at 500 eV on a 3×3×2 mesh, with the band edges' own points added at no weight where the mesh lacks them. r²SCAN was run first with the same settings and no rVV10, to give the starting orbitals and a gap to compare with.

```
 k-point     1 :       0.0000    0.0000    0.0000
  band No.  band energies     occupation
     59      -1.9922      2.00000
     60      -1.8891      2.00000
     61       3.4714      0.00000
     62       3.5388      0.00000
```

Its gap is 3.4714 − (-1.8891) = 5.361 eV, and its least direct gap among these few points 5.361 eV. The hybrid then took these settings and cycles.

```
ENCUT = 500
NBANDS = 72
GGA = PE
LHFCALC = True
HFSCREEN = 0.20787
PRECFOCK = Fast
```

```
       N       E                     dE             d eps       ncg     rms          rms(c)
DAV:   1    -0.127445047915E+03   -0.12745E+03   -0.10713E+00  2080   0.144E+01    0.167E+00
DAV:   2    -0.127423696122E+03    0.21352E-01   -0.10909E-01  2560   0.346E+00    0.112E+00
DAV:   3    -0.127414316195E+03    0.93799E-02   -0.22906E-02  2496   0.181E+00    0.827E-01
DAV:   4    -0.127414074580E+03    0.24161E-03   -0.46502E-03  2536   0.783E-01    0.650E-01
DAV:   5    -0.127413259871E+03    0.81471E-03   -0.10032E-03  1336   0.406E-01    0.478E-01
DAV:   6    -0.127412945759E+03    0.31411E-03   -0.98207E-04  1280   0.328E-01    0.358E-01
DAV:   7    -0.127412860316E+03    0.85443E-04   -0.47546E-04  1136   0.236E-01
   1 F= -.12741286E+03 E0= -.12741286E+03  d E =-.196311E-11
```

These are its levels at every point that was run.

```
 k-point     1 :       0.0000    0.0000    0.0000
  band No.  band energies     occupation
     59      -3.1150      2.00000
     60      -3.0143      2.00000
     61       4.0851      0.00000
     62       4.1570      0.00000
 k-point     2 :       0.3333    0.0000    0.0000
  band No.  band energies     occupation
     59      -3.1597      2.00000
     60      -3.0792      2.00000
     61       4.1186      0.00000
     62       4.1486      0.00000
 k-point     3 :       0.0000    0.3333    0.0000
  band No.  band energies     occupation
     59      -3.0899      2.00000
     60      -3.0772      2.00000
     61       4.1006      0.00000
     62       4.1556      0.00000
 k-point     4 :       0.3333    0.3333    0.0000
  band No.  band energies     occupation
     59      -3.1279      2.00000
     60      -3.0737      2.00000
     61       4.1111      0.00000
     62       4.1554      0.00000
 k-point     5 :      -0.3333    0.3333    0.0000
  band No.  band energies     occupation
     59      -3.1270      2.00000
     60      -3.0874      2.00000
     61       4.1175      0.00000
     62       4.1546      0.00000
 k-point     6 :       0.0000    0.0000    0.5000
  band No.  band energies     occupation
     59      -3.1534      2.00000
     60      -3.0615      2.00000
     61       4.0885      0.00000
     62       4.1587      0.00000
 k-point     7 :       0.3333    0.0000    0.5000
  band No.  band energies     occupation
     59      -3.1571      2.00000
     60      -3.0909      2.00000
     61       4.1230      0.00000
     62       4.1487      0.00000
 k-point     8 :       0.0000    0.3333    0.5000
  band No.  band energies     occupation
     59      -3.0991      2.00000
     60      -3.0769      2.00000
     61       4.1023      0.00000
     62       4.1575      0.00000
 k-point     9 :       0.3333    0.3333    0.5000
  band No.  band energies     occupation
     59      -3.1098      2.00000
     60      -3.0823      2.00000
     61       4.1136      0.00000
     62       4.1551      0.00000
 k-point    10 :      -0.3333    0.3333    0.5000
  band No.  band energies     occupation
     59      -3.1392      2.00000
     60      -3.0699      2.00000
     61       4.1203      0.00000
     62       4.1550      0.00000
```

The valence top lies at Γ and the conduction bottom at Γ, so the gap is 4.0851 − (-3.0143) = 7.099 eV. Among these points the least direct gap is 7.099 eV, at Γ. At the same settings the hybrid thus changes the gap by +1.739 eV. Those settings, with no rVV10, a lower cutoff and fewer points, take the gap from r²SCAN+rVV10's 5.361 to 5.361 eV, which no error bar here covers. Against the gap of the spectrum's own bands, HSE06's lies 7.0994 − 5.3610 = 1.7384 eV higher. Moving all their empty levels up by that puts their least direct gap at 5.361 + 1.738 = 7.10 eV.

For an error bar both were run again on a 2×2×1 mesh. First r²SCAN, then HSE06:

```
 k-point     1 :       0.0000    0.0000    0.0000
  band No.  band energies     occupation
     59      -1.9889      2.00000
     60      -1.8858      2.00000
     61       3.4715      0.00000
     62       3.5388      0.00000
```

```
 k-point     1 :       0.0000    0.0000    0.0000
  band No.  band energies     occupation
     59      -3.1172      2.00000
     60      -3.0170      2.00000
     61       4.0901      0.00000
     62       4.1611      0.00000
```

Here the gaps are 3.4715 − (-1.8858) = 5.357 eV and 4.0901 − (-3.0170) = 7.107 eV, so the hybrid's change is +1.750 eV. HSE06's gaps on the two meshes differ by |7.0994 − 7.1071| = 0.0077 eV.

Spin–orbit coupling was left out, since no p, d or f shell of arsenic or a heavier element makes up 5% of either band edge.

#### Which transitions are allowed

A transition's oscillator strength along an axis is f = ΔE |r|² / (ħ²/2m), with r the dipole between its two states, read from VASP's file WAVEDER. It is added up over degenerate levels, for one spin. ħ²/2m is 3.810 eV Å². Here and below, physical constants are CODATA's. V1 is the highest filled band and C1 the lowest empty one. Here a transition counts as allowed if f reaches 0.05 along some axis, as forbidden if it stays under 0.001, and as weak in between. These are the lowest at the points of the further run, among those from at most the 11 highest filled bands to at most the 7 lowest empty ones, with r²SCAN+rVV10's own energies.

At Γ:

| ΔE (eV) | From | To | r² along x, y, z (Å²) | f along x | f along y | f along z | Kind |
| --- | --- | --- | --- | --- | --- | --- | --- |
| 5.361 | V1 (F p 100%) | C1 (Ti d 88% and F p 11%) | 0.0001, 0.0000, 0.0008 | 0.0002 | 0.0000 | 0.0011 | weak |
| 5.429 | V1 (F p 100%) | C2 (Ti d 87% and F p 12%) | 0.0010, 0.0000, 0.0001 | 0.0014 | 0.0000 | 0.0001 | weak |
| 5.465 | V2 (F p 100%) | C1 (Ti d 88% and F p 11%) | 0.0038, 0.0000, 0.0001 | 0.0054 | 0.0000 | 0.0002 | weak |
| 5.518 | V1 (F p 100%) | C3 (Ti d 85% and F p 14%) | 0.0000, 0.0010, 0.0000 | 0.0000 | 0.0014 | 0.0000 | weak |
| 5.524 | V3 (F p 100%) | C1 (Ti d 88% and F p 11%) | 0.0000, 0.0011, 0.0000 | 0.0000 | 0.0017 | 0.0000 | weak |
| 5.533 | V2 (F p 100%) | C2 (Ti d 87% and F p 12%) | 0.0002, 0.0000, 0.0065 | 0.0003 | 0.0000 | 0.0094 | weak |
| 5.592 | V3 (F p 100%) | C2 (Ti d 87% and F p 12%) | 0.0000, 0.0001, 0.0000 | 0.0000 | 0.0001 | 0.0000 | forbidden |
| 5.622 | V2 (F p 100%) | C3 (Ti d 85% and F p 14%) | 0.0000, 0.0006, 0.0000 | 0.0000 | 0.0009 | 0.0000 | forbidden |
| 5.672 | V4 (F p 99%) | C1 (Ti d 88% and F p 11%) | 0.0604, 0.0000, 0.0144 | 0.0898 | 0.0000 | 0.0215 | allowed |
| 5.680 | V3 (F p 100%) | C3 (Ti d 85% and F p 14%) | 0.0001, 0.0000, 0.0000 | 0.0001 | 0.0000 | 0.0001 | forbidden |
| 5.740 | V4 (F p 99%) | C2 (Ti d 87% and F p 12%) | 0.0003, 0.0000, 0.0867 | 0.0005 | 0.0000 | 0.1305 | allowed |
| 5.805 | V5 (F p 99%) | C1 (Ti d 88% and F p 11%) | 0.0125, 0.0000, 0.0001 | 0.0191 | 0.0000 | 0.0002 | weak |

The lowest transition, at Γ, goes from F p 100% to Ti d 88% and F p 11%. It is weak, with f = 0.001 along z. The lowest allowed one at the points listed lies 0.311 eV higher, at Γ.

#### The spectrum

These are rows of VASP's imaginary part, every 0.1 eV and then every 0.5, on the 6×6×4 mesh, from just under the gap, before any shift.

```
  frequency dependent IMAGINARY DIELECTRIC FUNCTION (independent particle, no local field effects) density-density
     E(ev)      X         Y         Z        XY        YZ        ZX
    5.100000    0.000000    0.000000    0.000000    0.000000    0.000000    0.000000
    5.200000    0.000000    0.000000    0.000000    0.000000    0.000000    0.000000
    5.300000    0.000000    0.000000    0.000000    0.000000    0.000000    0.000000
    5.400000    0.016437    0.041940    0.025944    0.000000    0.000000   -0.018617
    5.500000    0.341625    0.277199    0.153046    0.000000    0.000000   -0.110649
    5.600000    0.102166    0.269099    0.081187    0.000000    0.000000   -0.017880
    5.700000    1.047491    0.112927    0.265064    0.000000    0.000000   -0.041977
    5.800000    0.752084    0.507495    1.183463    0.000000    0.000000    0.426320
    5.900000    0.441486    0.328323    1.715696    0.000000    0.000000    0.384018
    6.000000    1.922554    0.501270    0.498681    0.000000    0.000000   -0.456990
    6.100000    3.749083    2.815927    2.304968    0.000000    0.000000   -0.357254
    6.200000    1.947696    3.629025    2.899316    0.000000    0.000000    0.252104
    6.300000    1.674821    2.156995    2.741395    0.000000    0.000000   -0.004900
    6.400000    1.693213    1.835693    2.424803    0.000000    0.000000    0.236992
    6.500000    1.682752    2.245341    1.076145    0.000000    0.000000   -0.097244
    6.600000    0.955116    1.527438    1.081050    0.000000    0.000000    0.073830
    6.700000    0.855052    1.949505    1.034855    0.000000    0.000000    0.088563
    6.800000    0.625022    0.612141    1.016371    0.000000    0.000000    0.178432
    6.900000    0.102351    0.063345    0.197358    0.000000    0.000000    0.035416
    7.000000    0.355549    0.344755    0.346660    0.000000    0.000000   -0.173827
    7.100000    0.433658    0.777579    0.597324    0.000000    0.000000   -0.013312
    7.200000    0.417691    0.472492    0.927266    0.000000    0.000000    0.196149
    7.300000    0.266224    0.471567    0.551769    0.000000    0.000000   -0.036254
    7.400000    0.221109    0.536843    0.270160    0.000000    0.000000   -0.001331
    7.500000    0.158463    0.372655    0.181514    0.000000    0.000000    0.008852
    7.600000    0.153251    0.257862    0.316926    0.000000    0.000000    0.131113
    7.700000    0.096038    0.163890    0.134651    0.000000    0.000000    0.056007
    7.800000    0.068921    0.128614    0.141438    0.000000    0.000000    0.041207
    7.900000    0.069338    0.134492    0.155909    0.000000    0.000000    0.035264
    8.000000    0.057411    0.092006    0.204854    0.000000    0.000000    0.039920
    8.100000    0.167734    0.139992    0.224413    0.000000    0.000000   -0.003469
    8.200000    0.143364    0.109496    0.236210    0.000000    0.000000    0.073888
    8.300000    0.110677    0.148428    0.248214    0.000000    0.000000    0.011113
    8.400000    0.282239    1.675703    0.343388    0.000000    0.000000   -0.047977
    8.500000    0.351797    0.851370    0.931876    0.000000    0.000000   -0.035770
    8.600000    0.259109    0.294222    0.226770    0.000000    0.000000    0.023933
    8.700000    1.953685    2.965358    1.105803    0.000000    0.000000   -0.757208
    8.800000    2.575596    2.183939    3.119234    0.000000    0.000000   -0.340112
    8.900000    2.837372    2.148127    3.181192    0.000000    0.000000    0.341892
    9.000000    1.848983    2.478953    2.169358    0.000000    0.000000    0.336929
    9.100000    1.255082    1.507165    1.556347    0.000000    0.000000    0.332907
    9.200000    0.683135    0.721741    1.137702    0.000000    0.000000    0.157897
    9.300000    0.996672    1.033964    0.941743    0.000000    0.000000    0.224077
    9.400000    0.906900    0.597784    1.082294    0.000000    0.000000    0.339757
    9.500000    0.443552    0.298265    0.484447    0.000000    0.000000    0.145527
    9.600000    0.426693    1.227748    0.380276    0.000000    0.000000   -0.009256
    9.700000    2.002827    2.217277    2.134850    0.000000    0.000000   -0.194088
    9.800000    1.774350    2.319595    2.931203    0.000000    0.000000    0.005705
    9.900000    1.429717    2.902793    1.534538    0.000000    0.000000   -0.073360
   10.000000    1.470955    1.090836    1.361367    0.000000    0.000000    0.077246
   10.100000    1.271071    0.671436    1.162832    0.000000    0.000000    0.258090
   10.200000    0.855322    0.537660    0.836756    0.000000    0.000000    0.132771
   10.300000    0.667727    0.607849    0.614609    0.000000    0.000000    0.038693
   10.400000    0.541824    0.559154    0.508517    0.000000    0.000000   -0.018008
   10.500000    0.493728    0.610661    0.492943    0.000000    0.000000   -0.049495
   10.600000    0.491248    0.571419    0.501514    0.000000    0.000000    0.006146
   10.700000    0.553295    0.591019    0.529957    0.000000    0.000000    0.041558
   10.800000    0.570511    0.512346    0.544714    0.000000    0.000000    0.046809
   10.900000    0.556522    0.497677    0.547227    0.000000    0.000000    0.042598
   11.000000    0.523925    0.489377    0.508738    0.000000    0.000000    0.020909
   11.100000    0.553976    0.515994    0.536823    0.000000    0.000000    0.031015
   11.200000    0.583805    0.567670    0.546529    0.000000    0.000000    0.022168
   11.300000    0.619815    0.583712    0.547746    0.000000    0.000000    0.023649
   11.400000    0.633355    0.578122    0.556856    0.000000    0.000000    0.022177
   11.500000    0.655736    0.599052    0.582398    0.000000    0.000000    0.023596
   11.600000    0.668689    0.621078    0.610972    0.000000    0.000000    0.022452
   11.700000    0.690165    0.635869    0.632286    0.000000    0.000000    0.022341
   11.800000    0.707272    0.625543    0.647119    0.000000    0.000000    0.027554
   11.900000    0.719411    0.625704    0.666191    0.000000    0.000000    0.030607
   12.000000    0.708712    0.668206    0.694073    0.000000    0.000000    0.029877
   12.100000    0.668962    0.689880    0.715268    0.000000    0.000000    0.027270
   12.200000    0.653376    0.707897    0.716655    0.000000    0.000000    0.021621
   12.300000    0.654435    0.764149    0.730634    0.000000    0.000000    0.022073
   12.400000    0.629312    0.752678    0.727706    0.000000    0.000000    0.025627
   12.500000    0.629055    0.717866    0.717802    0.000000    0.000000    0.014668
   12.600000    0.646727    0.718623    0.738685    0.000000    0.000000    0.002732
   12.700000    0.670512    0.687595    0.745532    0.000000    0.000000   -0.002994
   12.800000    0.716504    0.650486    0.739694    0.000000    0.000000    0.006169
   12.900000    0.740892    0.662155    0.783822    0.000000    0.000000    0.012444
   13.000000    0.724392    0.688371    0.776885    0.000000    0.000000    0.021198
   13.100000    0.717441    0.758884    0.764529    0.000000    0.000000    0.028282
   13.200000    0.714671    0.875549    0.723132    0.000000    0.000000    0.031359
   13.300000    0.691944    0.782057    0.656187    0.000000    0.000000    0.027692
   13.400000    0.686200    0.764268    0.679982    0.000000    0.000000    0.008562
   13.500000    0.710346    0.854485    0.727127    0.000000    0.000000   -0.003432
   13.600000    0.739346    0.806164    0.774303    0.000000    0.000000   -0.005352
   13.700000    0.691788    0.692983    0.754756    0.000000    0.000000   -0.018403
   13.800000    0.745555    0.643534    0.730211    0.000000    0.000000   -0.025387
   13.900000    0.753253    0.647313    0.738643    0.000000    0.000000   -0.001554
   14.000000    0.676701    0.626531    0.686026    0.000000    0.000000    0.010977
   14.100000    0.706104    0.650817    0.719465    0.000000    0.000000    0.006338
   14.200000    0.726177    0.745089    0.790303    0.000000    0.000000   -0.021719
   14.300000    0.672118    0.747590    0.788703    0.000000    0.000000   -0.003518
   14.400000    0.648164    0.766514    0.752488    0.000000    0.000000    0.003963
   14.500000    0.732725    0.893411    0.761114    0.000000    0.000000   -0.013148
   14.600000    0.776285    0.845831    0.762128    0.000000    0.000000    0.006152
   14.700000    0.754528    0.700783    0.745668    0.000000    0.000000   -0.018509
   14.800000    0.772383    0.747237    0.767106    0.000000    0.000000   -0.039854
   14.900000    0.818318    0.843842    0.815673    0.000000    0.000000   -0.027434
   15.000000    0.825954    0.886766    0.889877    0.000000    0.000000   -0.005675
   15.100000    0.882938    0.910681    0.892380    0.000000    0.000000    0.018333
   15.200000    0.981150    0.984191    0.946490    0.000000    0.000000    0.035224
   15.300000    0.967703    1.040308    0.974310    0.000000    0.000000    0.033672
   15.500000    0.942176    0.933639    0.977719    0.000000    0.000000   -0.015152
   16.000000    0.872499    0.899695    0.984752    0.000000    0.000000    0.034693
   16.500000    0.992892    0.916342    0.974167    0.000000    0.000000    0.023122
   17.000000    0.944112    1.020507    1.023256    0.000000    0.000000   -0.006668
   17.500000    1.116766    1.172704    1.277172    0.000000    0.000000    0.003379
   18.000000    1.139323    1.293129    1.330650    0.000000    0.000000   -0.025658
   18.500000    1.318887    1.527859    1.610022    0.000000    0.000000    0.069728
   19.000000    1.430414    1.512938    1.483743    0.000000    0.000000    0.011699
   19.500000    1.665846    1.249977    1.402523    0.000000    0.000000    0.008368
   20.000000    1.862132    1.460609    1.334968    0.000000    0.000000   -0.123887
   20.500000    1.531156    1.597657    1.516500    0.000000    0.000000    0.010113
   21.000000    1.369866    1.432373    1.491538    0.000000    0.000000   -0.000436
   21.500000    1.154092    1.310838    1.222990    0.000000    0.000000   -0.022901
   22.000000    1.108312    1.216719    1.195075    0.000000    0.000000    0.014011
   22.500000    1.039723    0.996416    1.032874    0.000000    0.000000    0.034395
   23.000000    0.820847    0.819099    0.973004    0.000000    0.000000   -0.052625
```

Every transition under 30 eV was moved up by the 1.738 eV that brings the gap to HSE06's, with its dipole kept, and ε₁ was found again. That takes the mean static permittivity from 2.07 to 1.94, with principal values from 1.92 to 1.95.

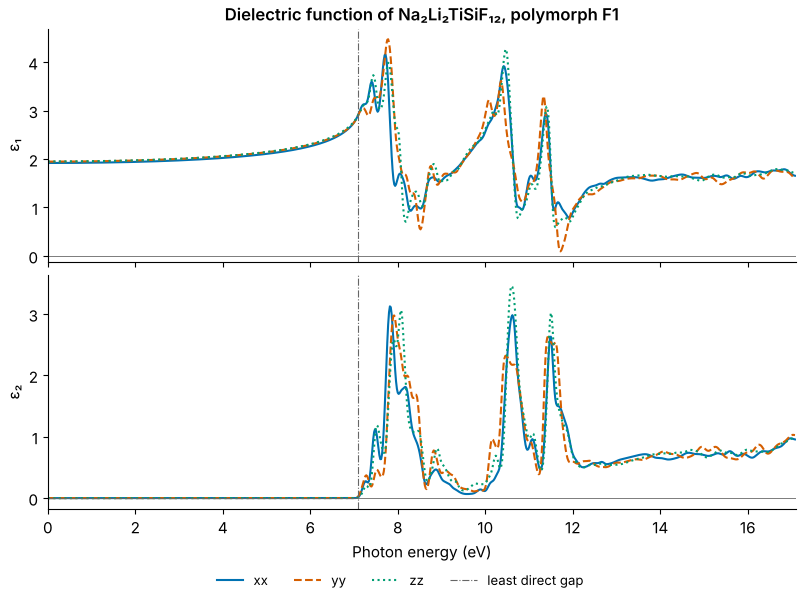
Ordering F1-2 (P2). The real (top) and imaginary (bottom) diagonal parts of the dielectric tensor from independent transitions in r²SCAN+rVV10, moved up by 1.74 eV to HSE06's gap, smoothed by 0.05 eV.

The table gives the tensor that results, in the axes above, each value as a mean over 0.02 eV. The complex index is n + ik = √ε, the absorption coefficient is α = 4πk/λ, and the reflectance face on is |(√ε − 1)/(√ε + 1)|². In the table n, k and α are those of the mean of the tensor's diagonal, and R is the mean over its three principal polarisations.

| Energy (eV) | ε₁ xx | ε₁ yy | ε₁ zz | ε₁ xz | ε₂ xx | ε₂ yy | ε₂ zz | ε₂ xz | n | k | α (1/µm) | R (%) |
| --- | --- | --- | --- | --- | --- | --- | --- | --- | --- | --- | --- | --- |
| 0.0 | 1.92 | 1.95 | 1.95 | 0.01 | 0.00 | 0.00 | 0.00 | 0.00 | 1.392 | 0.000 | 0.00 | 2.7 |
| 0.5 | 1.92 | 1.95 | 1.95 | 0.01 | 0.00 | 0.00 | 0.00 | 0.00 | 1.393 | 0.000 | 0.00 | 2.7 |
| 1.0 | 1.92 | 1.95 | 1.96 | 0.01 | 0.00 | 0.00 | 0.00 | 0.00 | 1.394 | 0.000 | 0.00 | 2.7 |
| 1.5 | 1.93 | 1.96 | 1.96 | 0.01 | 0.00 | 0.00 | 0.00 | 0.00 | 1.397 | 0.000 | 0.00 | 2.7 |
| 2.0 | 1.94 | 1.97 | 1.97 | 0.01 | 0.00 | 0.00 | 0.00 | 0.00 | 1.401 | 0.000 | 0.00 | 2.8 |
| 2.5 | 1.95 | 1.98 | 1.99 | 0.01 | 0.00 | 0.00 | 0.00 | 0.00 | 1.406 | 0.000 | 0.00 | 2.8 |
| 3.0 | 1.97 | 2.00 | 2.01 | 0.01 | 0.00 | 0.00 | 0.00 | 0.00 | 1.412 | 0.000 | 0.00 | 2.9 |
| 3.5 | 1.99 | 2.03 | 2.03 | 0.01 | 0.00 | 0.00 | 0.00 | 0.00 | 1.420 | 0.000 | 0.00 | 3.0 |
| 4.0 | 2.02 | 2.06 | 2.06 | 0.01 | 0.00 | 0.00 | 0.00 | 0.00 | 1.430 | 0.000 | 0.00 | 3.1 |
| 4.5 | 2.06 | 2.09 | 2.10 | 0.01 | 0.00 | 0.00 | 0.00 | 0.00 | 1.443 | 0.000 | 0.00 | 3.3 |
| 5.0 | 2.11 | 2.14 | 2.15 | 0.01 | 0.00 | 0.00 | 0.00 | 0.00 | 1.460 | 0.000 | 0.00 | 3.5 |
| 5.5 | 2.17 | 2.21 | 2.21 | 0.01 | 0.00 | 0.00 | 0.00 | 0.00 | 1.482 | 0.000 | 0.00 | 3.8 |
| 6.0 | 2.26 | 2.30 | 2.31 | 0.01 | 0.00 | 0.00 | 0.00 | 0.00 | 1.513 | 0.000 | 0.00 | 4.2 |
| 6.1 | 2.29 | 2.32 | 2.33 | 0.02 | 0.00 | 0.00 | 0.00 | 0.00 | 1.521 | 0.000 | 0.00 | 4.3 |
| 6.2 | 2.31 | 2.35 | 2.36 | 0.02 | 0.00 | 0.00 | 0.00 | 0.00 | 1.529 | 0.000 | 0.00 | 4.4 |
| 6.3 | 2.34 | 2.38 | 2.39 | 0.02 | 0.00 | 0.00 | 0.00 | 0.00 | 1.539 | 0.000 | 0.00 | 4.5 |
| 6.4 | 2.38 | 2.41 | 2.42 | 0.02 | 0.00 | 0.00 | 0.00 | 0.00 | 1.549 | 0.000 | 0.00 | 4.6 |
| 6.5 | 2.41 | 2.44 | 2.46 | 0.02 | 0.00 | 0.00 | 0.00 | 0.00 | 1.561 | 0.000 | 0.00 | 4.8 |
| 6.6 | 2.46 | 2.48 | 2.50 | 0.02 | 0.00 | 0.00 | 0.00 | 0.00 | 1.575 | 0.000 | 0.00 | 5.0 |
| 6.7 | 2.51 | 2.53 | 2.55 | 0.02 | 0.00 | 0.00 | 0.00 | 0.00 | 1.590 | 0.000 | 0.00 | 5.2 |
| 6.8 | 2.57 | 2.59 | 2.61 | 0.02 | 0.00 | 0.00 | 0.00 | 0.00 | 1.609 | 0.000 | 0.00 | 5.4 |
| 6.9 | 2.65 | 2.66 | 2.68 | 0.02 | 0.00 | 0.00 | 0.00 | 0.00 | 1.631 | 0.000 | 0.00 | 5.7 |
| 7.0 | 2.75 | 2.75 | 2.77 | 0.02 | 0.00 | 0.00 | 0.00 | 0.00 | 1.660 | 0.000 | 0.00 | 6.2 |
| 7.1 | 2.90 | 2.90 | 2.90 | 0.01 | 0.00 | 0.00 | 0.00 | 0.00 | 1.704 | 0.000 | 0.02 | 6.8 |
| 7.2 | 3.20 | 3.07 | 3.11 | 0.01 | 0.14 | 0.21 | 0.06 | -0.05 | 1.769 | 0.039 | 2.81 | 7.7 |
| 7.3 | 3.00 | 2.84 | 3.02 | 0.08 | 0.28 | 0.42 | 0.27 | -0.08 | 1.721 | 0.094 | 6.93 | 7.1 |
| 7.4 | 4.23 | 3.09 | 3.71 | 0.22 | 0.22 | 0.04 | 0.08 | 0.01 | 1.918 | 0.030 | 2.26 | 9.8 |
| 7.5 | 3.03 | 3.25 | 3.14 | 0.12 | 1.56 | 0.63 | 1.48 | 0.66 | 1.804 | 0.339 | 25.74 | 9.9 |
| 7.6 | 3.08 | 3.25 | 3.00 | -0.24 | 0.48 | 0.28 | 0.37 | 0.08 | 1.767 | 0.106 | 8.18 | 7.8 |
| 7.7 | 4.51 | 3.98 | 3.28 | -0.58 | 1.62 | 0.35 | 0.41 | -0.27 | 1.990 | 0.200 | 15.59 | 11.4 |
| 7.8 | 3.03 | 4.47 | 4.27 | 0.64 | 3.53 | 2.12 | 2.00 | -0.80 | 2.073 | 0.615 | 48.59 | 16.6 |
| 7.9 | 1.22 | 3.24 | 3.19 | 0.56 | 2.60 | 3.39 | 3.02 | 0.35 | 1.801 | 0.834 | 66.78 | 16.4 |
| 8.0 | 1.58 | 2.13 | 2.89 | -0.05 | 1.61 | 2.61 | 2.26 | 0.31 | 1.625 | 0.665 | 53.92 | 11.4 |
| 8.1 | 1.49 | 1.26 | 0.66 | 0.04 | 1.80 | 2.07 | 3.02 | 0.03 | 1.361 | 0.845 | 69.34 | 13.6 |
| 8.2 | 1.39 | 1.87 | 0.65 | -0.17 | 1.97 | 2.00 | 1.45 | 0.07 | 1.329 | 0.680 | 56.52 | 10.4 |
| 8.3 | 0.88 | 1.07 | 1.31 | 0.13 | 1.24 | 1.55 | 1.12 | 0.03 | 1.181 | 0.554 | 46.56 | 6.9 |
| 8.4 | 1.06 | 1.42 | 1.34 | 0.05 | 1.04 | 1.69 | 1.05 | 0.07 | 1.238 | 0.510 | 43.40 | 6.0 |
| 8.5 | 0.96 | 0.26 | 1.13 | 0.02 | 0.78 | 1.18 | 1.19 | 0.13 | 1.023 | 0.513 | 44.19 | 7.2 |
| 8.6 | 1.05 | 0.92 | 0.95 | -0.15 | 0.20 | 0.18 | 0.45 | 0.09 | 0.996 | 0.139 | 12.12 | 0.7 |
| 8.7 | 1.67 | 1.75 | 1.71 | -0.20 | 0.34 | 0.09 | 0.27 | -0.18 | 1.310 | 0.089 | 7.83 | 2.0 |
| 8.8 | 1.64 | 1.80 | 1.89 | 0.11 | 0.43 | 1.08 | 0.45 | -0.11 | 1.355 | 0.240 | 21.43 | 3.5 |
| 8.9 | 1.51 | 1.39 | 1.62 | 0.14 | 0.50 | 0.59 | 1.02 | 0.22 | 1.259 | 0.280 | 25.25 | 2.9 |
| 9.0 | 1.53 | 1.69 | 1.58 | -0.07 | 0.27 | 0.30 | 0.44 | -0.04 | 1.271 | 0.131 | 11.98 | 1.8 |
| 9.1 | 1.64 | 1.73 | 1.47 | 0.03 | 0.27 | 0.42 | 0.54 | 0.03 | 1.280 | 0.159 | 14.68 | 2.0 |
| 9.2 | 1.67 | 1.70 | 1.57 | 0.03 | 0.26 | 0.36 | 0.34 | 0.02 | 1.290 | 0.123 | 11.49 | 1.9 |
| 9.3 | 1.80 | 1.69 | 1.84 | 0.09 | 0.16 | 0.37 | 0.34 | 0.11 | 1.338 | 0.109 | 10.31 | 2.4 |
| 9.4 | 1.86 | 1.81 | 1.80 | -0.03 | 0.10 | 0.18 | 0.16 | 0.07 | 1.352 | 0.054 | 5.12 | 2.3 |
| 9.5 | 1.97 | 1.95 | 2.00 | -0.03 | 0.07 | 0.16 | 0.11 | 0.04 | 1.404 | 0.040 | 3.86 | 2.9 |
| 9.6 | 2.08 | 2.08 | 2.13 | -0.03 | 0.06 | 0.16 | 0.13 | 0.03 | 1.448 | 0.041 | 3.95 | 3.4 |
| 9.7 | 2.19 | 2.20 | 2.26 | -0.03 | 0.07 | 0.11 | 0.22 | 0.05 | 1.489 | 0.046 | 4.49 | 3.9 |
| 9.8 | 2.32 | 2.38 | 2.27 | -0.07 | 0.09 | 0.11 | 0.24 | 0.05 | 1.526 | 0.048 | 4.79 | 4.4 |
| 9.9 | 2.38 | 2.53 | 2.43 | -0.02 | 0.16 | 0.14 | 0.21 | 0.05 | 1.566 | 0.055 | 5.48 | 4.9 |
| 10.0 | 2.54 | 2.86 | 2.59 | -0.11 | 0.07 | 0.12 | 0.20 | 0.05 | 1.633 | 0.040 | 4.09 | 5.8 |
| 10.1 | 2.77 | 3.52 | 2.75 | -0.13 | 0.29 | 0.83 | 0.38 | -0.04 | 1.741 | 0.143 | 14.65 | 7.6 |
| 10.2 | 2.94 | 2.67 | 3.26 | -0.09 | 0.23 | 0.69 | 0.64 | -0.01 | 1.726 | 0.150 | 15.51 | 7.4 |
| 10.3 | 3.12 | 2.82 | 2.74 | -0.09 | 0.56 | 0.58 | 0.66 | -0.10 | 1.710 | 0.175 | 18.29 | 7.2 |
| 10.4 | 4.18 | 3.55 | 3.89 | -0.48 | 0.86 | 2.59 | 0.49 | -0.37 | 1.995 | 0.329 | 34.70 | 12.7 |
| 10.5 | 3.63 | 2.62 | 4.72 | 0.72 | 2.48 | 2.64 | 3.19 | -1.03 | 2.030 | 0.682 | 72.58 | 16.4 |
| 10.6 | 2.43 | 2.04 | 2.15 | 0.52 | 3.14 | 2.23 | 3.68 | 0.15 | 1.723 | 0.875 | 94.03 | 15.7 |
| 10.7 | 0.61 | 1.61 | 0.58 | 0.20 | 2.29 | 2.09 | 2.97 | 0.11 | 1.333 | 0.918 | 99.56 | 15.7 |
| 10.8 | 1.30 | 1.22 | 1.01 | 0.14 | 1.90 | 1.58 | 1.55 | 0.32 | 1.271 | 0.660 | 72.28 | 9.1 |
| 10.9 | 1.05 | 1.07 | 1.06 | -0.05 | 0.90 | 1.22 | 1.26 | 0.18 | 1.142 | 0.493 | 54.50 | 5.5 |
| 11.0 | 1.71 | 1.62 | 1.34 | -0.02 | 0.76 | 1.05 | 0.79 | 0.07 | 1.293 | 0.335 | 37.35 | 3.8 |
| 11.1 | 1.55 | 1.43 | 1.48 | -0.06 | 1.04 | 0.79 | 1.20 | 0.31 | 1.281 | 0.395 | 44.44 | 4.5 |
| 11.2 | 1.63 | 1.92 | 1.44 | -0.26 | 0.57 | 0.38 | 0.60 | 0.15 | 1.306 | 0.198 | 22.44 | 2.8 |
| 11.3 | 2.34 | 3.21 | 2.14 | -0.41 | 0.31 | 0.27 | 0.29 | 0.07 | 1.603 | 0.090 | 10.33 | 5.5 |
| 11.4 | 3.01 | 2.31 | 3.27 | -0.27 | 1.73 | 3.73 | 1.28 | -0.54 | 1.804 | 0.623 | 72.00 | 13.3 |
| 11.5 | 1.52 | 1.88 | 1.91 | 0.12 | 4.65 | 3.31 | 4.32 | -1.75 | 1.765 | 1.159 | 135.13 | 20.7 |
| 11.6 | 1.27 | 1.71 | 0.85 | 0.32 | 1.62 | 3.10 | 2.14 | 0.14 | 1.396 | 0.820 | 96.42 | 13.0 |
| 11.7 | 1.13 | -0.12 | 0.84 | 0.32 | 1.63 | 1.69 | 1.45 | -0.02 | 1.078 | 0.739 | 87.62 | 13.1 |
| 11.8 | 0.94 | 0.19 | 0.85 | 0.21 | 1.25 | 1.12 | 1.13 | 0.25 | 0.999 | 0.584 | 69.89 | 9.0 |
| 11.9 | 0.73 | 0.71 | 0.68 | -0.03 | 1.10 | 0.56 | 1.13 | 0.25 | 0.968 | 0.481 | 58.01 | 5.7 |
| 12.0 | 0.92 | 0.99 | 0.83 | -0.07 | 0.68 | 0.64 | 0.66 | 0.12 | 1.011 | 0.328 | 39.84 | 2.7 |
| 12.1 | 1.07 | 1.11 | 1.00 | -0.08 | 0.61 | 0.53 | 0.58 | 0.06 | 1.063 | 0.268 | 32.87 | 1.8 |
| 12.2 | 1.21 | 1.21 | 1.17 | -0.03 | 0.48 | 0.59 | 0.47 | -0.04 | 1.116 | 0.228 | 28.23 | 1.5 |
| 12.3 | 1.33 | 1.23 | 1.28 | 0.05 | 0.50 | 0.58 | 0.50 | -0.02 | 1.154 | 0.230 | 28.63 | 1.7 |
| 12.4 | 1.41 | 1.25 | 1.34 | 0.04 | 0.56 | 0.62 | 0.56 | 0.05 | 1.181 | 0.245 | 30.81 | 1.9 |
| 12.5 | 1.43 | 1.26 | 1.39 | 0.01 | 0.57 | 0.54 | 0.53 | 0.04 | 1.189 | 0.230 | 29.09 | 1.8 |
| 12.6 | 1.48 | 1.35 | 1.43 | -0.02 | 0.56 | 0.50 | 0.55 | 0.05 | 1.212 | 0.221 | 28.28 | 1.9 |
| 12.7 | 1.43 | 1.41 | 1.39 | 0.01 | 0.59 | 0.51 | 0.56 | 0.00 | 1.210 | 0.229 | 29.46 | 2.0 |
| 12.8 | 1.55 | 1.49 | 1.50 | 0.00 | 0.56 | 0.51 | 0.55 | 0.03 | 1.250 | 0.218 | 28.24 | 2.2 |
| 12.9 | 1.59 | 1.55 | 1.52 | 0.00 | 0.58 | 0.55 | 0.54 | 0.01 | 1.266 | 0.220 | 28.76 | 2.3 |
| 13.0 | 1.62 | 1.55 | 1.55 | 0.00 | 0.60 | 0.59 | 0.54 | 0.02 | 1.275 | 0.226 | 29.76 | 2.4 |
| 13.1 | 1.61 | 1.56 | 1.59 | 0.00 | 0.64 | 0.57 | 0.55 | 0.02 | 1.280 | 0.229 | 30.39 | 2.5 |
| 13.2 | 1.62 | 1.59 | 1.62 | 0.00 | 0.65 | 0.59 | 0.57 | 0.02 | 1.291 | 0.234 | 31.29 | 2.6 |
| 13.3 | 1.62 | 1.60 | 1.65 | 0.00 | 0.66 | 0.61 | 0.60 | 0.02 | 1.297 | 0.241 | 32.51 | 2.7 |
| 13.4 | 1.63 | 1.60 | 1.65 | 0.00 | 0.68 | 0.63 | 0.63 | 0.02 | 1.300 | 0.249 | 33.76 | 2.8 |
| 13.5 | 1.62 | 1.60 | 1.66 | 0.00 | 0.70 | 0.63 | 0.64 | 0.03 | 1.300 | 0.253 | 34.68 | 2.9 |
| 13.6 | 1.60 | 1.62 | 1.67 | 0.00 | 0.71 | 0.62 | 0.66 | 0.03 | 1.303 | 0.255 | 35.10 | 2.9 |
| 13.7 | 1.57 | 1.66 | 1.68 | -0.01 | 0.72 | 0.65 | 0.68 | 0.03 | 1.306 | 0.262 | 36.31 | 3.0 |
| 13.8 | 1.55 | 1.65 | 1.67 | -0.02 | 0.69 | 0.68 | 0.71 | 0.03 | 1.302 | 0.267 | 37.31 | 3.0 |
| 13.9 | 1.57 | 1.66 | 1.65 | -0.02 | 0.65 | 0.70 | 0.72 | 0.02 | 1.302 | 0.265 | 37.27 | 3.0 |
| 14.0 | 1.58 | 1.66 | 1.65 | -0.02 | 0.66 | 0.74 | 0.72 | 0.02 | 1.306 | 0.271 | 38.51 | 3.1 |
| 14.1 | 1.59 | 1.60 | 1.64 | -0.02 | 0.64 | 0.77 | 0.73 | 0.03 | 1.297 | 0.274 | 39.22 | 3.1 |
| 14.2 | 1.62 | 1.58 | 1.63 | -0.03 | 0.63 | 0.73 | 0.72 | 0.02 | 1.296 | 0.267 | 38.36 | 3.0 |
| 14.3 | 1.65 | 1.59 | 1.65 | -0.03 | 0.64 | 0.72 | 0.72 | 0.01 | 1.304 | 0.266 | 38.59 | 3.0 |
| 14.4 | 1.67 | 1.56 | 1.64 | -0.02 | 0.66 | 0.71 | 0.75 | 0.00 | 1.303 | 0.271 | 39.50 | 3.1 |
| 14.5 | 1.69 | 1.58 | 1.64 | 0.00 | 0.70 | 0.66 | 0.74 | 0.00 | 1.306 | 0.267 | 39.25 | 3.1 |
| 14.6 | 1.66 | 1.64 | 1.65 | 0.00 | 0.74 | 0.65 | 0.76 | 0.01 | 1.313 | 0.274 | 40.52 | 3.2 |
| 14.7 | 1.62 | 1.68 | 1.61 | 0.00 | 0.74 | 0.68 | 0.79 | 0.02 | 1.309 | 0.282 | 42.00 | 3.2 |
| 14.8 | 1.62 | 1.72 | 1.58 | -0.01 | 0.72 | 0.73 | 0.78 | 0.02 | 1.311 | 0.282 | 42.35 | 3.3 |
| 14.9 | 1.61 | 1.70 | 1.55 | -0.02 | 0.72 | 0.83 | 0.75 | 0.03 | 1.307 | 0.294 | 44.38 | 3.3 |
| 15.0 | 1.61 | 1.57 | 1.56 | -0.03 | 0.70 | 0.83 | 0.67 | 0.03 | 1.289 | 0.284 | 43.21 | 3.1 |
| 15.1 | 1.63 | 1.60 | 1.64 | -0.04 | 0.68 | 0.75 | 0.66 | 0.01 | 1.302 | 0.268 | 41.04 | 3.0 |
| 15.2 | 1.65 | 1.63 | 1.68 | -0.04 | 0.70 | 0.82 | 0.71 | 0.00 | 1.317 | 0.283 | 43.65 | 3.3 |
| 15.3 | 1.65 | 1.52 | 1.68 | -0.03 | 0.75 | 0.84 | 0.78 | 0.00 | 1.306 | 0.302 | 46.81 | 3.4 |
| 15.4 | 1.62 | 1.47 | 1.62 | -0.03 | 0.71 | 0.75 | 0.79 | -0.02 | 1.285 | 0.293 | 45.66 | 3.2 |
| 15.5 | 1.67 | 1.52 | 1.61 | -0.02 | 0.71 | 0.65 | 0.73 | -0.02 | 1.294 | 0.271 | 42.53 | 3.0 |
| 15.6 | 1.61 | 1.57 | 1.63 | 0.01 | 0.80 | 0.66 | 0.74 | -0.02 | 1.298 | 0.283 | 44.70 | 3.2 |
| 15.7 | 1.58 | 1.61 | 1.62 | 0.00 | 0.71 | 0.63 | 0.72 | 0.00 | 1.294 | 0.266 | 42.25 | 2.9 |
| 15.8 | 1.66 | 1.68 | 1.69 | -0.01 | 0.68 | 0.63 | 0.70 | 0.01 | 1.320 | 0.255 | 40.81 | 3.1 |
| 15.9 | 1.64 | 1.74 | 1.72 | -0.02 | 0.74 | 0.71 | 0.77 | -0.02 | 1.333 | 0.278 | 44.75 | 3.4 |
| 16.0 | 1.63 | 1.70 | 1.67 | 0.00 | 0.68 | 0.75 | 0.80 | -0.01 | 1.321 | 0.281 | 45.64 | 3.3 |
| 16.1 | 1.68 | 1.73 | 1.65 | 0.00 | 0.65 | 0.74 | 0.76 | 0.00 | 1.326 | 0.270 | 44.08 | 3.3 |
| 16.2 | 1.76 | 1.75 | 1.67 | -0.01 | 0.71 | 0.87 | 0.77 | -0.01 | 1.346 | 0.290 | 47.58 | 3.7 |
| 16.3 | 1.75 | 1.63 | 1.69 | 0.00 | 0.76 | 0.88 | 0.76 | 0.00 | 1.333 | 0.300 | 49.51 | 3.6 |
| 16.4 | 1.72 | 1.59 | 1.70 | -0.03 | 0.76 | 0.73 | 0.75 | 0.00 | 1.323 | 0.283 | 47.04 | 3.4 |
| 16.5 | 1.75 | 1.72 | 1.75 | -0.01 | 0.76 | 0.73 | 0.76 | -0.04 | 1.348 | 0.277 | 46.34 | 3.5 |
| 16.6 | 1.77 | 1.78 | 1.78 | 0.02 | 0.81 | 0.81 | 0.80 | -0.04 | 1.365 | 0.296 | 49.82 | 3.9 |
| 16.7 | 1.76 | 1.75 | 1.80 | 0.04 | 0.82 | 0.89 | 0.85 | -0.02 | 1.367 | 0.314 | 53.08 | 4.1 |
| 16.8 | 1.79 | 1.73 | 1.76 | 0.04 | 0.86 | 0.90 | 0.90 | 0.01 | 1.366 | 0.325 | 55.36 | 4.2 |
| 16.9 | 1.78 | 1.74 | 1.77 | 0.03 | 0.96 | 0.96 | 0.93 | 0.03 | 1.373 | 0.347 | 59.39 | 4.5 |
| 17.0 | 1.68 | 1.67 | 1.73 | 0.01 | 0.97 | 1.05 | 0.98 | 0.03 | 1.352 | 0.370 | 63.76 | 4.6 |
| 17.5 | 1.62 | 1.58 | 1.64 | 0.05 | 0.89 | 0.89 | 0.96 | 0.02 | 1.316 | 0.347 | 61.56 | 4.0 |
| 18.0 | 1.68 | 1.56 | 1.60 | -0.04 | 0.94 | 0.87 | 1.04 | 0.10 | 1.320 | 0.360 | 65.64 | 4.2 |
| 18.5 | 1.56 | 1.72 | 1.66 | 0.00 | 1.08 | 1.04 | 1.01 | 0.02 | 1.341 | 0.389 | 72.91 | 4.8 |
| 19.0 | 1.65 | 1.66 | 1.71 | -0.05 | 0.92 | 0.97 | 1.19 | -0.01 | 1.348 | 0.381 | 73.44 | 4.7 |
| 19.5 | 1.62 | 1.67 | 1.58 | -0.04 | 1.20 | 1.28 | 1.33 | -0.03 | 1.357 | 0.468 | 92.43 | 6.0 |
| 20.0 | 1.66 | 1.59 | 1.61 | -0.03 | 1.15 | 1.38 | 1.28 | -0.01 | 1.356 | 0.469 | 95.11 | 6.0 |
| 20.5 | 1.55 | 1.24 | 1.17 | -0.01 | 1.32 | 1.53 | 1.49 | -0.02 | 1.280 | 0.566 | 117.52 | 7.3 |
| 21.0 | 1.60 | 1.22 | 1.15 | 0.00 | 1.58 | 1.32 | 1.40 | -0.01 | 1.279 | 0.560 | 119.17 | 7.2 |
| 21.5 | 1.19 | 1.24 | 0.94 | -0.10 | 1.85 | 1.33 | 1.53 | 0.04 | 1.236 | 0.635 | 138.46 | 8.6 |
| 22.0 | 0.58 | 1.03 | 0.90 | 0.02 | 1.64 | 1.57 | 1.43 | -0.06 | 1.139 | 0.679 | 151.36 | 9.7 |
| 22.5 | 0.53 | 0.75 | 0.75 | -0.01 | 1.43 | 1.48 | 1.34 | 0.01 | 1.060 | 0.667 | 152.17 | 9.6 |
| 23.0 | 0.55 | 0.71 | 0.65 | 0.04 | 1.17 | 1.39 | 1.29 | -0.03 | 1.017 | 0.633 | 147.45 | 9.0 |
| 23.5 | 0.56 | 0.56 | 0.54 | 0.02 | 1.15 | 1.34 | 1.17 | 0.00 | 0.973 | 0.628 | 149.50 | 9.2 |
| 24.0 | 0.50 | 0.36 | 0.49 | 0.00 | 1.11 | 1.05 | 1.08 | 0.02 | 0.901 | 0.600 | 145.99 | 9.4 |
| 24.5 | 0.35 | 0.38 | 0.44 | 0.00 | 0.89 | 0.97 | 0.93 | -0.03 | 0.836 | 0.557 | 138.43 | 9.2 |
| 25.0 | 0.53 | 0.45 | 0.44 | 0.00 | 0.85 | 0.75 | 0.87 | -0.03 | 0.844 | 0.488 | 123.60 | 7.2 |

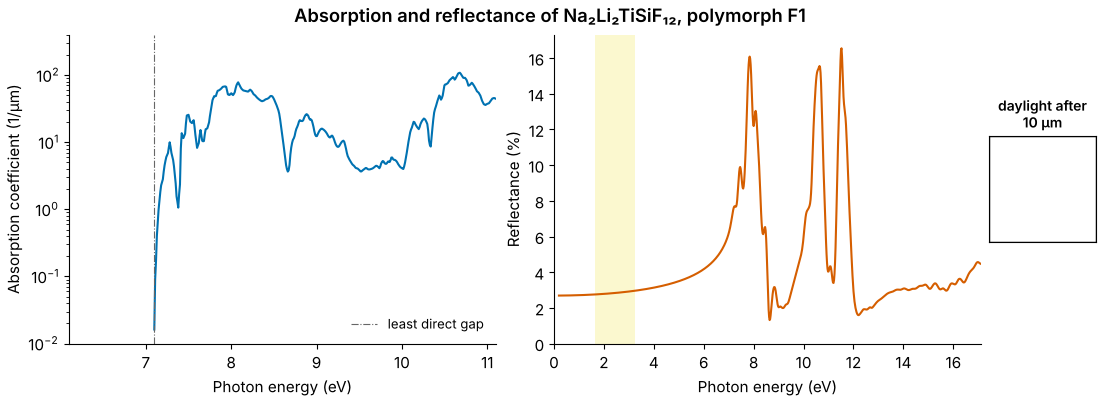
Ordering F1-2 (P2). The absorption coefficient of the mean permittivity (left), and the reflectance face on as a mean over polarisations, smoothed by 0.05 eV (middle), moved up by 1.74 eV to HSE06's gap. Yellow marks the visible range. The square is the colour of daylight after 10 µm of the crystal, with no loss to reflection.

Daylight that has passed 10 µm of the crystal has the CIELAB coordinates L* 100, a* 0, b* 0, which is colourless. With no shift it has L* 100, a* 0, b* 0, which is colourless. Daylight and the eye are the CIE's standards, D65 and the observer of 1931.

These are the most prominent peaks of the mean ε₂ between bands below 17 eV, after smoothing by 0.1 eV. The shares are those of the transitions within 0.25 eV of each, by the shells on which they start and end.

| Energy (eV) | ε₂ | Largest shares |
| --- | --- | --- |
| 7.94 | 2.44 | F p → Ti d 85% and F p → F p 12% |
| 8.88 | 0.55 | F p → Ti d 82% and F p → F p 12% |
| 10.62 | 2.56 | F p → Ti d 78% and F p → F p 17% |
| 11.52 | 2.26 | F p → Ti d 65% and F p → F p 16% |

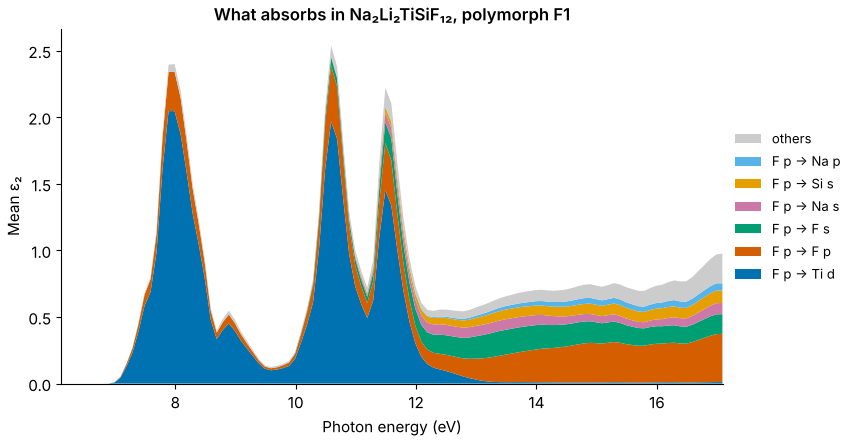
Ordering F1-2 (P2). The mean ε₂, moved up by 1.74 eV to HSE06's gap, smoothed by 0.1 eV and split by the shells on which its transitions start and end. The shares are those at the coarser mesh's points, by the states' weights in the atoms' spheres.

#### Energy loss and films

A fast electron loses energy in proportion to −Im(1/ε), which peaks at a plasmon, where ε₁ passes through zero. A peak at which ε₁ stays far from zero comes from transitions between bands, and the main plasmon can lie above the range shown. Local fields, which are left out, move such peaks, and transitions above 30 eV count here only by their static part. The curve is highest near the end of its range, and isn't reliable there, since local fields can damp such a rise strongly and the calculated bands are running out.

A free-standing film of thickness d passes the share |(1 − r²) e^(iδ) / (1 − r² e^(2iδ))|² of the light, with r = (√ε − 1)/(√ε + 1) and δ = 2π √ε d/λ. The table gives it in %, for the mean permittivity.

| Wavelength (nm) | 50 nm | 200 nm | 1000 nm |
| --- | --- | --- | --- |
| 193 | 93.6 | 92.4 | 98.6 |
| 248 | 87.8 | 89.2 | 94.0 |
| 355 | 89.6 | 89.6 | 100.0 |
| 405 | 91.1 | 90.0 | 99.9 |
| 486 | 93.0 | 97.4 | 95.5 |
| 589 | 94.8 | 99.7 | 94.7 |
| 656 | 95.7 | 97.7 | 93.9 |
| 1064 | 98.2 | 89.7 | 91.0 |
| 1550 | 99.1 | 91.5 | 96.1 |
| 2500 | 99.7 | 95.5 | 98.6 |

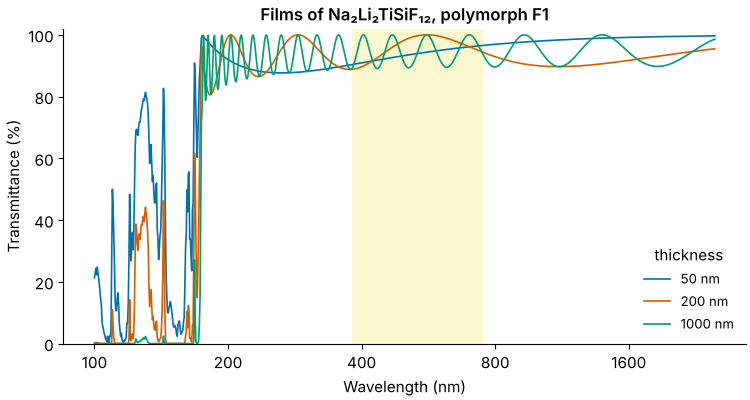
Ordering F1-2 (P2). The transmittance of free-standing films of fine grains, with their interference fringes, moved up by 1.74 eV to HSE06's gap. Yellow marks the visible range.

#### Refractive index

Under the gap the principal indices are the roots of the tensor's eigenvalues, and the birefringence is the greatest less the least. The lattice's part, which lowers the index in the infrared, is left out.

| Wavelength (nm) | Least | Middle | Greatest | Mean | Birefringence |
| --- | --- | --- | --- | --- | --- |
| 193 | 1.542 | 1.554 | 1.560 | 1.552 | 0.018 |
| 248 | 1.450 | 1.463 | 1.466 | 1.460 | 0.016 |
| 355 | 1.411 | 1.423 | 1.425 | 1.420 | 0.014 |
| 405 | 1.404 | 1.416 | 1.418 | 1.413 | 0.014 |
| 486 | 1.398 | 1.409 | 1.411 | 1.406 | 0.013 |
| 589 | 1.393 | 1.405 | 1.406 | 1.402 | 0.013 |
| 656 | 1.392 | 1.403 | 1.405 | 1.400 | 0.013 |
| 1064 | 1.387 | 1.398 | 1.400 | 1.395 | 0.013 |
| 1550 | 1.386 | 1.397 | 1.398 | 1.394 | 0.013 |
| 2500 | 1.385 | 1.396 | 1.398 | 1.393 | 0.013 |
| 5000 | 1.385 | 1.396 | 1.397 | 1.392 | 0.013 |

The Abbe number is (n₅₈₉ − 1)/(n₄₈₆ − n₆₅₆) = 0.4015/0.00645 = 62. Infrared phonons and excitons, which are missing, would both lower it.

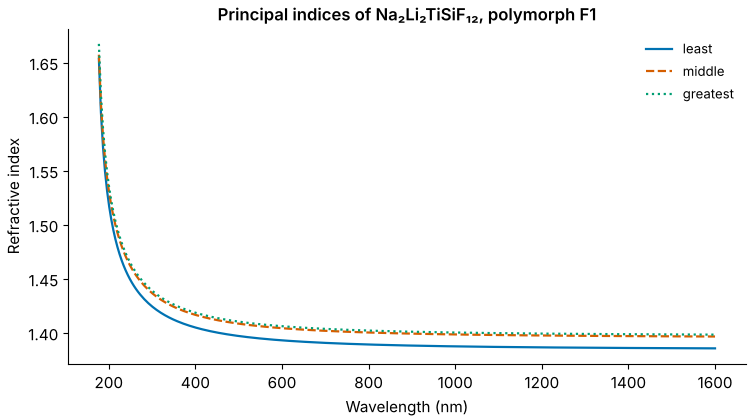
Ordering F1-2 (P2). The three principal refractive indices where the crystal doesn't absorb by direct transitions, moved up by 1.74 eV to HSE06's gap. The lattice's part is left out.

Up to 5.32 eV the mean permittivity fits Sellmeier's form n² = 1.4854 + 0.4534 λ²/(λ² − 0.01833), with λ in µm, and misses by 2.0e-04 as a root mean square. From it come the group index, n − λ dn/dλ, and the dispersion of the group velocity, λ³/(2πc²) d²n/dλ². The lattice's part, which turns the dispersion negative in the infrared, is left out.

| Wavelength (nm) | Index | Group index | Dispersion (fs²/mm) |
| --- | --- | --- | --- |
| 248 | 1.460 | 1.648 | 377 |
| 355 | 1.420 | 1.483 | 145 |
| 405 | 1.413 | 1.458 | 113 |
| 486 | 1.406 | 1.435 | 84 |
| 589 | 1.401 | 1.421 | 64 |
| 656 | 1.400 | 1.415 | 55 |
| 1064 | 1.395 | 1.401 | 31 |
| 1550 | 1.394 | 1.396 | 21 |
| 2500 | 1.393 | 1.394 | 13 |

#### Excitons

The band structure's run gave the edges' curvatures along x, y and z, as inverse masses in units of the free electron's: 0.073, 0.157, 0.105 for holes and 0.094, 0.021, 0.042 for electrons. Their means are 0.112 and 0.052, so the reduced mass is μ = 1/(0.112 + 0.052) = 6.098. With the electronic permittivity ε = 1.94, the hydrogen model binds an exciton by 13.606 eV × μ/ε² = 22075 meV, at a radius of 0.529 Å × ε/μ = 0.2 Å. That radius is under 8 Å, the least at which the model is trusted here, so the number only says that the exciton is tightly bound.

#### Error bars

Each value was found again from the coarser mesh's spectrum, and with the gap raised by its own error bar. Its error bar is the root of the sum of the two changes' squares. That covers the sampling of the Brillouin zone alone. The last column has each value with r²SCAN+rVV10's own gap, and so shows how much it hangs on the functional. Neither covers excitons, local fields or the lattice's motion.

|  | Finer mesh | Coarser mesh | Gap raised by its error bar | ± | With no shift |
| --- | --- | --- | --- | --- | --- |
| Mean electronic permittivity after the shift | 1.939 | 1.937 | 1.938 | 0.001 | 2.070 |
| Least principal permittivity | 1.917 | 1.914 | 1.916 | 0.002 | 2.044 |
| Greatest principal permittivity | 1.952 | 1.951 | 1.952 | 0.001 | 2.086 |
| Mean index at 589 nm | 1.4015 | 1.4010 | 1.4013 | 0.0005 | 1.4552 |
| Birefringence at 589 nm without local fields | 0.0131 | 0.0136 | 0.0131 | 0.0005 | 0.0155 |
| Abbe number | 62.3 | 62.3 | 62.4 | 0.2 | 37.7 |
| Energy at which absorption first reaches 1 per µm (eV) | 7.150 | 7.149 | 7.158 | 0.008 | 5.421 |
| Absorption 0.5 eV above the least direct gap (1/µm) | 8.33 | 10.72 | 9.36 | 2.61 | 6.24 |
| Absorption 1 eV above the least direct gap (1/µm) | 69.65 | 60.41 | 70.36 | 9.27 | 54.10 |
| Reflectance at 589 nm (%) | 2.80 | 2.79 | 2.79 | 0.01 | 3.44 |

The error bar of HSE06's gaps is the 0.0077 eV between its two meshes, and covers the mesh alone.

### Ordering F1-1 (P21212)

#### Set-up

The cell has 36 atoms, and these vectors in Å, which fix the axes x, y and z and all fractional coordinates: a₁ = (4.7656, 0.0000, 0.0000); a₂ = (0.0000, 4.9531, 0.0000); a₃ = (0.0000, 0.0000, 17.2610). The ground state is that of r²SCAN+rVV10 in VASP, at 600 eV on a 5×5×2 mesh, with 240 valence electrons.

```
       N       E                     dE             d eps       ncg     rms          rms(c)
DAV:   1    -0.268711339785E+03   -0.26871E+03   -0.51350E+00  8250   0.177E+01    0.400E+00
DAV:   2    -0.268471030296E+03    0.24031E+00   -0.78323E-01 10320   0.102E+01    0.278E+00
DAV:   3    -0.268456651561E+03    0.14379E-01   -0.83068E-02 11280   0.279E+00    0.182E+00
DAV:   4    -0.268452849340E+03    0.38022E-02   -0.36068E-02 11040   0.172E+00    0.304E-01
DAV:   5    -0.268452605698E+03    0.24364E-03   -0.99495E-03  8850   0.798E-01    0.177E-01
DAV:   6    -0.268452746098E+03   -0.14040E-03   -0.25531E-03 10410   0.345E-01    0.802E-02
DAV:   7    -0.268452692249E+03    0.53849E-04   -0.21531E-04 10245   0.194E-01    0.426E-02
DAV:   8    -0.268452731625E+03   -0.39376E-04   -0.21280E-04 10350   0.114E-01    0.153E-02
DAV:   9    -0.268452753987E+03   -0.22362E-04   -0.42835E-05  7260   0.522E-02    0.887E-03
DAV:  10    -0.268452751277E+03    0.27095E-05   -0.37948E-06  4695   0.249E-02
   1 F= -.26845275E+03 E0= -.26845275E+03  d E =-.191610E-12
```

Its density was then held while many empty bands were found on other meshes. ε₂ is the sum of the squared dipoles of all the vertical transitions at each energy, integrated by tetrahedra, and ε₁ follows from it by the Kramers–Kronig relation. This treats electrons and holes as independent, so it has no excitons, no local fields and no transitions that need a phonon. These are the optical run's main settings.

```
ENCUT = 600
NBANDS = 246
ISMEAR = -5
SIGMA = 0.03
METAGGA = R2SCAN
LUSE_VDW = True
BPARAM = 11.95
CPARAM = 0.0093
ICHARG = 11
LOPTICS = True
OMEGAMAX = 120
NEDOS = 12001
CSHIFT = 1e-06
```

#### Convergence

On the 4×4×1 mesh VASP's real part begins with the static tensor:

```
  frequency dependent      REAL DIELECTRIC FUNCTION (independent particle, no local field effects) density-density
     E(ev)        X           Y           Z          XY          YZ          ZX
    0.000000    2.030576    2.064677    2.061413    0.000000    0.000000    0.000000
```

On the 6×6×2 mesh VASP's real part begins with the static tensor:

```
  frequency dependent      REAL DIELECTRIC FUNCTION (independent particle, no local field effects) density-density
     E(ev)        X           Y           Z          XY          YZ          ZX
    0.000000    2.026374    2.060918    2.056923    0.000000    0.000000    0.000000
```

| Mesh | Distinct points | Bands | Complete to (eV) | Least direct gap (eV) | ε₁(0) along x | Along y | Along z | Mean |
| --- | --- | --- | --- | --- | --- | --- | --- | --- |
| 4×4×1 | 9 | 255 | 30.9 | 5.336 | 2.031 | 2.065 | 2.061 | 2.052 |
| 6×6×2 | 32 | 252 | 30.38 | 5.336 | 2.026 | 2.061 | 2.057 | 2.048 |

A run is complete up to its top band's lowest level, measured from the valence top. VASP rounds the number of bands up to suit its processors, so two meshes can have unlike numbers. The finer mesh is the one used from here on. As a check, the static limit was also summed directly from the dipoles at the mesh's points, as ε = 1 + (8π e²/V) Σ w r²/ΔE, where r² is the squared dipole as a mean over x, y and z, with e² = 14.400 eV Å, V = 407.44 Å³ and w each point's weight with its spins. That gives 2.047, against 2.048 from VASP. Up to 28 eV, where both runs are complete, this sum is 1.981 on the coarser mesh and 1.981 on the finer. The table shows how this sum and the oscillator strengths build up with the transitions' energy.

| Up to (eV) | ε₁(0) so far | Electrons' worth of strength |
| --- | --- | --- |
| 6 | 1.035 | 0.35 |
| 7 | 1.191 | 2.21 |
| 8 | 1.218 | 2.64 |
| 9 | 1.296 | 4.40 |
| 10 | 1.391 | 6.97 |
| 11 | 1.436 | 8.39 |
| 12 | 1.468 | 9.63 |
| 13 | 1.502 | 11.22 |
| 14 | 1.535 | 13.01 |
| 16 | 1.608 | 17.83 |
| 18 | 1.687 | 24.65 |
| 20 | 1.784 | 35.00 |
| 22 | 1.867 | 45.83 |
| 24 | 1.919 | 53.79 |
| 26 | 1.953 | 60.09 |
| 28 | 1.981 | 66.10 |
| 30 | 2.003 | 71.41 |
| all | 2.047 | 90.99 |

A complete set of bands would give about the cell's 240 electrons, so 149 are missing, all in transitions above 30.38 eV. One electron's strength at the energy ΔE adds (4π e² ħ²/mV)/ΔE² = 3.38 eV²/ΔE² to the static permittivity. So the permittivity here is too low, by at most 149 × 3.38/30.38² = 0.55, and by less as far as those transitions lie higher.

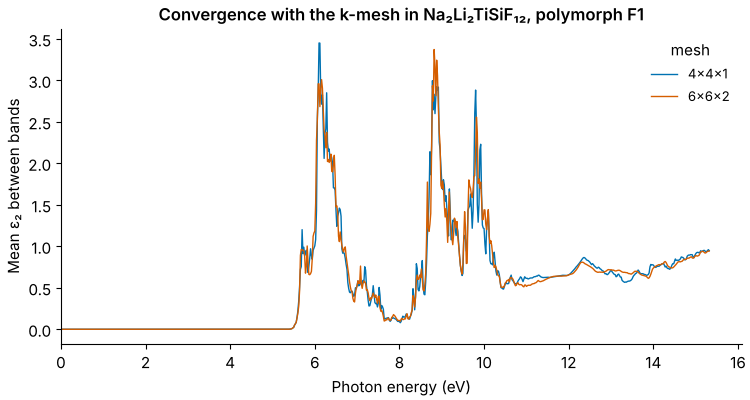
Ordering F1-1 (P21212). The mean ε₂ of transitions between bands on each k-mesh, as calculated, with no shift and no further smoothing.

#### The gap

The band edges were sought on the finer mesh and in a further run at the held density, at Γ and at the band edges' own points. These are VASP's levels in eV round the gap, where the edges and the least direct gap lie.

```
 k-point     1 :       0.0000    0.0000    0.0000
  band No.  band energies     occupation
    119      -1.9666      2.00000
    120      -1.8628      2.00000
    121       3.4731      0.00000
    122       3.5225      0.00000
 k-point     2 :       0.0000    0.0000    0.5000
  band No.  band energies     occupation
    119      -1.9676      2.00000
    120      -1.8647      2.00000
    121       3.4730      0.00000
    122       3.5227      0.00000
```

So r²SCAN+rVV10 has the valence top at Γ and the conduction bottom at (0, 0, 0.5), and its gap is 3.4730 − (-1.8628) = 5.336 eV. The least direct gap is 5.336 eV, at Γ.

A semilocal functional tends to make gaps too narrow, so the levels were calculated again in the hybrid HSE06. A gap needs fewer k-points than a spectrum does. It was run at 500 eV on a 3×3×1 mesh, with the band edges' own points added at no weight where the mesh lacks them. r²SCAN was run first with the same settings and no rVV10, to give the starting orbitals and a gap to compare with.

```
 k-point     1 :       0.0000    0.0000    0.0000
  band No.  band energies     occupation
    119      -1.9640      2.00000
    120      -1.8619      2.00000
    121       3.4756      0.00000
    122       3.5244      0.00000
```

Its gap is 3.4756 − (-1.8619) = 5.338 eV, and its least direct gap among these few points 5.338 eV. The hybrid then took these settings and cycles.

```
ENCUT = 500
NBANDS = 132
GGA = PE
LHFCALC = True
HFSCREEN = 0.20787
PRECFOCK = Fast
```

```
       N       E                     dE             d eps       ncg     rms          rms(c)
DAV:   1    -0.254908609955E+03   -0.25491E+03   -0.22925E+00  1992   0.155E+01    0.231E+00
DAV:   2    -0.254867033909E+03    0.41576E-01   -0.22736E-01  2316   0.351E+00    0.160E+00
DAV:   3    -0.254848424576E+03    0.18609E-01   -0.54087E-02  2436   0.200E+00    0.118E+00
DAV:   4    -0.254848233804E+03    0.19077E-03   -0.85312E-03  1944   0.785E-01    0.922E-01
DAV:   5    -0.254846793915E+03    0.14399E-02   -0.25732E-03  1380   0.435E-01    0.683E-01
DAV:   6    -0.254846192175E+03    0.60174E-03   -0.16116E-03  1080   0.305E-01    0.509E-01
DAV:   7    -0.254846002712E+03    0.18946E-03   -0.68050E-04   864   0.248E-01
   1 F= -.25484600E+03 E0= -.25484600E+03  d E =-.247687E-34
```

These are its levels at every point that was run.

```
 k-point     1 :       0.0000    0.0000    0.0000
  band No.  band energies     occupation
    119      -3.1084      2.00000
    120      -3.0059      2.00000
    121       4.0978      0.00000
    122       4.1515      0.00000
 k-point     2 :       0.3333    0.0000    0.0000
  band No.  band energies     occupation
    119      -3.1312      2.00000
    120      -3.0982      2.00000
    121       4.1445      0.00000
    122       4.1699      0.00000
 k-point     3 :       0.0000    0.3333    0.0000
  band No.  band energies     occupation
    119      -3.0959      2.00000
    120      -3.0738      2.00000
    121       4.1272      0.00000
    122       4.1527      0.00000
 k-point     4 :       0.3333    0.3333    0.0000
  band No.  band energies     occupation
    119      -3.1167      2.00000
    120      -3.0916      2.00000
    121       4.1411      0.00000
    122       4.1528      0.00000
 k-point     5 :       0.0000    0.0000    0.5000
  band No.  band energies     occupation
    119      -3.1098      2.00000
    120      -3.0101      2.00000
    121       4.0979      0.00000
    122       4.1515      0.00000
```

The valence top lies at Γ and the conduction bottom at Γ, so the gap is 4.0978 − (-3.0059) = 7.104 eV. Among these points the least direct gap is 7.104 eV, at Γ. At the same settings the hybrid thus changes the gap by +1.766 eV. Those settings, with no rVV10, a lower cutoff and fewer points, take the gap from r²SCAN+rVV10's 5.336 to 5.338 eV, which no error bar here covers. Against the gap of the spectrum's own bands, HSE06's lies 7.1037 − 5.3358 = 1.7679 eV higher. Moving all their empty levels up by that puts their least direct gap at 5.336 + 1.768 = 7.10 eV.

For an error bar both were run again on a 2×2×1 mesh. First r²SCAN, then HSE06:

```
 k-point     1 :       0.0000    0.0000    0.0000
  band No.  band energies     occupation
    119      -1.9633      2.00000
    120      -1.8613      2.00000
    121       3.4743      0.00000
    122       3.5231      0.00000
```

```
 k-point     1 :       0.0000    0.0000    0.0000
  band No.  band energies     occupation
    119      -3.1091      2.00000
    120      -3.0070      2.00000
    121       4.0995      0.00000
    122       4.1535      0.00000
```

Here the gaps are 3.4743 − (-1.8613) = 5.336 eV and 4.0995 − (-3.0070) = 7.107 eV, so the hybrid's change is +1.771 eV. HSE06's gaps on the two meshes differ by |7.1037 − 7.1065| = 0.0028 eV.

Spin–orbit coupling was left out, since no p, d or f shell of arsenic or a heavier element makes up 5% of either band edge.

#### Which transitions are allowed

A transition's oscillator strength along an axis is f = ΔE |r|² / (ħ²/2m), with r the dipole between its two states, read from VASP's file WAVEDER. It is added up over degenerate levels, for one spin. ħ²/2m is 3.810 eV Å². Here and below, physical constants are CODATA's. V1 is the highest filled band and C1 the lowest empty one. Here a transition counts as allowed if f reaches 0.05 along some axis, as forbidden if it stays under 0.001, and as weak in between. These are the lowest at the points of the further run, among those from at most the 11 highest filled bands to at most the 7 lowest empty ones, with r²SCAN+rVV10's own energies.

At Γ:

| ΔE (eV) | From | To | r² along x, y, z (Å²) | f along x | f along y | f along z | Kind |
| --- | --- | --- | --- | --- | --- | --- | --- |
| 5.336 | V1 (F p 100%) | C1 (Ti d 88% and F p 11%) | 0.0000, 0.0000, 0.0000 | 0.0000 | 0.0000 | 0.0000 | forbidden |
| 5.385 | V1 (F p 100%) | C2 (Ti d 88% and F p 11%) | 0.0002, 0.0000, 0.0000 | 0.0003 | 0.0000 | 0.0000 | forbidden |
| 5.413 | V1 (F p 100%) | C3 (Ti d 87% and F p 12%) | 0.0000, 0.0000, 0.0000 | 0.0000 | 0.0001 | 0.0000 | forbidden |
| 5.440 | V2 (F p 100%) | C1 (Ti d 88% and F p 11%) | 0.0004, 0.0000, 0.0000 | 0.0005 | 0.0000 | 0.0000 | forbidden |
| 5.444 | V1 (F p 100%) | C4 (Ti d 86% and F p 13%) | 0.0000, 0.0000, 0.0000 | 0.0000 | 0.0000 | 0.0000 | forbidden |
| 5.489 | V2 (F p 100%) | C2 (Ti d 88% and F p 11%) | 0.0000, 0.0000, 0.0000 | 0.0000 | 0.0001 | 0.0000 | forbidden |
| 5.501 | V1 (F p 100%) | C5 (Ti d 85% and F p 14%) | 0.0000, 0.0000, 0.0001 | 0.0000 | 0.0000 | 0.0001 | forbidden |
| 5.510 | V1 (F p 100%) | C6 (Ti d 85% and F p 14%) | 0.0000, 0.0000, 0.0000 | 0.0000 | 0.0000 | 0.0000 | forbidden |
| 5.517 | V2 (F p 100%) | C3 (Ti d 87% and F p 12%) | 0.0003, 0.0000, 0.0000 | 0.0004 | 0.0000 | 0.0000 | forbidden |
| 5.523 | V3 (F p 100%) | C1 (Ti d 88% and F p 11%) | 0.0000, 0.0000, 0.0006 | 0.0000 | 0.0000 | 0.0008 | forbidden |
| 5.548 | V2 (F p 100%) | C4 (Ti d 86% and F p 13%) | 0.0000, 0.0000, 0.0000 | 0.0000 | 0.0000 | 0.0000 | forbidden |
| 5.552 | V4 (F p 100%) | C1 (Ti d 88% and F p 11%) | 0.0000, 0.0011, 0.0000 | 0.0000 | 0.0016 | 0.0000 | weak |

At (0, 0, 0.5):

| ΔE (eV) | From | To | r² along x, y, z (Å²) | f along x | f along y | f along z | Kind |
| --- | --- | --- | --- | --- | --- | --- | --- |
| 5.338 | V1 (F p 100%) | C1 (Ti d 88% and F p 11%) | 0.0004, 0.0000, 0.0000 | 0.0006 | 0.0000 | 0.0000 | forbidden |
| 5.387 | V1 (F p 100%) | C2 (Ti d 88% and F p 12%) | 0.0000, 0.0001, 0.0000 | 0.0000 | 0.0001 | 0.0000 | forbidden |
| 5.415 | V1 (F p 100%) | C3 (Ti d 87% and F p 12%) | 0.0001, 0.0000, 0.0000 | 0.0002 | 0.0000 | 0.0000 | forbidden |
| 5.441 | V2 (F p 100%) | C1 (Ti d 88% and F p 11%) | 0.0000, 0.0000, 0.0000 | 0.0000 | 0.0000 | 0.0000 | forbidden |
| 5.446 | V1 (F p 100%) | C4 (Ti d 86% and F p 13%) | 0.0000, 0.0001, 0.0000 | 0.0000 | 0.0001 | 0.0000 | forbidden |
| 5.490 | V2 (F p 100%) | C2 (Ti d 88% and F p 12%) | 0.0001, 0.0000, 0.0000 | 0.0002 | 0.0000 | 0.0000 | forbidden |
| 5.503 | V1 (F p 100%) | C5 (Ti d 85% and F p 14%) | 0.0000, 0.0000, 0.0000 | 0.0000 | 0.0000 | 0.0000 | forbidden |
| 5.512 | V1 (F p 100%) | C6 (Ti d 85% and F p 14%) | 0.0000, 0.0000, 0.0000 | 0.0000 | 0.0000 | 0.0000 | forbidden |
| 5.518 | V2 (F p 100%) | C3 (Ti d 87% and F p 12%) | 0.0000, 0.0002, 0.0000 | 0.0000 | 0.0004 | 0.0000 | forbidden |
| 5.523 | V3 (F p 100%) | C1 (Ti d 88% and F p 11%) | 0.0000, 0.0000, 0.0000 | 0.0000 | 0.0000 | 0.0000 | forbidden |
| 5.534 | V4 (F p 100%) | C1 (Ti d 88% and F p 11%) | 0.0000, 0.0008, 0.0000 | 0.0000 | 0.0011 | 0.0000 | weak |
| 5.549 | V2 (F p 100%) | C4 (Ti d 86% and F p 13%) | 0.0007, 0.0000, 0.0000 | 0.0010 | 0.0000 | 0.0000 | forbidden |

The lowest transition, at Γ, goes from F p 100% to Ti d 88% and F p 11%. It is forbidden. The lowest allowed one at the points listed lies 0.248 eV higher, at (0, 0, 0.5).

#### The spectrum

These are rows of VASP's imaginary part, every 0.1 eV and then every 0.5, on the 6×6×2 mesh, from just under the gap, before any shift.

```
  frequency dependent IMAGINARY DIELECTRIC FUNCTION (independent particle, no local field effects) density-density
     E(ev)      X         Y         Z        XY        YZ        ZX
    5.100000    0.000000    0.000000    0.000000    0.000000    0.000000    0.000000
    5.200000    0.000000    0.000000    0.000000    0.000000    0.000000    0.000000
    5.300000    0.000000    0.000000    0.000000    0.000000    0.000000    0.000000
    5.400000    0.001468    0.000376    0.002186    0.000000    0.000000    0.000000
    5.500000    0.017955    0.012298    0.023630    0.000000    0.000000    0.000000
    5.600000    0.293692    0.129896    0.156604    0.000000    0.000000    0.000000
    5.700000    1.105992    1.102919    0.428447    0.000000    0.000000    0.000000
    5.800000    0.647271    0.824918    0.800865    0.000000    0.000000    0.000000
    5.900000    0.552658    0.802256    0.689089    0.000000    0.000000    0.000000
    6.000000    1.862902    1.000478    0.649249    0.000000    0.000000    0.000000
    6.100000    3.985450    2.335157    3.212321    0.000000    0.000000    0.000000
    6.200000    1.833616    3.091256    3.122698    0.000000    0.000000    0.000000
    6.300000    1.163129    2.549818    2.366332    0.000000    0.000000    0.000000
    6.400000    1.814693    1.711210    1.936347    0.000000    0.000000    0.000000
    6.500000    1.269493    1.331165    1.766697    0.000000    0.000000    0.000000
    6.600000    1.000183    1.382262    1.171685    0.000000    0.000000    0.000000
    6.700000    1.020200    0.790260    1.117679    0.000000    0.000000    0.000000
    6.800000    0.520647    0.540328    0.942279    0.000000    0.000000    0.000000
    6.900000    0.279129    0.464489    0.365753    0.000000    0.000000    0.000000
    7.000000    0.421965    0.668980    0.435987    0.000000    0.000000    0.000000
    7.100000    0.401811    0.573934    0.574004    0.000000    0.000000    0.000000
    7.200000    0.425242    0.623139    0.645206    0.000000    0.000000    0.000000
    7.300000    0.209274    0.358942    0.452492    0.000000    0.000000    0.000000
    7.400000    0.306225    0.469726    0.419547    0.000000    0.000000    0.000000
    7.500000    0.406392    0.499888    0.320936    0.000000    0.000000    0.000000
    7.600000    0.141026    0.262684    0.187896    0.000000    0.000000    0.000000
    7.700000    0.079818    0.106902    0.139134    0.000000    0.000000    0.000000
    7.800000    0.058548    0.100091    0.171547    0.000000    0.000000    0.000000
    7.900000    0.079974    0.175301    0.208173    0.000000    0.000000    0.000000
    8.000000    0.052471    0.129236    0.135496    0.000000    0.000000    0.000000
    8.100000    0.098379    0.166417    0.091643    0.000000    0.000000    0.000000
    8.200000    0.073560    0.208211    0.092949    0.000000    0.000000    0.000000
    8.300000    0.127859    0.288868    0.234291    0.000000    0.000000    0.000000
    8.400000    0.263639    0.642803    0.843646    0.000000    0.000000    0.000000
    8.500000    0.449983    0.824557    0.594573    0.000000    0.000000    0.000000
    8.600000    0.376004    0.410197    0.809147    0.000000    0.000000    0.000000
    8.700000    1.051003    0.790645    1.856718    0.000000    0.000000    0.000000
    8.800000    2.929061    2.593006    2.391770    0.000000    0.000000    0.000000
    8.900000    2.974304    3.136419    2.692398    0.000000    0.000000    0.000000
    9.000000    1.543850    1.886866    1.673575    0.000000    0.000000    0.000000
    9.100000    1.366579    1.400226    1.661313    0.000000    0.000000    0.000000
    9.200000    1.265780    1.295910    1.366188    0.000000    0.000000    0.000000
    9.300000    1.387521    1.213682    1.546375    0.000000    0.000000    0.000000
    9.400000    1.013571    1.085184    0.939421    0.000000    0.000000    0.000000
    9.500000    0.757207    0.751168    0.803676    0.000000    0.000000    0.000000
    9.600000    0.783431    0.629807    0.793817    0.000000    0.000000    0.000000
    9.700000    1.081176    1.703108    1.894345    0.000000    0.000000    0.000000
    9.800000    1.802877    2.493258    2.032040    0.000000    0.000000    0.000000
    9.900000    1.631949    1.541256    1.740590    0.000000    0.000000    0.000000
   10.000000    1.523777    1.174969    1.698919    0.000000    0.000000    0.000000
   10.100000    1.742984    1.236353    1.478948    0.000000    0.000000    0.000000
   10.200000    0.932517    0.901024    0.869502    0.000000    0.000000    0.000000
   10.300000    0.753882    0.720449    0.640632    0.000000    0.000000    0.000000
   10.400000    0.504526    0.506384    0.519676    0.000000    0.000000    0.000000
   10.500000    0.503806    0.497076    0.694191    0.000000    0.000000    0.000000
   10.600000    0.553045    0.606540    0.520619    0.000000    0.000000    0.000000
   10.700000    0.574101    0.548500    0.629061    0.000000    0.000000    0.000000
   10.800000    0.577680    0.535975    0.575233    0.000000    0.000000    0.000000
   10.900000    0.560270    0.515780    0.517227    0.000000    0.000000    0.000000
   11.000000    0.524768    0.496932    0.521505    0.000000    0.000000    0.000000
   11.100000    0.540012    0.518884    0.530582    0.000000    0.000000    0.000000
   11.200000    0.574689    0.537073    0.562766    0.000000    0.000000    0.000000
   11.300000    0.599579    0.558436    0.568842    0.000000    0.000000    0.000000
   11.400000    0.600766    0.561885    0.592313    0.000000    0.000000    0.000000
   11.500000    0.626502    0.583416    0.625040    0.000000    0.000000    0.000000
   11.600000    0.641880    0.601713    0.650476    0.000000    0.000000    0.000000
   11.700000    0.646314    0.610622    0.661172    0.000000    0.000000    0.000000
   11.800000    0.652249    0.618336    0.651779    0.000000    0.000000    0.000000
   11.900000    0.678937    0.619522    0.625870    0.000000    0.000000    0.000000
   12.000000    0.688930    0.648514    0.632588    0.000000    0.000000    0.000000
   12.100000    0.686573    0.675349    0.657585    0.000000    0.000000    0.000000
   12.200000    0.736215    0.733012    0.728281    0.000000    0.000000    0.000000
   12.300000    0.803369    0.805292    0.816299    0.000000    0.000000    0.000000
   12.400000    0.766312    0.807082    0.782648    0.000000    0.000000    0.000000
   12.500000    0.729445    0.794951    0.750734    0.000000    0.000000    0.000000
   12.600000    0.691955    0.762021    0.694129    0.000000    0.000000    0.000000
   12.700000    0.661920    0.721000    0.678122    0.000000    0.000000    0.000000
   12.800000    0.659758    0.717126    0.683972    0.000000    0.000000    0.000000
   12.900000    0.674822    0.757465    0.688862    0.000000    0.000000    0.000000
   13.000000    0.686635    0.765463    0.701930    0.000000    0.000000    0.000000
   13.100000    0.661334    0.719952    0.724640    0.000000    0.000000    0.000000
   13.200000    0.650629    0.710872    0.770114    0.000000    0.000000    0.000000
   13.300000    0.608386    0.673508    0.776513    0.000000    0.000000    0.000000
   13.400000    0.617924    0.662523    0.747942    0.000000    0.000000    0.000000
   13.500000    0.680822    0.683967    0.650830    0.000000    0.000000    0.000000
   13.600000    0.752360    0.696736    0.648872    0.000000    0.000000    0.000000
   13.700000    0.728590    0.673570    0.583171    0.000000    0.000000    0.000000
   13.800000    0.675782    0.682444    0.572824    0.000000    0.000000    0.000000
   13.900000    0.618955    0.651621    0.586758    0.000000    0.000000    0.000000
   14.000000    0.710682    0.739343    0.761968    0.000000    0.000000    0.000000
   14.100000    0.724465    0.799063    0.787425    0.000000    0.000000    0.000000
   14.200000    0.741069    0.835223    0.787042    0.000000    0.000000    0.000000
   14.300000    0.763034    0.876107    0.779419    0.000000    0.000000    0.000000
   14.400000    0.714499    0.764781    0.754276    0.000000    0.000000    0.000000
   14.500000    0.726256    0.746506    0.808300    0.000000    0.000000    0.000000
   14.600000    0.776788    0.777978    0.887408    0.000000    0.000000    0.000000
   14.700000    0.802848    0.852672    0.840459    0.000000    0.000000    0.000000
   14.800000    0.809599    0.932508    0.833408    0.000000    0.000000    0.000000
   14.900000    0.837989    0.902089    0.888033    0.000000    0.000000    0.000000
   15.000000    0.870218    0.916976    0.882550    0.000000    0.000000    0.000000
   15.100000    0.893079    0.907493    0.931260    0.000000    0.000000    0.000000
   15.200000    0.944739    0.929574    0.906931    0.000000    0.000000    0.000000
   15.300000    0.952208    0.947483    0.925490    0.000000    0.000000    0.000000
   15.500000    0.909727    0.935011    0.977806    0.000000    0.000000    0.000000
   16.000000    0.888755    1.020342    0.908378    0.000000    0.000000    0.000000
   16.500000    1.032094    1.027363    0.960908    0.000000    0.000000    0.000000
   17.000000    0.971474    1.079214    1.044440    0.000000    0.000000    0.000000
   17.500000    1.033009    1.205530    1.133082    0.000000    0.000000    0.000000
   18.000000    1.174346    1.312283    1.292310    0.000000    0.000000    0.000000
   18.500000    1.287425    1.470655    1.453685    0.000000    0.000000    0.000000
   19.000000    1.404722    1.557026    1.505242    0.000000    0.000000    0.000000
   19.500000    1.617023    1.281930    1.343742    0.000000    0.000000    0.000000
   20.000000    1.843330    1.402731    1.500482    0.000000    0.000000    0.000000
   20.500000    1.467673    1.371919    1.505551    0.000000    0.000000    0.000000
   21.000000    1.249395    1.452046    1.301691    0.000000    0.000000    0.000000
   21.500000    1.295537    1.276538    1.308181    0.000000    0.000000    0.000000
   22.000000    1.183521    1.131020    1.205365    0.000000    0.000000    0.000000
   22.500000    1.058396    0.956081    0.976819    0.000000    0.000000    0.000000
   23.000000    0.857140    1.002897    0.931987    0.000000    0.000000    0.000000
```

Every transition under 30 eV was moved up by the 1.768 eV that brings the gap to HSE06's, with its dipole kept, and ε₁ was found again. That takes the mean static permittivity from 2.05 to 1.91, with principal values from 1.90 to 1.93.

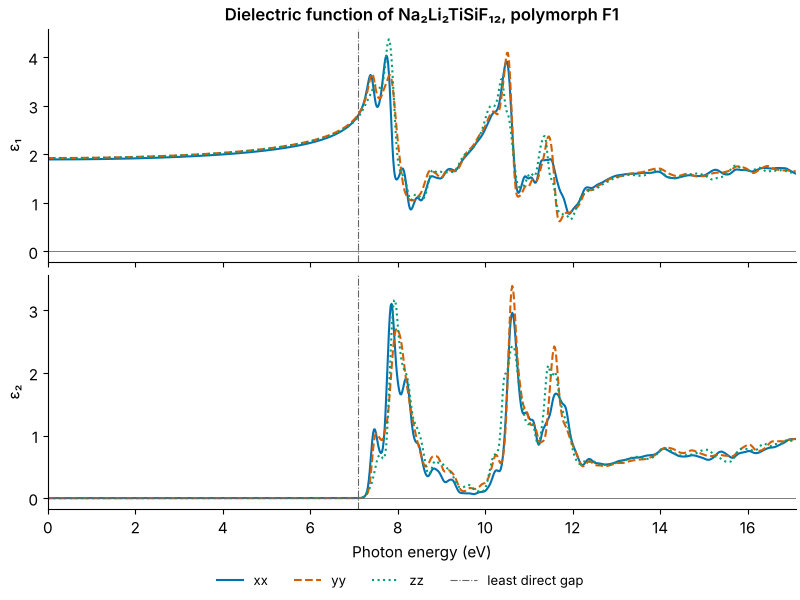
Ordering F1-1 (P21212). The real (top) and imaginary (bottom) diagonal parts of the dielectric tensor from independent transitions in r²SCAN+rVV10, moved up by 1.77 eV to HSE06's gap, smoothed by 0.05 eV.

The table gives the tensor that results, in the axes above, each value as a mean over 0.02 eV. The complex index is n + ik = √ε, the absorption coefficient is α = 4πk/λ, and the reflectance face on is |(√ε − 1)/(√ε + 1)|². In the table n, k and α are those of the mean of the tensor's diagonal, and R is the mean over its three principal polarisations.

| Energy (eV) | ε₁ xx | ε₁ yy | ε₁ zz | ε₂ xx | ε₂ yy | ε₂ zz | n | k | α (1/µm) | R (%) |
| --- | --- | --- | --- | --- | --- | --- | --- | --- | --- | --- |
| 0.0 | 1.90 | 1.93 | 1.92 | 0.00 | 0.00 | 0.00 | 1.384 | 0.000 | 0.00 | 2.6 |
| 0.5 | 1.90 | 1.93 | 1.92 | 0.00 | 0.00 | 0.00 | 1.384 | 0.000 | 0.00 | 2.6 |
| 1.0 | 1.90 | 1.93 | 1.93 | 0.00 | 0.00 | 0.00 | 1.386 | 0.000 | 0.00 | 2.6 |
| 1.5 | 1.91 | 1.94 | 1.94 | 0.00 | 0.00 | 0.00 | 1.388 | 0.000 | 0.00 | 2.6 |
| 2.0 | 1.92 | 1.95 | 1.95 | 0.00 | 0.00 | 0.00 | 1.392 | 0.000 | 0.00 | 2.7 |
| 2.5 | 1.93 | 1.96 | 1.96 | 0.00 | 0.00 | 0.00 | 1.397 | 0.000 | 0.00 | 2.7 |
| 3.0 | 1.95 | 1.98 | 1.98 | 0.00 | 0.00 | 0.00 | 1.403 | 0.000 | 0.00 | 2.8 |
| 3.5 | 1.97 | 2.00 | 2.00 | 0.00 | 0.00 | 0.00 | 1.411 | 0.000 | 0.00 | 2.9 |
| 4.0 | 2.00 | 2.03 | 2.03 | 0.00 | 0.00 | 0.00 | 1.421 | 0.000 | 0.00 | 3.0 |
| 4.5 | 2.04 | 2.07 | 2.07 | 0.00 | 0.00 | 0.00 | 1.434 | 0.000 | 0.00 | 3.2 |
| 5.0 | 2.08 | 2.12 | 2.11 | 0.00 | 0.00 | 0.00 | 1.451 | 0.000 | 0.00 | 3.4 |
| 5.5 | 2.15 | 2.18 | 2.18 | 0.00 | 0.00 | 0.00 | 1.473 | 0.000 | 0.00 | 3.7 |
| 6.0 | 2.24 | 2.28 | 2.27 | 0.00 | 0.00 | 0.00 | 1.503 | 0.000 | 0.00 | 4.0 |
| 6.2 | 2.29 | 2.32 | 2.31 | 0.00 | 0.00 | 0.00 | 1.519 | 0.000 | 0.00 | 4.2 |
| 6.3 | 2.31 | 2.35 | 2.34 | 0.00 | 0.00 | 0.00 | 1.528 | 0.000 | 0.00 | 4.4 |
| 6.4 | 2.35 | 2.39 | 2.37 | 0.00 | 0.00 | 0.00 | 1.539 | 0.000 | 0.00 | 4.5 |
| 6.5 | 2.38 | 2.42 | 2.40 | 0.00 | 0.00 | 0.00 | 1.550 | 0.000 | 0.00 | 4.7 |
| 6.6 | 2.42 | 2.46 | 2.44 | 0.00 | 0.00 | 0.00 | 1.563 | 0.000 | 0.00 | 4.8 |
| 6.7 | 2.47 | 2.51 | 2.49 | 0.00 | 0.00 | 0.00 | 1.578 | 0.000 | 0.00 | 5.0 |
| 6.8 | 2.53 | 2.56 | 2.54 | 0.00 | 0.00 | 0.00 | 1.595 | 0.000 | 0.00 | 5.3 |
| 6.9 | 2.60 | 2.63 | 2.60 | 0.00 | 0.00 | 0.00 | 1.615 | 0.000 | 0.00 | 5.5 |
| 7.0 | 2.69 | 2.71 | 2.67 | 0.00 | 0.00 | 0.00 | 1.640 | 0.000 | 0.00 | 5.9 |
| 7.1 | 2.80 | 2.82 | 2.77 | 0.00 | 0.00 | 0.00 | 1.672 | 0.000 | 0.00 | 6.3 |
| 7.2 | 2.98 | 2.98 | 2.90 | 0.00 | 0.00 | 0.01 | 1.719 | 0.001 | 0.07 | 7.0 |
| 7.3 | 3.30 | 3.23 | 3.10 | 0.04 | 0.04 | 0.09 | 1.792 | 0.017 | 1.23 | 8.1 |
| 7.4 | 4.03 | 3.83 | 3.28 | 0.72 | 0.29 | 0.16 | 1.930 | 0.101 | 7.56 | 10.2 |
| 7.5 | 2.95 | 3.14 | 3.46 | 1.26 | 1.07 | 0.52 | 1.804 | 0.263 | 20.02 | 9.2 |
| 7.6 | 3.10 | 3.01 | 3.24 | 0.69 | 1.21 | 0.77 | 1.783 | 0.249 | 19.20 | 8.7 |
| 7.7 | 4.09 | 3.51 | 3.57 | 0.69 | 1.17 | 0.51 | 1.940 | 0.204 | 15.89 | 10.7 |
| 7.8 | 4.21 | 3.83 | 4.89 | 2.90 | 1.27 | 1.77 | 2.128 | 0.465 | 36.75 | 15.0 |
| 7.9 | 1.47 | 3.43 | 3.66 | 2.96 | 2.37 | 3.11 | 1.852 | 0.759 | 60.79 | 15.8 |
| 8.0 | 1.55 | 2.18 | 1.68 | 2.00 | 2.54 | 2.53 | 1.544 | 0.763 | 61.87 | 12.5 |
| 8.1 | 1.98 | 1.46 | 1.50 | 1.66 | 2.39 | 2.02 | 1.458 | 0.694 | 56.99 | 10.8 |
| 8.2 | 1.54 | 1.30 | 1.38 | 2.04 | 1.85 | 1.96 | 1.381 | 0.706 | 58.68 | 10.4 |
| 8.3 | 0.81 | 1.08 | 0.86 | 1.31 | 1.49 | 1.52 | 1.145 | 0.629 | 52.89 | 8.4 |
| 8.4 | 1.06 | 0.99 | 1.22 | 0.83 | 1.02 | 1.26 | 1.139 | 0.456 | 38.79 | 4.8 |
| 8.5 | 0.99 | 1.16 | 1.14 | 0.94 | 0.85 | 0.99 | 1.125 | 0.411 | 35.45 | 4.0 |
| 8.6 | 1.13 | 1.37 | 1.02 | 0.43 | 0.49 | 0.69 | 1.110 | 0.241 | 21.02 | 1.7 |
| 8.7 | 1.46 | 1.69 | 1.42 | 0.28 | 0.43 | 0.28 | 1.242 | 0.134 | 11.80 | 1.5 |
| 8.8 | 1.54 | 1.61 | 1.76 | 0.52 | 0.65 | 0.52 | 1.297 | 0.218 | 19.42 | 2.6 |
| 8.9 | 1.55 | 1.67 | 1.60 | 0.45 | 0.62 | 0.52 | 1.283 | 0.207 | 18.63 | 2.3 |
| 9.0 | 1.48 | 1.48 | 1.65 | 0.35 | 0.50 | 0.58 | 1.254 | 0.190 | 17.29 | 2.0 |
| 9.1 | 1.68 | 1.69 | 1.64 | 0.20 | 0.40 | 0.51 | 1.300 | 0.144 | 13.24 | 2.1 |
| 9.2 | 1.70 | 1.63 | 1.68 | 0.29 | 0.47 | 0.44 | 1.301 | 0.154 | 14.39 | 2.2 |
| 9.3 | 1.58 | 1.59 | 1.64 | 0.25 | 0.36 | 0.34 | 1.273 | 0.124 | 11.73 | 1.7 |
| 9.4 | 1.75 | 1.68 | 1.80 | 0.07 | 0.15 | 0.15 | 1.320 | 0.046 | 4.39 | 1.9 |
| 9.5 | 1.90 | 1.91 | 1.97 | 0.10 | 0.11 | 0.19 | 1.389 | 0.048 | 4.62 | 2.7 |
| 9.6 | 2.03 | 2.10 | 2.06 | 0.08 | 0.16 | 0.22 | 1.438 | 0.052 | 5.09 | 3.3 |
| 9.7 | 2.10 | 2.13 | 2.08 | 0.06 | 0.16 | 0.16 | 1.451 | 0.044 | 4.32 | 3.4 |
| 9.8 | 2.26 | 2.31 | 2.24 | 0.07 | 0.15 | 0.12 | 1.507 | 0.037 | 3.70 | 4.1 |
| 9.9 | 2.35 | 2.47 | 2.43 | 0.09 | 0.19 | 0.10 | 1.555 | 0.040 | 4.04 | 4.7 |
| 10.0 | 2.52 | 2.57 | 2.70 | 0.09 | 0.20 | 0.12 | 1.612 | 0.043 | 4.34 | 5.5 |
| 10.1 | 2.68 | 2.78 | 2.90 | 0.22 | 0.35 | 0.57 | 1.673 | 0.114 | 11.64 | 6.5 |
| 10.2 | 2.89 | 2.98 | 2.77 | 0.50 | 0.57 | 0.79 | 1.707 | 0.182 | 18.82 | 7.3 |
| 10.3 | 2.88 | 2.71 | 3.06 | 0.48 | 0.66 | 0.82 | 1.709 | 0.191 | 19.97 | 7.3 |
| 10.4 | 3.60 | 3.46 | 4.32 | 0.46 | 0.50 | 1.81 | 1.961 | 0.235 | 24.73 | 11.2 |
| 10.5 | 4.21 | 4.43 | 2.91 | 1.51 | 1.10 | 1.42 | 1.991 | 0.338 | 35.96 | 12.2 |
| 10.6 | 2.65 | 3.20 | 2.02 | 3.23 | 4.01 | 2.51 | 1.844 | 0.881 | 94.67 | 16.7 |
| 10.7 | 1.21 | 0.97 | 1.38 | 2.54 | 2.54 | 2.40 | 1.406 | 0.887 | 96.18 | 14.5 |
| 10.8 | 1.24 | 1.16 | 1.33 | 1.62 | 1.93 | 1.66 | 1.300 | 0.667 | 73.00 | 9.3 |
| 10.9 | 1.68 | 1.46 | 1.20 | 1.14 | 1.19 | 1.11 | 1.284 | 0.446 | 49.33 | 5.3 |
| 11.0 | 1.44 | 1.23 | 1.46 | 1.15 | 1.22 | 1.09 | 1.259 | 0.457 | 51.00 | 5.3 |
| 11.1 | 1.47 | 1.60 | 1.46 | 1.33 | 1.22 | 1.23 | 1.319 | 0.478 | 53.75 | 5.9 |
| 11.2 | 1.38 | 1.41 | 1.68 | 0.76 | 0.97 | 0.71 | 1.263 | 0.323 | 36.63 | 3.4 |
| 11.3 | 2.03 | 1.93 | 2.31 | 1.41 | 1.01 | 1.47 | 1.508 | 0.431 | 49.35 | 6.9 |
| 11.4 | 2.11 | 2.37 | 2.65 | 1.47 | 1.04 | 2.44 | 1.624 | 0.508 | 58.74 | 9.1 |
| 11.5 | 2.06 | 2.30 | 1.41 | 1.31 | 2.05 | 1.56 | 1.493 | 0.550 | 64.06 | 8.5 |
| 11.6 | 1.47 | 1.04 | 1.03 | 1.74 | 3.12 | 2.47 | 1.395 | 0.876 | 102.95 | 14.2 |
| 11.7 | 1.18 | 0.55 | 0.66 | 1.67 | 1.66 | 1.63 | 1.146 | 0.721 | 85.51 | 10.9 |
| 11.8 | 1.12 | 0.83 | 0.55 | 1.49 | 1.16 | 1.36 | 1.096 | 0.608 | 72.73 | 8.3 |
| 11.9 | 0.61 | 0.75 | 0.74 | 1.14 | 0.98 | 1.10 | 0.996 | 0.538 | 64.90 | 6.8 |
| 12.0 | 0.86 | 0.85 | 0.68 | 0.83 | 0.83 | 0.65 | 0.976 | 0.394 | 47.94 | 3.9 |
| 12.1 | 0.97 | 0.93 | 0.91 | 0.68 | 0.69 | 0.58 | 1.018 | 0.319 | 39.16 | 2.5 |
| 12.2 | 1.13 | 1.07 | 1.16 | 0.50 | 0.48 | 0.54 | 1.083 | 0.234 | 28.92 | 1.4 |
| 12.3 | 1.36 | 1.27 | 1.17 | 0.61 | 0.53 | 0.60 | 1.153 | 0.251 | 31.28 | 1.9 |
| 12.4 | 1.31 | 1.25 | 1.33 | 0.67 | 0.61 | 0.59 | 1.169 | 0.266 | 33.46 | 2.1 |
| 12.5 | 1.33 | 1.29 | 1.26 | 0.54 | 0.51 | 0.56 | 1.160 | 0.231 | 29.21 | 1.7 |
| 12.6 | 1.39 | 1.37 | 1.32 | 0.55 | 0.52 | 0.54 | 1.187 | 0.227 | 28.95 | 1.8 |
| 12.7 | 1.43 | 1.41 | 1.41 | 0.52 | 0.50 | 0.52 | 1.208 | 0.213 | 27.37 | 1.8 |
| 12.8 | 1.49 | 1.47 | 1.44 | 0.54 | 0.51 | 0.53 | 1.230 | 0.215 | 27.84 | 2.0 |
| 12.9 | 1.53 | 1.52 | 1.49 | 0.55 | 0.54 | 0.54 | 1.249 | 0.218 | 28.50 | 2.1 |
| 13.0 | 1.57 | 1.55 | 1.52 | 0.57 | 0.55 | 0.57 | 1.263 | 0.223 | 29.41 | 2.3 |
| 13.1 | 1.57 | 1.55 | 1.54 | 0.59 | 0.55 | 0.57 | 1.267 | 0.227 | 30.10 | 2.4 |
| 13.2 | 1.59 | 1.58 | 1.57 | 0.61 | 0.57 | 0.60 | 1.280 | 0.232 | 31.07 | 2.5 |
| 13.3 | 1.60 | 1.60 | 1.58 | 0.63 | 0.59 | 0.63 | 1.286 | 0.241 | 32.46 | 2.6 |
| 13.4 | 1.60 | 1.61 | 1.57 | 0.65 | 0.61 | 0.66 | 1.287 | 0.247 | 33.56 | 2.7 |
| 13.5 | 1.61 | 1.62 | 1.56 | 0.65 | 0.61 | 0.66 | 1.288 | 0.249 | 34.03 | 2.7 |
| 13.6 | 1.63 | 1.64 | 1.55 | 0.66 | 0.62 | 0.64 | 1.291 | 0.248 | 34.20 | 2.8 |
| 13.7 | 1.62 | 1.67 | 1.59 | 0.68 | 0.63 | 0.62 | 1.298 | 0.248 | 34.42 | 2.8 |
| 13.8 | 1.62 | 1.69 | 1.63 | 0.69 | 0.66 | 0.64 | 1.307 | 0.253 | 35.36 | 2.9 |
| 13.9 | 1.64 | 1.71 | 1.67 | 0.70 | 0.69 | 0.67 | 1.320 | 0.261 | 36.74 | 3.1 |
| 14.0 | 1.65 | 1.71 | 1.68 | 0.76 | 0.75 | 0.77 | 1.328 | 0.286 | 40.59 | 3.4 |
| 14.1 | 1.57 | 1.66 | 1.58 | 0.80 | 0.81 | 0.81 | 1.302 | 0.310 | 44.30 | 3.5 |
| 14.2 | 1.52 | 1.61 | 1.53 | 0.75 | 0.80 | 0.78 | 1.282 | 0.303 | 43.64 | 3.2 |
| 14.3 | 1.51 | 1.57 | 1.50 | 0.72 | 0.79 | 0.73 | 1.270 | 0.294 | 42.59 | 3.0 |
| 14.4 | 1.51 | 1.55 | 1.52 | 0.67 | 0.74 | 0.68 | 1.267 | 0.276 | 40.32 | 2.8 |
| 14.5 | 1.55 | 1.57 | 1.56 | 0.67 | 0.72 | 0.68 | 1.277 | 0.270 | 39.64 | 2.8 |
| 14.6 | 1.57 | 1.60 | 1.57 | 0.66 | 0.72 | 0.68 | 1.286 | 0.268 | 39.67 | 2.9 |
| 14.7 | 1.57 | 1.59 | 1.59 | 0.69 | 0.77 | 0.69 | 1.289 | 0.279 | 41.50 | 3.0 |
| 14.8 | 1.56 | 1.55 | 1.61 | 0.68 | 0.75 | 0.71 | 1.283 | 0.278 | 41.68 | 3.0 |
| 14.9 | 1.56 | 1.55 | 1.61 | 0.66 | 0.72 | 0.74 | 1.284 | 0.275 | 41.49 | 3.0 |
| 15.0 | 1.56 | 1.55 | 1.57 | 0.64 | 0.70 | 0.77 | 1.278 | 0.274 | 41.65 | 2.9 |
| 15.1 | 1.61 | 1.58 | 1.53 | 0.60 | 0.67 | 0.78 | 1.282 | 0.267 | 40.89 | 2.9 |
| 15.2 | 1.67 | 1.61 | 1.47 | 0.63 | 0.67 | 0.71 | 1.285 | 0.261 | 40.21 | 2.9 |
| 15.3 | 1.69 | 1.63 | 1.52 | 0.71 | 0.69 | 0.65 | 1.298 | 0.264 | 40.93 | 3.0 |
| 15.4 | 1.62 | 1.62 | 1.52 | 0.75 | 0.69 | 0.63 | 1.288 | 0.269 | 41.96 | 2.9 |
| 15.5 | 1.58 | 1.65 | 1.59 | 0.71 | 0.67 | 0.58 | 1.292 | 0.253 | 39.71 | 2.8 |
| 15.6 | 1.59 | 1.66 | 1.67 | 0.66 | 0.67 | 0.58 | 1.303 | 0.244 | 38.64 | 2.8 |
| 15.7 | 1.70 | 1.74 | 1.79 | 0.64 | 0.67 | 0.65 | 1.343 | 0.243 | 38.69 | 3.2 |
| 15.8 | 1.68 | 1.76 | 1.74 | 0.72 | 0.76 | 0.78 | 1.343 | 0.280 | 44.79 | 3.5 |
| 15.9 | 1.67 | 1.73 | 1.69 | 0.73 | 0.82 | 0.79 | 1.335 | 0.292 | 47.00 | 3.6 |
| 16.0 | 1.68 | 1.71 | 1.67 | 0.75 | 0.85 | 0.78 | 1.332 | 0.298 | 48.25 | 3.6 |
| 16.1 | 1.63 | 1.60 | 1.65 | 0.73 | 0.84 | 0.75 | 1.310 | 0.295 | 48.17 | 3.4 |
| 16.2 | 1.68 | 1.64 | 1.71 | 0.71 | 0.75 | 0.76 | 1.324 | 0.279 | 45.89 | 3.3 |
| 16.3 | 1.72 | 1.71 | 1.74 | 0.73 | 0.76 | 0.85 | 1.344 | 0.290 | 47.90 | 3.6 |
| 16.4 | 1.72 | 1.75 | 1.65 | 0.78 | 0.79 | 0.87 | 1.341 | 0.303 | 50.42 | 3.7 |
| 16.5 | 1.71 | 1.76 | 1.64 | 0.81 | 0.88 | 0.83 | 1.343 | 0.313 | 52.38 | 3.9 |
| 16.6 | 1.71 | 1.68 | 1.69 | 0.80 | 0.91 | 0.86 | 1.341 | 0.320 | 53.80 | 3.9 |
| 16.7 | 1.72 | 1.69 | 1.64 | 0.84 | 0.91 | 0.83 | 1.336 | 0.321 | 54.31 | 3.9 |
| 16.8 | 1.71 | 1.66 | 1.68 | 0.87 | 0.89 | 0.88 | 1.339 | 0.330 | 56.13 | 4.0 |
| 16.9 | 1.72 | 1.68 | 1.64 | 0.93 | 0.93 | 0.95 | 1.342 | 0.348 | 59.64 | 4.3 |
| 17.0 | 1.65 | 1.66 | 1.63 | 0.93 | 0.93 | 0.90 | 1.329 | 0.346 | 59.66 | 4.1 |
| 17.1 | 1.59 | 1.65 | 1.63 | 0.94 | 0.95 | 0.95 | 1.324 | 0.357 | 61.93 | 4.2 |
| 17.5 | 1.66 | 1.67 | 1.57 | 0.93 | 0.86 | 0.92 | 1.324 | 0.341 | 60.47 | 4.0 |
| 18.0 | 1.67 | 1.63 | 1.60 | 0.94 | 1.06 | 0.84 | 1.327 | 0.357 | 65.18 | 4.2 |
| 18.5 | 1.54 | 1.65 | 1.69 | 1.03 | 0.99 | 0.91 | 1.327 | 0.368 | 68.92 | 4.4 |
| 19.0 | 1.62 | 1.60 | 1.69 | 0.97 | 1.17 | 1.03 | 1.339 | 0.395 | 76.02 | 4.8 |
| 19.5 | 1.66 | 1.60 | 1.72 | 1.16 | 1.36 | 1.23 | 1.366 | 0.457 | 90.33 | 5.9 |
| 20.0 | 1.67 | 1.57 | 1.54 | 1.21 | 1.33 | 1.43 | 1.353 | 0.490 | 99.28 | 6.3 |
| 20.5 | 1.53 | 1.25 | 1.31 | 1.31 | 1.43 | 1.41 | 1.286 | 0.538 | 111.81 | 6.8 |
| 21.0 | 1.55 | 1.05 | 1.19 | 1.39 | 1.45 | 1.31 | 1.252 | 0.553 | 117.68 | 7.0 |
| 21.5 | 1.42 | 1.11 | 1.19 | 1.87 | 1.47 | 1.30 | 1.270 | 0.609 | 132.68 | 8.0 |
| 22.0 | 0.53 | 0.85 | 0.94 | 1.74 | 1.44 | 1.58 | 1.127 | 0.704 | 157.09 | 10.3 |
| 22.5 | 0.48 | 0.78 | 0.65 | 1.29 | 1.42 | 1.50 | 1.043 | 0.674 | 153.59 | 10.0 |
| 23.0 | 0.62 | 0.61 | 0.66 | 1.14 | 1.37 | 1.33 | 1.014 | 0.632 | 147.24 | 9.0 |
| 23.5 | 0.56 | 0.56 | 0.59 | 1.24 | 1.27 | 1.31 | 0.991 | 0.643 | 153.07 | 9.4 |
| 24.0 | 0.42 | 0.48 | 0.41 | 1.13 | 1.09 | 1.14 | 0.906 | 0.619 | 150.58 | 9.8 |
| 24.5 | 0.43 | 0.50 | 0.44 | 0.85 | 0.99 | 0.97 | 0.864 | 0.541 | 134.43 | 8.3 |
| 25.0 | 0.48 | 0.39 | 0.41 | 0.88 | 0.89 | 0.86 | 0.836 | 0.523 | 132.48 | 8.3 |

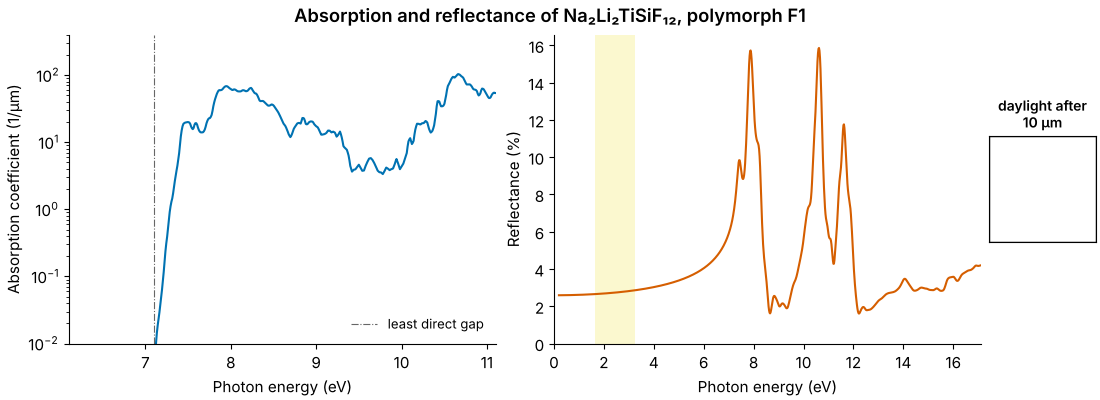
Ordering F1-1 (P21212). The absorption coefficient of the mean permittivity (left), and the reflectance face on as a mean over polarisations, smoothed by 0.05 eV (middle), moved up by 1.77 eV to HSE06's gap. Yellow marks the visible range. The square is the colour of daylight after 10 µm of the crystal, with no loss to reflection.

Daylight that has passed 10 µm of the crystal has the CIELAB coordinates L* 100, a* 0, b* 0, which is colourless. With no shift it has L* 100, a* 0, b* 0, which is colourless. Daylight and the eye are the CIE's standards, D65 and the observer of 1931.

These are the most prominent peaks of the mean ε₂ between bands below 17 eV, after smoothing by 0.1 eV. The shares are those of the transitions within 0.25 eV of each, by the shells on which they start and end.

| Energy (eV) | ε₂ | Largest shares |
| --- | --- | --- |
| 7.94 | 2.47 | F p → Ti d 85% and F p → F p 12% |
| 10.64 | 2.47 | F p → Ti d 78% and F p → F p 17% |
| 11.58 | 1.83 | F p → Ti d 65% and F p → F p 16% |
| 14.12 | 0.78 | F p → F p 37%, F p → F s 26% and F p → Na s 10% |

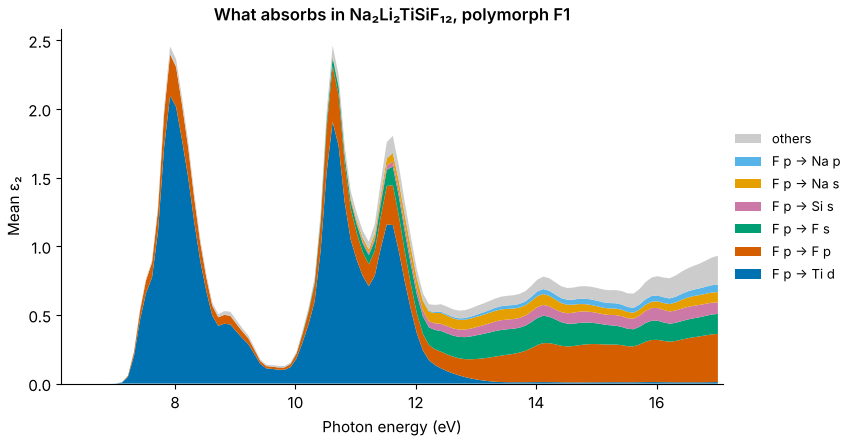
Ordering F1-1 (P21212). The mean ε₂, moved up by 1.77 eV to HSE06's gap, smoothed by 0.1 eV and split by the shells on which its transitions start and end. The shares are those at the coarser mesh's points, by the states' weights in the atoms' spheres.

#### Energy loss and films

A fast electron loses energy in proportion to −Im(1/ε), which peaks at a plasmon, where ε₁ passes through zero. A peak at which ε₁ stays far from zero comes from transitions between bands, and the main plasmon can lie above the range shown. Local fields, which are left out, move such peaks, and transitions above 30 eV count here only by their static part. The curve is highest near the end of its range, and isn't reliable there, since local fields can damp such a rise strongly and the calculated bands are running out.

A free-standing film of thickness d passes the share |(1 − r²) e^(iδ) / (1 − r² e^(2iδ))|² of the light, with r = (√ε − 1)/(√ε + 1) and δ = 2π √ε d/λ. The table gives it in %, for the mean permittivity.

| Wavelength (nm) | 50 nm | 200 nm | 1000 nm |
| --- | --- | --- | --- |
| 193 | 93.5 | 93.9 | 99.8 |
| 248 | 88.1 | 90.0 | 91.3 |
| 355 | 90.0 | 89.8 | 99.7 |
| 405 | 91.4 | 90.5 | 99.5 |
| 486 | 93.3 | 97.7 | 94.5 |
| 589 | 95.0 | 99.7 | 94.0 |
| 656 | 95.9 | 97.7 | 94.9 |
| 1064 | 98.3 | 90.1 | 91.0 |
| 1550 | 99.2 | 91.8 | 95.9 |
| 2500 | 99.7 | 95.7 | 98.8 |

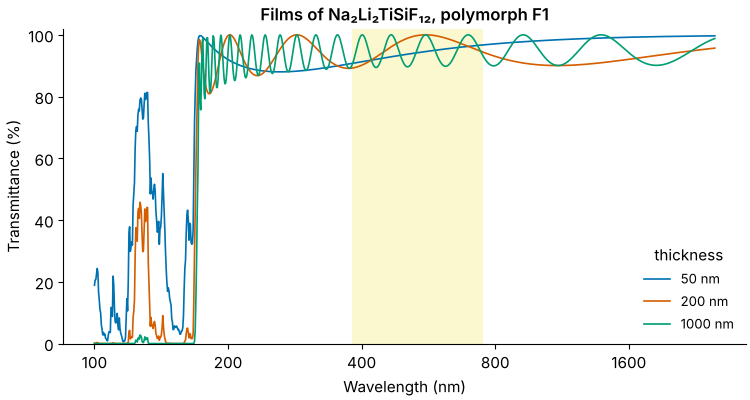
Ordering F1-1 (P21212). The transmittance of free-standing films of fine grains, with their interference fringes, moved up by 1.77 eV to HSE06's gap. Yellow marks the visible range.

#### Refractive index

Under the gap the principal indices are the roots of the tensor's eigenvalues, and the birefringence is the greatest less the least. The lattice's part, which lowers the index in the infrared, is left out.

| Wavelength (nm) | Least | Middle | Greatest | Mean | Birefringence |
| --- | --- | --- | --- | --- | --- |
| 193 | 1.534 | 1.542 | 1.547 | 1.541 | 0.013 |
| 248 | 1.443 | 1.454 | 1.456 | 1.451 | 0.012 |
| 355 | 1.404 | 1.414 | 1.415 | 1.411 | 0.011 |
| 405 | 1.397 | 1.407 | 1.408 | 1.404 | 0.011 |
| 486 | 1.391 | 1.400 | 1.402 | 1.398 | 0.011 |
| 589 | 1.386 | 1.396 | 1.397 | 1.393 | 0.011 |
| 656 | 1.384 | 1.394 | 1.395 | 1.391 | 0.011 |
| 1064 | 1.380 | 1.389 | 1.390 | 1.387 | 0.011 |
| 1550 | 1.378 | 1.388 | 1.389 | 1.385 | 0.010 |
| 2500 | 1.378 | 1.387 | 1.388 | 1.384 | 0.010 |
| 5000 | 1.377 | 1.387 | 1.388 | 1.384 | 0.010 |

The Abbe number is (n₅₈₉ − 1)/(n₄₈₆ − n₆₅₆) = 0.3929/0.00641 = 61. Infrared phonons and excitons, which are missing, would both lower it.

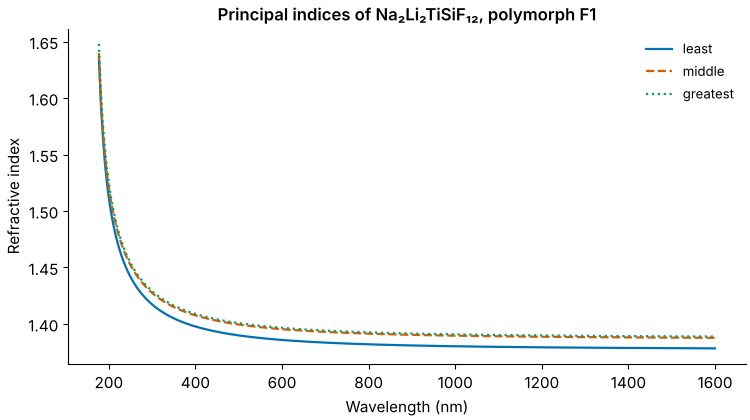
Ordering F1-1 (P21212). The three principal refractive indices where the crystal doesn't absorb by direct transitions, moved up by 1.77 eV to HSE06's gap. The lattice's part is left out.

Up to 5.33 eV the mean permittivity fits Sellmeier's form n² = 1.4626 + 0.4525 λ²/(λ² − 0.01817), with λ in µm, and misses by 2.0e-04 as a root mean square. From it come the group index, n − λ dn/dλ, and the dispersion of the group velocity, λ³/(2πc²) d²n/dλ². The lattice's part, which turns the dispersion negative in the infrared, is left out.

| Wavelength (nm) | Index | Group index | Dispersion (fs²/mm) |
| --- | --- | --- | --- |
| 248 | 1.451 | 1.637 | 371 |
| 355 | 1.411 | 1.474 | 144 |
| 405 | 1.404 | 1.449 | 112 |
| 486 | 1.397 | 1.427 | 83 |
| 589 | 1.393 | 1.412 | 63 |
| 656 | 1.391 | 1.406 | 55 |
| 1064 | 1.387 | 1.392 | 31 |
| 1550 | 1.385 | 1.388 | 21 |
| 2500 | 1.384 | 1.385 | 13 |

#### Excitons

The gap is indirect, so this is the exciton between the two band edges, and not the one that light makes directly. The band structure's run gave the edges' curvatures along x, y and z, as inverse masses in units of the free electron's: 0.126, 0.105, 0.042 for holes and 0.126, 0.052, 0.000 for electrons. Their means are 0.091 and 0.059, so the reduced mass is μ = 1/(0.091 + 0.059) = 6.652. With the electronic permittivity ε = 1.91, the hydrogen model binds an exciton by 13.606 eV × μ/ε² = 24681 meV, at a radius of 0.529 Å × ε/μ = 0.2 Å. That radius is under 8 Å, the least at which the model is trusted here, so the number only says that the exciton is tightly bound.

#### Error bars

Each value was found again from the coarser mesh's spectrum, and with the gap raised by its own error bar. Its error bar is the root of the sum of the two changes' squares. That covers the sampling of the Brillouin zone alone. The last column has each value with r²SCAN+rVV10's own gap, and so shows how much it hangs on the functional. Neither covers excitons, local fields or the lattice's motion.

|  | Finer mesh | Coarser mesh | Gap raised by its error bar | ± | With no shift |
| --- | --- | --- | --- | --- | --- |
| Mean electronic permittivity after the shift | 1.915 | 1.916 | 1.915 | 0.001 | 2.048 |
| Least principal permittivity | 1.897 | 1.898 | 1.897 | 0.001 | 2.026 |
| Greatest principal permittivity | 1.926 | 1.926 | 1.925 | 0.001 | 2.061 |
| Mean index at 589 nm | 1.3929 | 1.3933 | 1.3929 | 0.0004 | 1.4476 |
| Birefringence at 589 nm without local fields | 0.0108 | 0.0107 | 0.0108 | 0.0001 | 0.0126 |
| Abbe number | 61.3 | 61.3 | 61.3 | 0.0 | 36.9 |
| Energy at which absorption first reaches 1 per µm (eV) | 7.289 | 7.290 | 7.292 | 0.003 | 5.539 |
| Absorption 0.5 eV above the least direct gap (1/µm) | 18.53 | 16.09 | 18.55 | 2.44 | 14.10 |
| Absorption 1 eV above the least direct gap (1/µm) | 57.05 | 61.33 | 57.12 | 4.28 | 44.06 |
| Reflectance at 589 nm (%) | 2.70 | 2.70 | 2.70 | 0.00 | 3.34 |

The error bar of HSE06's gaps is the 0.0028 eV between its two meshes, and covers the mesh alone.

### Means over the orderings

The weights are scaled to add to one: 0.527 and 0.473. The spread is the weighted standard deviation, and the error bar is the weighted mean of the orderings' own.

|  | F1-2 (P2) | F1-1 (P21212) | Weighted mean | Spread |
| --- | --- | --- | --- | --- |
| Gap in r²SCAN+rVV10 (eV) | 5.36 | 5.34 | 5.35 | 0.01 |
| Least direct gap in r²SCAN+rVV10 (eV) | 5.36 | 5.34 | 5.35 | 0.01 |
| Gap in HSE06 (eV) | 7.10 | 7.10 | 7.10 ± 0.01 | 0.00 |
| Least direct gap after the shift (eV) | 7.10 | 7.10 | 7.10 ± 0.01 | 0.00 |
| Mean electronic permittivity after the shift | 1.94 | 1.91 | 1.93 ± 0.01 | 0.01 |
| Most that the missing bands could add to it, by the sum rule | 0.45 | 0.55 | 0.50 | 0.05 |
| Least principal permittivity | 1.92 | 1.90 | 1.91 ± 0.01 | 0.01 |
| Greatest principal permittivity | 1.95 | 1.93 | 1.94 ± 0.01 | 0.01 |
| Mean permittivity with no shift | 2.07 | 2.05 | 2.06 | 0.01 |
| Mean index at 589 nm | 1.402 | 1.393 | 1.397 ± 0.001 | 0.004 |
| Birefringence at 589 nm without local fields | 0.013 | 0.011 | 0.012 ± 0.001 | 0.001 |
| Abbe number | 62 | 61 | 62 ± 1 | 0 |
| Energy at which absorption first reaches 1 per µm (eV) | 7.15 | 7.29 | 7.22 ± 0.01 | 0.07 |
| Absorption 0.5 eV above the least direct gap (1/µm) | 8.3 | 18.5 | 13.2 ± 2.5 | 5.1 |
| Absorption 1 eV above the least direct gap (1/µm) | 69.6 | 57.0 | 63.7 ± 6.9 | 6.3 |
| Exciton's radius in the hydrogen model (Å) | 0.2 | 0.2 | 0.2 | 0.0 |
| Reflectance at 589 nm (%) | 2.8 | 2.7 | 2.7 ± 0.1 | 0.0 |

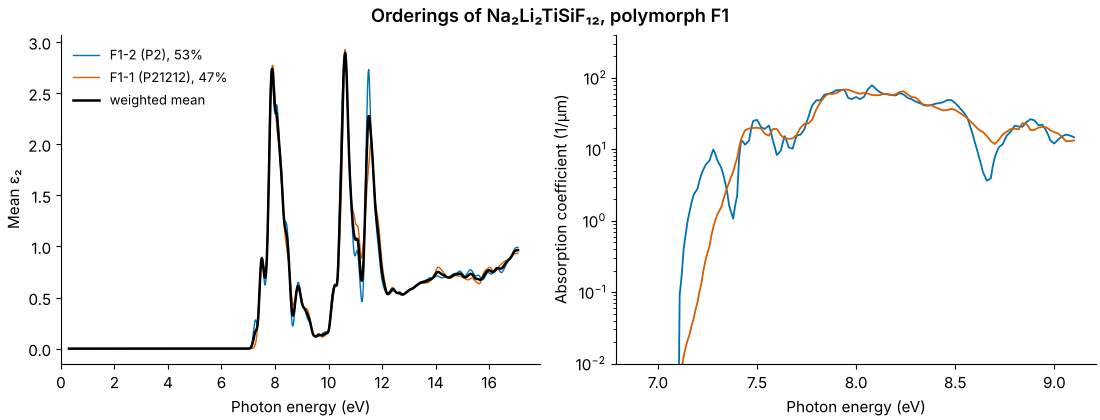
The mean ε₂ of each ordering, with the weight that it stands for at 300 K, and their weighted mean, smoothed by 0.05 eV (left), and each one's absorption near its edge (right). Any shift is each ordering's own.

### Limits

The shift rests on HSE06. Another hybrid can give another gap, which the error bars don't cover.

The exciton's radius is too small for the hydrogen model, so its binding is only a rough size.

Local fields differ between the axes, so they can change the birefringence by far more than its error bar here. A self-consistent response to a field includes them, and this spectrum doesn't.

HSE06's gap may not have fully settled, since a run with more cycles gives a slightly different one. The error bars don't cover that.



Further known sources of error: the limited number of empty bands; the electrons' incomplete convergence.

## Carrier masses

The bands are VASP's, in r²SCAN, with a Hubbard U where the polymorph has one.

### Carrier masses of Na2Li2TiSiF12 (F1)

The values are means over the orderings F1-1 (47%) and F1-2 (53%), by the shares that they stand for at 300 K. Each is treated as a perfect crystal, so the scattering by disorder among them is left out.

### Ordering F1-1

#### The bands

The cell, in Å, is the one relaxed in r²SCAN+rVV10, with 36 atoms. Tensors below are in its Cartesian frame, directions in square brackets are the nearest short multiples of its vectors, within 8°, and k-points are fractions of its reciprocal vectors.

```
    4.7656     0.0000     0.0000
    0.0000     4.9531     0.0000
    0.0000     0.0000    17.2610
```

The density was found in r²SCAN without spin–orbit coupling, in VASP, with plane waves to 500 eV on a 6×5×2 mesh. rVV10, which serves the forces, is left out.

VASP printed these iterations, with the energy, its change and the residuals:

```
       N       E                     dE             d eps       ncg     rms          rms(c)
DAV:   1    -0.278028533390E+03   -0.27803E+03   -0.63926E+00 12310   0.242E+01    0.676E+00
DAV:   2    -0.276821489512E+03    0.12070E+01   -0.23584E+00 13090   0.169E+01    0.299E+00
DAV:   3    -0.276799767880E+03    0.21722E-01   -0.23032E-01 13400   0.447E+00    0.176E+00
DAV:   4    -0.276794839602E+03    0.49283E-02   -0.69276E-02 14200   0.230E+00    0.343E-01
DAV:   5    -0.276793689050E+03    0.11506E-02   -0.14758E-02 11290   0.928E-01    0.158E-01
DAV:   6    -0.276793584644E+03    0.10441E-03   -0.35671E-03 14120   0.365E-01    0.704E-02
DAV:   7    -0.276793468890E+03    0.11575E-03   -0.33736E-04  8220   0.233E-01    0.394E-02
DAV:   8    -0.276793406352E+03    0.62538E-04   -0.92455E-05  6010   0.143E-01    0.191E-02
DAV:   9    -0.276793413366E+03   -0.70143E-05   -0.25203E-04  7310   0.120E-01    0.114E-02
DAV:  10    -0.276793406631E+03    0.67345E-05   -0.32768E-05  4900   0.572E-02
   1 F= -.27679341E+03 E0= -.27679341E+03  d E =-.125354E-29
```

Transport needs the bands' slopes within a few kT of each edge, which a uniform mesh smooths over where a valley is narrow. So the levels were found on an 8×8×4 mesh. No band bends sharply enough near an edge to need a finer spacing there. The mesh has 75 distinct k-points. 33 valence and 6 conduction bands come within 1.2 eV of the edges, and BoltzTraP2 fitted each by a Fourier series that reaches 127 Å in real space.

These are the levels in eV that VASP returned at those k-points, beginning with the nearest to either edge. V1 is the highest valence level and C1 the lowest conduction level.

| k | V3 | V2 | V1 | C1 | C2 | C3 |
| --- | --- | --- | --- | --- | --- | --- |
| (0, 0, 0.25) | −2.0497 | −1.9673 | −1.8651 | 3.4773 | 3.5261 | 3.5533 |
| (0, 0, 0) | −2.0498 | −1.9661 | −1.8639 | 3.4774 | 3.5262 | 3.5533 |
| (0, 0, 0.5) | −2.0498 | −1.9677 | −1.8661 | 3.4774 | 3.5261 | 3.5531 |
| (0, 0.125, 0.25) | −2.0224 | −1.9627 | −1.8750 | 3.4823 | 3.5275 | 3.5542 |
| (0, 0.125, 0.5) | −2.0193 | −1.9636 | −1.8759 | 3.4823 | 3.5275 | 3.5543 |
| (0, 0.125, 0) | −2.0254 | −1.9617 | −1.8735 | 3.4825 | 3.5275 | 3.5543 |
| (0.125, 0, 0.5) | −2.0411 | −1.9786 | −1.8780 | 3.4888 | 3.5340 | 3.5503 |
| (0.125, 0, 0) | −2.0426 | −1.9796 | −1.8764 | 3.4889 | 3.5339 | 3.5503 |
| (0.125, 0, 0.25) | −2.0415 | −1.9792 | −1.8770 | 3.4889 | 3.5340 | 3.5503 |
| (0.125, 0.125, 0.5) | −2.0158 | −1.9760 | −1.8857 | 3.4934 | 3.5354 | 3.5509 |
| (0.125, 0.125, 0) | −2.0199 | −1.9755 | −1.8842 | 3.4935 | 3.5354 | 3.5510 |
| (0.125, 0.125, 0.25) | −2.0177 | −1.9755 | −1.8849 | 3.4935 | 3.5354 | 3.5509 |
| (0, 0.25, 0) | −1.9959 | −1.9538 | −1.9020 | 3.4950 | 3.5294 | 3.5551 |
| (0, 0.25, 0.25) | −1.9934 | −1.9547 | −1.9027 | 3.4950 | 3.5294 | 3.5549 |
| (0, 0.25, 0.5) | −1.9915 | −1.9553 | −1.9032 | 3.4950 | 3.5293 | 3.5549 |
| (0.125, 0.25, 0) | −1.9931 | −1.9722 | −1.9052 | 3.5053 | 3.5374 | 3.5512 |
| (0.125, 0.25, 0.25) | −1.9913 | −1.9723 | −1.9055 | 3.5053 | 3.5374 | 3.5512 |
| (0.125, 0.25, 0.5) | −1.9901 | −1.9724 | −1.9058 | 3.5053 | 3.5374 | 3.5513 |
| (0, 0.375, 0) | −1.9819 | −1.9591 | −1.9437 | 3.5101 | 3.5283 | 3.5519 |
| (0, 0.375, 0.25) | −1.9806 | −1.9588 | −1.9437 | 3.5101 | 3.5283 | 3.5518 |
| (0, 0.375, 0.5) | −1.9796 | −1.9589 | −1.9439 | 3.5101 | 3.5283 | 3.5518 |
| (0.5, 0.5, 0.25) | −1.9985 | −1.9772 | −1.9772 | 3.5124 | 3.5124 | 3.5524 |
| (0.5, 0.5, 0.5) | −1.9984 | −1.9771 | −1.9771 | 3.5124 | 3.5124 | 3.5525 |
| (0.5, 0.5, 0) | −1.9982 | −1.9765 | −1.9765 | 3.5126 | 3.5126 | 3.5526 |
| (0.25, 0, 0.25) | −2.0285 | −1.9887 | −1.9139 | 3.5134 | 3.5459 | 3.5489 |
| (0.25, 0, 0.5) | −2.0284 | −1.9884 | −1.9145 | 3.5134 | 3.5459 | 3.5490 |
| (0.25, 0, 0) | −2.0285 | −1.9890 | −1.9139 | 3.5135 | 3.5460 | 3.5488 |
| (0.5, 0.375, 0.25) | −2.0083 | −1.9754 | −1.9754 | 3.5149 | 3.5149 | 3.5592 |
| (0.5, 0.375, 0.5) | −2.0080 | −1.9755 | −1.9755 | 3.5149 | 3.5149 | 3.5592 |
| (0.5, 0.375, 0) | −2.0084 | −1.9753 | −1.9753 | 3.5150 | 3.5150 | 3.5592 |
| (0.25, 0.125, 0) | −2.0131 | −1.9836 | −1.9171 | 3.5163 | 3.5452 | 3.5507 |
| (0.25, 0.125, 0.25) | −2.0124 | −1.9835 | −1.9174 | 3.5163 | 3.5453 | 3.5508 |
| (0.25, 0.125, 0.5) | −2.0118 | −1.9838 | −1.9175 | 3.5163 | 3.5452 | 3.5508 |
| (0.375, 0.375, 0.25) | −1.9877 | −1.9714 | −1.9549 | 3.5178 | 3.5241 | 3.5616 |
| (0.375, 0.375, 0.5) | −1.9875 | −1.9718 | −1.9551 | 3.5178 | 3.5240 | 3.5615 |
| (0.375, 0.375, 0) | −1.9877 | −1.9712 | −1.9545 | 3.5179 | 3.5241 | 3.5616 |
| (0.375, 0.5, 0) | −1.9997 | −1.9609 | −1.9609 | 3.5187 | 3.5187 | 3.5577 |
| (0.375, 0.5, 0.5) | −1.9998 | −1.9610 | −1.9610 | 3.5187 | 3.5187 | 3.5578 |
| (0.375, 0.5, 0.25) | −1.9998 | −1.9609 | −1.9609 | 3.5188 | 3.5188 | 3.5578 |
| (0.125, 0.375, 0) | −1.9801 | −1.9736 | −1.9319 | 3.5196 | 3.5360 | 3.5488 |
| (0.125, 0.375, 0.25) | −1.9804 | −1.9727 | −1.9319 | 3.5197 | 3.5361 | 3.5488 |
| (0.125, 0.375, 0.5) | −1.9807 | −1.9720 | −1.9320 | 3.5197 | 3.5361 | 3.5488 |
| (0.375, 0.25, 0) | −1.9906 | −1.9796 | −1.9561 | 3.5203 | 3.5320 | 3.5667 |
| (0.375, 0.25, 0.25) | −1.9904 | −1.9802 | −1.9566 | 3.5203 | 3.5321 | 3.5666 |
| (0.375, 0.25, 0.5) | −1.9900 | −1.9805 | −1.9568 | 3.5203 | 3.5321 | 3.5665 |
| (0.5, 0.25, 0.25) | −2.0255 | −1.9762 | −1.9762 | 3.5210 | 3.5210 | 3.5719 |
| (0.5, 0.25, 0.5) | −2.0255 | −1.9763 | −1.9763 | 3.5210 | 3.5210 | 3.5718 |
| (0.5, 0.25, 0) | −2.0256 | −1.9758 | −1.9758 | 3.5211 | 3.5211 | 3.5719 |
| (0, 0.5, 0) | −1.9840 | −1.9734 | −1.9734 | 3.5221 | 3.5221 | 3.5520 |
| (0, 0.5, 0.25) | −1.9838 | −1.9732 | −1.9732 | 3.5223 | 3.5223 | 3.5520 |
| (0, 0.5, 0.5) | −1.9838 | −1.9731 | −1.9731 | 3.5223 | 3.5223 | 3.5520 |
| (0.25, 0.25, 0) | −1.9942 | −1.9749 | −1.9242 | 3.5225 | 3.5437 | 3.5519 |
| (0.25, 0.25, 0.25) | −1.9933 | −1.9754 | −1.9244 | 3.5225 | 3.5437 | 3.5519 |
| (0.25, 0.25, 0.5) | −1.9925 | −1.9760 | −1.9245 | 3.5225 | 3.5437 | 3.5519 |
| (0.375, 0.125, 0) | −2.0053 | −1.9801 | −1.9660 | 3.5237 | 3.5390 | 3.5592 |
| (0.375, 0.125, 0.25) | −2.0052 | −1.9804 | −1.9663 | 3.5237 | 3.5391 | 3.5592 |
| (0.375, 0.125, 0.5) | −2.0048 | −1.9808 | −1.9663 | 3.5237 | 3.5391 | 3.5593 |
| (0.375, 0, 0) | −2.0165 | −1.9812 | −1.9712 | 3.5251 | 3.5416 | 3.5557 |
| (0.375, 0, 0.25) | −2.0167 | −1.9812 | −1.9710 | 3.5251 | 3.5416 | 3.5556 |
| (0.375, 0, 0.5) | −2.0169 | −1.9813 | −1.9716 | 3.5251 | 3.5416 | 3.5555 |
| (0.5, 0.125, 0) | −2.0379 | −1.9841 | −1.9841 | 3.5271 | 3.5271 | 3.5703 |
| (0.5, 0.125, 0.25) | −2.0375 | −1.9844 | −1.9844 | 3.5271 | 3.5271 | 3.5703 |
| (0.5, 0.125, 0.5) | −2.0369 | −1.9843 | −1.9843 | 3.5272 | 3.5272 | 3.5704 |
| (0.25, 0.375, 0.25) | −1.9809 | −1.9665 | −1.9338 | 3.5276 | 3.5377 | 3.5547 |
| (0.25, 0.375, 0) | −1.9814 | −1.9660 | −1.9337 | 3.5277 | 3.5377 | 3.5547 |
| (0.25, 0.375, 0.5) | −1.9801 | −1.9670 | −1.9337 | 3.5277 | 3.5377 | 3.5546 |
| (0.5, 0, 0.5) | −2.0424 | −1.9906 | −1.9906 | 3.5298 | 3.5298 | 3.5667 |
| (0.5, 0, 0) | −2.0432 | −1.9897 | −1.9897 | 3.5300 | 3.5300 | 3.5668 |
| (0.5, 0, 0.25) | −2.0427 | −1.9899 | −1.9899 | 3.5300 | 3.5300 | 3.5668 |
| (0.125, 0.5, 0) | −1.9792 | −1.9634 | −1.9634 | 3.5308 | 3.5308 | 3.5497 |
| (0.125, 0.5, 0.25) | −1.9793 | −1.9633 | −1.9633 | 3.5308 | 3.5308 | 3.5498 |
| (0.125, 0.5, 0.5) | −1.9795 | −1.9635 | −1.9635 | 3.5308 | 3.5308 | 3.5497 |
| (0.25, 0.5, 0) | −1.9900 | −1.9507 | −1.9507 | 3.5312 | 3.5312 | 3.5607 |
| (0.25, 0.5, 0.25) | −1.9900 | −1.9507 | −1.9507 | 3.5312 | 3.5312 | 3.5608 |
| (0.25, 0.5, 0.5) | −1.9901 | −1.9509 | −1.9509 | 3.5312 | 3.5312 | 3.5607 |

BoltzTraP2 returned −1.8639 eV for the valence band's top and 3.4773 eV for the conduction band's bottom. Their difference is a gap of 5.341 eV, against 5.335 eV in the run that relaxed the cell, which had rVV10 and other settings. A semilocal gap is too narrow, and a hybrid functional widens it by mixing in exact exchange. In separate runs in our DFT code, the dielectric-dependent hybrid of r²SCAN made this state's gap 5.687 eV wider than r²SCAN did, so for transport the two sides were moved that much further apart. That matters only for carriers that heat excites across it, and leaves the masses as they are.

A series can swing between its points, so 20 further k-points beside the edges were calculated and kept out of the fit:

| k | V1 calculated | V1 fitted | C1 calculated | C1 fitted |
| --- | --- | --- | --- | --- |
| (0.004, −0.009, −0.011) | −1.8640 | −1.8640 | 3.4774 | 3.4774 |
| (−0.02, −0.007, 0.028) | −1.8643 | −1.8643 | 3.4777 | 3.4777 |
| (−0.012, 0.024, −0.071) | −1.8645 | −1.8645 | 3.4777 | 3.4777 |
| (−0.051, 0.044, 0.057) | −1.8673 | −1.8674 | 3.4801 | 3.4799 |
| (0.004, −0.009, 0.239) | −1.8650 | −1.8651 | 3.4774 | 3.4773 |
| (−0.02, −0.007, 0.278) | −1.8655 | −1.8656 | 3.4777 | 3.4776 |
| (−0.012, 0.024, 0.179) | −1.8651 | −1.8651 | 3.4777 | 3.4776 |
| (−0.051, 0.044, 0.307) | −1.8685 | −1.8687 | 3.4800 | 3.4798 |
| (0.004, −0.009, 0.489) | −1.8661 | −1.8662 | 3.4774 | 3.4774 |
| (−0.02, −0.007, −0.472) | −1.8664 | −1.8664 | 3.4777 | 3.4777 |
| (−0.012, 0.024, 0.429) | −1.8665 | −1.8665 | 3.4777 | 3.4776 |
| (−0.051, 0.044, −0.443) | −1.8692 | −1.8693 | 3.4800 | 3.4798 |
| (0.004, 0.116, −0.011) | −1.8722 | −1.8721 | 3.4818 | 3.4818 |
| (−0.02, 0.119, 0.028) | −1.8730 | −1.8728 | 3.4822 | 3.4822 |
| (−0.012, 0.149, −0.071) | −1.8780 | −1.8781 | 3.4845 | 3.4846 |
| (−0.051, 0.169, 0.057) | −1.8833 | −1.8837 | 3.4881 | 3.4882 |
| (0.004, 0.116, 0.239) | −1.8736 | −1.8736 | 3.4817 | 3.4816 |
| (−0.02, 0.119, 0.278) | −1.8744 | −1.8744 | 3.4821 | 3.4821 |
| (−0.012, 0.149, 0.179) | −1.8787 | −1.8787 | 3.4844 | 3.4845 |
| (−0.051, 0.169, 0.307) | −1.8844 | −1.8849 | 3.4881 | 3.4881 |

Over all the bands, weighted by how near each level is to its edge, the root mean square miss is 0.7 meV. The series doesn't overshoot the calculated edges.

#### Valleys and band edges

A valley is a minimum of a band's distance from the gap. Minima with a barrier of under 15 meV between them count as one valley, which is placed at a point of symmetry if it holds one, and its depth is that of its lowest point. These lie within 0.3 eV of their edge. Copies are those that symmetry makes, less any that are joined in that way, and more copies or bands hold more carriers at the same energy.

| Carriers | k | Depth (eV) | Copies | Bands |
| --- | --- | --- | --- | --- |
| holes | (0, 0, 0) | 0.000 | 1 | 1 |
| holes | (−0.274, 0.5, 0.125) | 0.086 | 2 | 1 |
| holes | (0, 0.5, 0.5) | 0.115 | 1 | 2 |
| holes | (0, 0.5, 0.5) | 0.154 | 1 | 2 |
| holes | (0, 0, 0) | 0.244 | 1 | 1 |
| holes | (0.286, 0.5, 0) | 0.262 | 2 | 1 |
| electrons | (0, 0, 0.5) | 0.000 | 1 | 1 |
| electrons | (0.5, 0.5, 0.5) | 0.035 | 1 | 1 |
| electrons | (0, 0.5, 0.5) | 0.071 | 1 | 1 |
| electrons | (0, 0.5, 0) | 0.072 | 1 | 1 |
| electrons | (0.262, 0.5, 0.5) | 0.100 | 1 | 2 |

The highest valence band is 0.13 eV wide among the calculated points, and the lowest conduction band 0.05 eV.

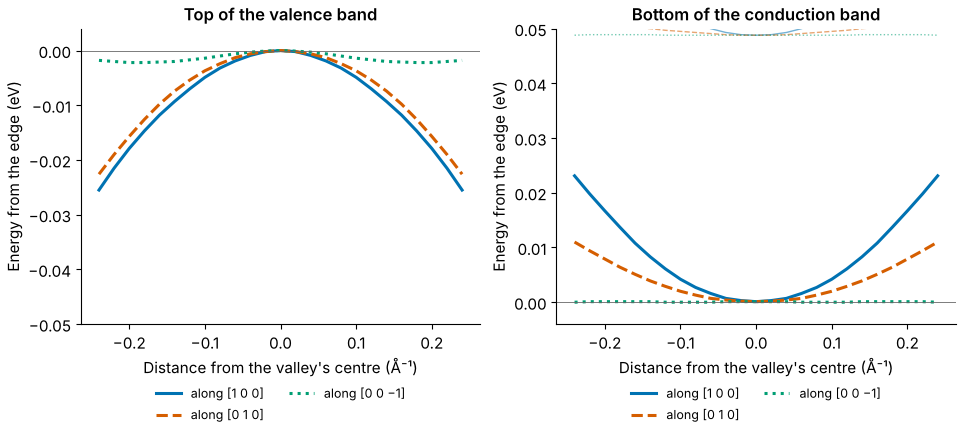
The interpolated bands of ordering F1-1 of Na2Li2TiSiF12 (F1) near each edge, in r²SCAN, along the three principal axes of that side's conductivity. Thick lines are the band at the edge, and thin ones any of the next three that come into view. The two panels have their own scales.

The band at the holes' edge, in eV from that edge, through k = (0, 0, 0):

| Distance (Å⁻¹) | Along [1 0 0] | Along [0 1 0] | Along [0 0 −1] |
| --- | --- | --- | --- |
| −0.24 | −0.0255 | −0.0226 | −0.0018 |
| −0.22 | −0.0215 | −0.0190 | −0.0020 |
| −0.20 | −0.0179 | −0.0157 | −0.0022 |
| −0.18 | −0.0147 | −0.0126 | −0.0022 |
| −0.16 | −0.0118 | −0.0098 | −0.0021 |
| −0.14 | −0.0093 | −0.0074 | −0.0020 |
| −0.12 | −0.0070 | −0.0054 | −0.0017 |
| −0.10 | −0.0049 | −0.0037 | −0.0014 |
| −0.08 | −0.0032 | −0.0024 | −0.0010 |
| −0.06 | −0.0019 | −0.0013 | −0.0006 |
| −0.04 | −0.0009 | −0.0006 | −0.0003 |
| −0.02 | −0.0002 | −0.0002 | −0.0001 |
| 0.00 | 0.0000 | 0.0000 | 0.0000 |
| 0.02 | −0.0002 | −0.0002 | −0.0001 |
| 0.04 | −0.0009 | −0.0006 | −0.0003 |
| 0.06 | −0.0019 | −0.0013 | −0.0006 |
| 0.08 | −0.0032 | −0.0024 | −0.0010 |
| 0.10 | −0.0049 | −0.0037 | −0.0014 |
| 0.12 | −0.0070 | −0.0054 | −0.0017 |
| 0.14 | −0.0093 | −0.0074 | −0.0020 |
| 0.16 | −0.0118 | −0.0098 | −0.0021 |
| 0.18 | −0.0147 | −0.0126 | −0.0022 |
| 0.20 | −0.0179 | −0.0157 | −0.0022 |
| 0.22 | −0.0215 | −0.0190 | −0.0020 |
| 0.24 | −0.0255 | −0.0226 | −0.0018 |

Its rise is its mean move away from the gap at ±0.04 Å⁻¹, and a parabola has m/mₑ = 3.81 eV Å² × k² over that rise. These masses are the fitted series' at this one point, and the next section's average over all the warm carriers. A rise that is smaller than the fit's miss of 0.7 meV gives only a rough one.

| Along | Rise (meV) | Mass (mₑ) |
| --- | --- | --- |
| [1 0 0] | 0.90 | 6.8 |
| [0 1 0] | 0.60 | 10 |
| [0 0 −1] | 0.30 | 20 |

The band at the electrons' edge, in eV from that edge, through k = (0, 0, 0.5):

| Distance (Å⁻¹) | Along [1 0 0] | Along [0 1 0] | Along [0 0 −1] |
| --- | --- | --- | --- |
| −0.24 | 0.0231 | 0.0110 | 0.0000 |
| −0.22 | 0.0198 | 0.0094 | 0.0001 |
| −0.20 | 0.0167 | 0.0079 | 0.0001 |
| −0.18 | 0.0137 | 0.0064 | 0.0001 |
| −0.16 | 0.0108 | 0.0051 | 0.0001 |
| −0.14 | 0.0083 | 0.0039 | 0.0001 |
| −0.12 | 0.0061 | 0.0029 | 0.0000 |
| −0.10 | 0.0042 | 0.0020 | 0.0000 |
| −0.08 | 0.0027 | 0.0013 | 0.0000 |
| −0.06 | 0.0016 | 0.0007 | 0.0000 |
| −0.04 | 0.0007 | 0.0004 | 0.0001 |
| −0.02 | 0.0003 | 0.0002 | 0.0001 |
| 0.00 | 0.0001 | 0.0001 | 0.0001 |
| 0.02 | 0.0003 | 0.0002 | 0.0001 |
| 0.04 | 0.0007 | 0.0004 | 0.0001 |
| 0.06 | 0.0016 | 0.0007 | 0.0000 |
| 0.08 | 0.0027 | 0.0013 | 0.0000 |
| 0.10 | 0.0042 | 0.0020 | 0.0000 |
| 0.12 | 0.0061 | 0.0029 | 0.0000 |
| 0.14 | 0.0083 | 0.0039 | 0.0001 |
| 0.16 | 0.0108 | 0.0051 | 0.0001 |
| 0.18 | 0.0137 | 0.0064 | 0.0001 |
| 0.20 | 0.0167 | 0.0079 | 0.0001 |
| 0.22 | 0.0198 | 0.0094 | 0.0001 |
| 0.24 | 0.0231 | 0.0110 | 0.0000 |

Its rises and masses are found in the same way. A rise that is smaller than the fit's miss gives only a rough mass.

| Along | Rise (meV) | Mass (mₑ) |
| --- | --- | --- |
| [1 0 0] | 0.60 | 10 |
| [0 1 0] | 0.30 | 20 |
| [0 0 −1] | 0.00 | flat |

#### Effective masses

The mass that counts for conduction averages over every valley and band that the carriers occupy. With one time τ between collisions, σ = ne²τ/m, so the calculated σ/τ and n give the tensor 1/m without any knowledge of τ.

For holes at 300 K, BoltzTraP2 returned these densities and conductivities, with σ/τ in 10¹⁶ S/(m s):

| Fermi level into the band (eV) | Holes per cm³ | xx | xy | xz | yy | yz | zz |
| --- | --- | --- | --- | --- | --- | --- | --- |
| −0.290 | 1.08×10¹⁶ | 0.0024 | 0.0000 | 0.0000 | 0.0017 | 0.0000 | 0.0000 |
| −0.270 | 2.34×10¹⁶ | 0.0051 | 0.0000 | 0.0000 | 0.0037 | 0.0000 | 0.0000 |
| −0.250 | 5.07×10¹⁶ | 0.0111 | 0.0000 | 0.0000 | 0.0079 | 0.0000 | 0.0001 |
| −0.230 | 1.10×10¹⁷ | 0.0241 | 0.0000 | 0.0000 | 0.0172 | 0.0000 | 0.0001 |
| −0.210 | 2.39×10¹⁷ | 0.0523 | 0.0000 | 0.0000 | 0.0373 | 0.0000 | 0.0003 |
| −0.190 | 5.17×10¹⁷ | 0.1133 | 0.0000 | 0.0000 | 0.0808 | 0.0000 | 0.0006 |
| −0.170 | 1.12×10¹⁸ | 0.2456 | 0.0000 | 0.0000 | 0.1752 | 0.0000 | 0.0013 |
| −0.150 | 2.43×10¹⁸ | 0.5319 | 0.0000 | 0.0000 | 0.3794 | 0.0000 | 0.0028 |
| −0.130 | 5.26×10¹⁸ | 1.1510 | 0.0000 | 0.0000 | 0.8209 | 0.0000 | 0.0060 |
| −0.110 | 1.14×10¹⁹ | 2.4861 | 0.0000 | 0.0000 | 1.7721 | 0.0000 | 0.0128 |
| −0.090 | 2.45×10¹⁹ | 5.3472 | 0.0000 | 0.0000 | 3.8080 | 0.0000 | 0.0272 |
| −0.070 | 5.24×10¹⁹ | 11.4013 | 0.0000 | 0.0000 | 8.1028 | 0.0000 | 0.0568 |

Between those rows, the 1.0×10¹⁷ holes per cm³ of a net doping of 10¹⁷ have this σ/τ, in the same unit:

```
    0.021915     0.000000     0.000000
    0.000000     0.015638     0.000000
    0.000000     0.000000     0.000113
```

Dividing by ne²/mₑ = 0.2818, also in that unit, gives 1/m in 1/mₑ:

```
    0.07777     0.00000     0.00000
    0.00000     0.05550     0.00000
    0.00000     0.00000     0.00040
```

Its principal masses are 13 along [1 0 0], 18 along [0 1 0] and over 30 along [0 0 1]. The conductivity mass of grains side by side is their harmonic mean, 22.4 mₑ. The Fermi level lies 0.232 eV from the edge, inside the gap, where one parabolic band of free electrons would hold 3.12×10¹⁵ per cm³. The density-of-states mass is therefore (1.00×10¹⁷/3.12×10¹⁵)^(2/3) = 10.1 mₑ.

With four different tenths of the k-points left out of the fit, though never the two at the edges, the conductivity mass is 22.46, 22.47, 22.45 and 22.41. Its largest change, 0.031 mₑ, is taken as the error from the sampling.

For electrons at 300 K, BoltzTraP2 returned these densities and conductivities, with σ/τ in 10¹⁶ S/(m s):

| Fermi level into the band (eV) | Electrons per cm³ | xx | xy | xz | yy | yz | zz |
| --- | --- | --- | --- | --- | --- | --- | --- |
| −0.320 | 1.02×10¹⁶ | 0.0007 | 0.0000 | 0.0000 | 0.0003 | 0.0000 | 0.0000 |
| −0.300 | 2.22×10¹⁶ | 0.0015 | 0.0000 | 0.0000 | 0.0007 | 0.0000 | 0.0000 |
| −0.280 | 4.81×10¹⁶ | 0.0034 | 0.0000 | 0.0000 | 0.0015 | 0.0000 | 0.0000 |
| −0.260 | 1.04×10¹⁷ | 0.0073 | 0.0000 | 0.0000 | 0.0033 | 0.0000 | 0.0000 |
| −0.240 | 2.26×10¹⁷ | 0.0158 | 0.0000 | 0.0000 | 0.0071 | 0.0000 | 0.0000 |
| −0.220 | 4.90×10¹⁷ | 0.0342 | 0.0000 | 0.0000 | 0.0155 | 0.0000 | 0.0000 |
| −0.200 | 1.06×10¹⁸ | 0.0740 | 0.0000 | 0.0000 | 0.0336 | 0.0000 | 0.0000 |
| −0.180 | 2.30×10¹⁸ | 0.1604 | 0.0000 | 0.0000 | 0.0727 | 0.0000 | 0.0000 |
| −0.160 | 4.99×10¹⁸ | 0.3475 | 0.0000 | 0.0000 | 0.1575 | 0.0000 | 0.0000 |
| −0.140 | 1.08×10¹⁹ | 0.7521 | 0.0000 | 0.0000 | 0.3410 | 0.0000 | 0.0001 |
| −0.120 | 2.34×10¹⁹ | 1.6246 | 0.0000 | 0.0000 | 0.7368 | 0.0000 | 0.0001 |
| −0.100 | 5.05×10¹⁹ | 3.4957 | 0.0000 | 0.0000 | 1.5860 | 0.0000 | 0.0003 |

Between those rows, the 1.0×10¹⁷ electrons per cm³ of a net doping of 10¹⁷ have this σ/τ, in the same unit:

```
    0.006976     0.000000     0.000000
    0.000000     0.003162     0.000000
    0.000000     0.000000     0.000001
```

Dividing by ne²/mₑ = 0.2818, also in that unit, gives 1/m in 1/mₑ:

```
    0.02475     0.00000     0.00000
    0.00000     0.01122     0.00000
    0.00000     0.00000     0.00000
```

Its principal masses are over 30 along [1 0 0], over 30 along [0 1 0] and over 30 along [0 0 1]. The conductivity mass of grains side by side is their harmonic mean, 83.4 mₑ, which says only that the band is flat and its carriers are localised. The Fermi level lies 0.261 eV from the edge, inside the gap, where one parabolic band of free electrons would hold 1.03×10¹⁵ per cm³. The density-of-states mass is therefore (1.00×10¹⁷/1.03×10¹⁵)^(2/3) = 21.1 mₑ.

With four different tenths of the k-points left out of the fit, though never the two at the edges, the conductivity mass is 83.43, 83.43, 83.45 and 83.60. Its largest change, 0.22 mₑ, is taken as the error from the sampling. BoltzTraP2's four fits and sums, for both carriers, took 27 s on 4 CPUs (Intel Xeon).

Hotter carriers reach further from the edge, where a band is no longer a parabola and other valleys begin:

| Carriers | T (K) | Lightest | Middle | Heaviest | Conductivity mass | Density-of-states mass |
| --- | --- | --- | --- | --- | --- | --- |
| holes | 300 | 12.9 | 18.0 | over 30 | 22.4 | 10.1 |
| holes | 600 | 25.3 | over 30 | over 30 | over 30 | 11.8 |
| holes | 900 | over 30 | over 30 | over 30 | over 30 | 12.4 |
| electrons | 300 | over 30 | over 30 | over 30 | over 30 | 21.1 |
| electrons | 600 | over 30 | over 30 | over 30 | over 30 | 21.3 |
| electrons | 900 | over 30 | over 30 | over 30 | over 30 | 19.0 |

#### The undoped crystal

A band holds carriers as N = 2(m kT/2πħ²)^(3/2) levels at its edge would, with m the density-of-states mass above. Heat then excites nᵢ = √(N_c N_v) exp(−E_g/2kT) of each kind. The gap is 5.341 + 5.687 = 11.028 eV, with the correction from the dielectric-dependent hybrid of r²SCAN, and is kept at its value for atoms at rest. Hybrids differ in how much exact exchange they mix in, and so in the gap. In the calculation of this polymorph's optics, HSE06 widens it by 7.101 − 5.349 = 1.752 eV. That would multiply nᵢ at 300 K by exp((5.687 − 1.752) eV/2kT), which is about 1.1×10³³, and shows how uncertain nᵢ is.

| T (K) | N_c (per cm³) | N_v (per cm³) | E_g/2kT | nᵢ (per cm³) | Fermi level above the valence top (eV) |
| --- | --- | --- | --- | --- | --- |
| 300 | 2.43×10²¹ | 8.04×10²⁰ | 213.29 | 3.26×10⁻⁷² | 5.500 |
| 600 | 7.00×10²¹ | 2.87×10²¹ | 106.65 | 2.16×10⁻²⁵ | 5.491 |
| 900 | 1.08×10²² | 5.68×10²¹ | 71.10 | 1.04×10⁻⁹ | 5.489 |

### Ordering F1-2

#### The bands

The cell, in Å, is the one relaxed in r²SCAN+rVV10, with 18 atoms. Tensors below are in its Cartesian frame, directions in square brackets are the nearest short multiples of its vectors, within 8°, and k-points are fractions of its reciprocal vectors.

```
   -4.7590     0.0000    -0.0032
    0.1126     0.0000    -4.9520
    0.0000    -8.6415     0.0000
```

The density was found in r²SCAN without spin–orbit coupling, in VASP, with plane waves to 500 eV on a 6×5×3 mesh. rVV10, which serves the forces, is left out.

VASP printed these iterations, with the energy, its change and the residuals:

```
       N       E                     dE             d eps       ncg     rms          rms(c)
DAV:   1    -0.138442955915E+03   -0.13844E+03   -0.23659E+00  8040   0.168E+01    0.215E+00
DAV:   2    -0.138408109226E+03    0.34847E-01   -0.47456E-01  8175   0.881E+00    0.175E+00
DAV:   3    -0.138396383594E+03    0.11726E-01   -0.52744E-02  9990   0.220E+00    0.992E-01
DAV:   4    -0.138388517422E+03    0.78662E-02   -0.13448E-02 10095   0.129E+00    0.184E-01
DAV:   5    -0.138387511018E+03    0.10064E-02   -0.55555E-03  9360   0.618E-01    0.153E-01
DAV:   6    -0.138387275812E+03    0.23521E-03   -0.11701E-03  9270   0.305E-01    0.678E-02
DAV:   7    -0.138387121789E+03    0.15402E-03   -0.28997E-04  8520   0.195E-01    0.212E-02
DAV:   8    -0.138387055986E+03    0.65802E-04   -0.92016E-05  7020   0.150E-01    0.181E-02
DAV:   9    -0.138387042500E+03    0.13487E-04   -0.11982E-04  6465   0.709E-02    0.120E-02
DAV:  10    -0.138387032078E+03    0.10422E-04   -0.10121E-05  4320   0.296E-02    0.687E-03
DAV:  11    -0.138387029196E+03    0.28818E-05   -0.30172E-06  4320   0.189E-02
   1 F= -.13838703E+03 E0= -.13838703E+03  d E =-.157210E-12
```

Transport needs the bands' slopes within a few kT of each edge, which a uniform mesh smooths over where a valley is narrow. So the levels were found on an 8×8×6 mesh. No band bends sharply enough near an edge to need a finer spacing there. The mesh has 136 distinct k-points. 18 valence and 3 conduction bands come within 1.2 eV of the edges, and BoltzTraP2 fitted each by a Fourier series that reaches 96 Å in real space.

These are the levels in eV that VASP returned at those k-points, beginning with the nearest to either edge. V1 is the highest valence level and C1 the lowest conduction level.

| k | V3 | V2 | V1 | C1 | C2 | C3 |
| --- | --- | --- | --- | --- | --- | --- |
| (0, 0, 0) | −2.0518 | −1.9925 | −1.8893 | 3.4712 | 3.5385 | 3.6264 |
| (0, 0, 0.167) | −2.0532 | −2.0016 | −1.8984 | 3.4718 | 3.5390 | 3.6265 |
| (0, 0, 0.333) | −2.0569 | −2.0192 | −1.9175 | 3.4734 | 3.5399 | 3.6264 |
| (0, 0, 0.5) | −2.0597 | −2.0285 | −1.9282 | 3.4742 | 3.5404 | 3.6262 |
| (0, 0.125, 0) | −2.0255 | −1.9812 | −1.8991 | 3.4743 | 3.5400 | 3.6165 |
| (0, 0.125, 0.167) | −2.0263 | −1.9894 | −1.9073 | 3.4749 | 3.5403 | 3.6163 |
| (0, 0.125, 0.333) | −2.0279 | −2.0062 | −1.9238 | 3.4763 | 3.5413 | 3.6161 |
| (0, 0.125, 0.5) | −2.0288 | −2.0144 | −1.9331 | 3.4770 | 3.5418 | 3.6161 |
| (0.125, 0, 0) | −2.0460 | −2.0072 | −1.8977 | 3.4806 | 3.5344 | 3.6194 |
| (0.125, 0, 0.167) | −2.0472 | −2.0149 | −1.9050 | 3.4814 | 3.5349 | 3.6193 |
| (0, 0.25, 0) | −1.9903 | −1.9610 | −1.9253 | 3.4815 | 3.5427 | 3.5921 |
| (0, 0.25, 0.167) | −1.9915 | −1.9652 | −1.9301 | 3.4820 | 3.5431 | 3.5918 |
| (0.125, 0, 0.333) | −2.0497 | −2.0296 | −1.9209 | 3.4828 | 3.5359 | 3.6193 |
| (0, 0.25, 0.333) | −1.9981 | −1.9700 | −1.9395 | 3.4830 | 3.5441 | 3.5914 |
| (0.125, −0.125, 0) | −2.0218 | −1.9990 | −1.9063 | 3.4831 | 3.5377 | 3.6124 |
| (0.125, −0.125, 0.167) | −2.0246 | −2.0059 | −1.9122 | 3.4835 | 3.5380 | 3.6122 |
| (0, 0.25, 0.5) | −2.0039 | −1.9704 | −1.9447 | 3.4836 | 3.5445 | 3.5912 |
| (0.125, 0, 0.5) | −2.0510 | −2.0369 | −1.9293 | 3.4836 | 3.5364 | 3.6194 |
| (0.125, 0.125, 0) | −2.0253 | −1.9907 | −1.9046 | 3.4842 | 3.5333 | 3.6073 |
| (0.125, −0.125, 0.333) | −2.0338 | −2.0171 | −1.9238 | 3.4849 | 3.5390 | 3.6122 |
| (0.125, 0.125, 0.167) | −2.0253 | −1.9965 | −1.9117 | 3.4850 | 3.5338 | 3.6073 |
| (0.125, −0.125, 0.5) | −2.0408 | −2.0220 | −1.9300 | 3.4855 | 3.5394 | 3.6121 |
| (0.125, 0.125, 0.333) | −2.0258 | −2.0074 | −1.9270 | 3.4863 | 3.5345 | 3.6070 |
| (0.5, 0.5, 0) | −2.0028 | −2.0000 | −1.9695 | 3.4865 | 3.5353 | 3.5638 |
| (0.5, 0.5, 0.167) | −2.0026 | −1.9981 | −1.9694 | 3.4868 | 3.5350 | 3.5638 |
| (0.125, 0.125, 0.5) | −2.0272 | −2.0104 | −1.9353 | 3.4870 | 3.5349 | 3.6070 |
| (0.5, 0.5, 0.333) | −2.0022 | −1.9936 | −1.9695 | 3.4878 | 3.5345 | 3.5641 |
| (0, 0.375, 0) | −1.9704 | −1.9586 | −1.9479 | 3.4883 | 3.5449 | 3.5673 |
| (0.5, 0.5, 0.5) | −2.0017 | −1.9906 | −1.9693 | 3.4885 | 3.5345 | 3.5645 |
| (0, 0.375, 0.167) | −1.9719 | −1.9608 | −1.9453 | 3.4888 | 3.5453 | 3.5670 |
| (0.5, 0.375, 0) | −2.0208 | −1.9954 | −1.9689 | 3.4889 | 3.5413 | 3.5606 |
| (0.5, 0.375, 0.167) | −2.0199 | −1.9947 | −1.9682 | 3.4894 | 3.5412 | 3.5607 |
| (0, 0.375, 0.333) | −1.9768 | −1.9636 | −1.9413 | 3.4897 | 3.5462 | 3.5665 |
| (0.125, −0.25, 0) | −1.9926 | −1.9763 | −1.9274 | 3.4899 | 3.5400 | 3.5906 |
| (0, 0.375, 0.5) | −1.9800 | −1.9652 | −1.9397 | 3.4900 | 3.5466 | 3.5661 |
| (0.125, −0.25, 0.167) | −1.9969 | −1.9798 | −1.9290 | 3.4904 | 3.5404 | 3.5904 |
| (0.5, 0.375, 0.333) | −2.0184 | −1.9927 | −1.9672 | 3.4904 | 3.5409 | 3.5609 |
| (0.5, 0.375, 0.5) | −2.0176 | −1.9912 | −1.9665 | 3.4910 | 3.5409 | 3.5610 |
| (0, 0.5, 0) | −1.9750 | −1.9673 | −1.9428 | 3.4911 | 3.5463 | 3.5563 |
| (0.125, 0.25, 0) | −1.9944 | −1.9734 | −1.9199 | 3.4913 | 3.5348 | 3.5832 |
| (0.125, −0.25, 0.333) | −2.0067 | −1.9865 | −1.9315 | 3.4915 | 3.5413 | 3.5900 |
| (0, 0.5, 0.167) | −1.9762 | −1.9652 | −1.9402 | 3.4917 | 3.5468 | 3.5561 |
| (0.125, 0.25, 0.167) | −1.9957 | −1.9753 | −1.9246 | 3.4919 | 3.5352 | 3.5831 |
| (0.125, −0.25, 0.5) | −2.0124 | −1.9901 | −1.9323 | 3.4920 | 3.5418 | 3.5899 |
| (0, 0.5, 0.333) | −1.9799 | −1.9623 | −1.9356 | 3.4925 | 3.5476 | 3.5554 |
| (0, 0.5, 0.5) | −1.9815 | −1.9596 | −1.9334 | 3.4928 | 3.5482 | 3.5552 |
| (0.125, 0.25, 0.333) | −2.0039 | −1.9717 | −1.9351 | 3.4931 | 3.5358 | 3.5827 |
| (0.125, 0.25, 0.5) | −2.0106 | −1.9666 | −1.9421 | 3.4937 | 3.5362 | 3.5823 |
| (0.375, 0.375, 0) | −2.0112 | −1.9984 | −1.9430 | 3.4941 | 3.5425 | 3.5530 |
| (0.5, 0.25, 0) | −2.0638 | −1.9859 | −1.9746 | 3.4943 | 3.5522 | 3.5565 |
| (0.375, 0.5, 0) | −2.0053 | −1.9960 | −1.9457 | 3.4944 | 3.5384 | 3.5555 |
| (0.375, 0.375, 0.167) | −2.0110 | −1.9953 | −1.9442 | 3.4946 | 3.5423 | 3.5531 |
| (0.375, 0.5, 0.167) | −2.0041 | −1.9960 | −1.9458 | 3.4947 | 3.5382 | 3.5552 |
| (0.5, 0.25, 0.167) | −2.0605 | −1.9868 | −1.9737 | 3.4951 | 3.5523 | 3.5564 |
| (0.375, 0.375, 0.333) | −2.0087 | −1.9918 | −1.9471 | 3.4956 | 3.5418 | 3.5532 |
| (0.375, 0.5, 0.333) | −2.0010 | −1.9948 | −1.9455 | 3.4957 | 3.5378 | 3.5555 |
| (0.375, 0.375, 0.5) | −2.0065 | −1.9905 | −1.9486 | 3.4961 | 3.5415 | 3.5534 |
| (0.375, 0.5, 0.5) | −1.9992 | −1.9948 | −1.9454 | 3.4961 | 3.5375 | 3.5555 |
| (0.5, 0.25, 0.333) | −2.0553 | −1.9887 | −1.9721 | 3.4964 | 3.5524 | 3.5560 |
| (0.375, 0.25, 0) | −2.0421 | −1.9949 | −1.9460 | 3.4968 | 3.5450 | 3.5583 |
| (0.125, −0.375, 0) | −1.9779 | −1.9716 | −1.9393 | 3.4970 | 3.5402 | 3.5666 |
| (0.5, 0.25, 0.5) | −2.0527 | −1.9892 | −1.9713 | 3.4971 | 3.5524 | 3.5559 |
| (0.125, −0.375, 0.167) | −1.9795 | −1.9739 | −1.9362 | 3.4975 | 3.5407 | 3.5663 |
| (0.375, 0.25, 0.167) | −2.0395 | −1.9935 | −1.9484 | 3.4976 | 3.5451 | 3.5579 |
| (0.125, 0.375, 0) | −1.9790 | −1.9729 | −1.9293 | 3.4979 | 3.5375 | 3.5607 |
| (0.375, −0.375, 0) | −2.0191 | −1.9951 | −1.9517 | 3.4981 | 3.5468 | 3.5522 |
| (0.125, 0.375, 0.167) | −1.9825 | −1.9687 | −1.9308 | 3.4984 | 3.5378 | 3.5605 |
| (0.125, −0.375, 0.333) | −1.9830 | −1.9779 | −1.9314 | 3.4985 | 3.5414 | 3.5658 |
| (0.375, −0.375, 0.167) | −2.0194 | −1.9964 | −1.9491 | 3.4986 | 3.5466 | 3.5522 |
| (0.125, −0.375, 0.5) | −1.9850 | −1.9799 | −1.9296 | 3.4988 | 3.5416 | 3.5654 |
| (0.375, 0.25, 0.333) | −2.0327 | −1.9915 | −1.9524 | 3.4990 | 3.5454 | 3.5576 |
| (0.5, 0.125, 0) | −2.1069 | −1.9960 | −1.9734 | 3.4993 | 3.5438 | 3.5708 |
| (0.125, 0.375, 0.333) | −1.9886 | −1.9625 | −1.9339 | 3.4994 | 3.5383 | 3.5598 |
| (0.375, −0.375, 0.333) | −2.0198 | −1.9985 | −1.9439 | 3.4997 | 3.5465 | 3.5521 |
| (0.25, 0, 0) | −2.0473 | −2.0318 | −1.9216 | 3.4998 | 3.5271 | 3.6020 |
| (0.375, 0.25, 0.5) | −2.0293 | −1.9913 | −1.9541 | 3.4998 | 3.5455 | 3.5575 |
| (0.125, 0.375, 0.5) | −1.9915 | −1.9598 | −1.9356 | 3.4999 | 3.5386 | 3.5596 |
| (0.375, −0.375, 0.5) | −2.0200 | −1.9993 | −1.9413 | 3.5002 | 3.5466 | 3.5521 |
| (0.5, 0.125, 0.167) | −2.1007 | −1.9953 | −1.9764 | 3.5002 | 3.5438 | 3.5707 |
| (0.125, 0.5, 0) | −1.9812 | −1.9738 | −1.9335 | 3.5003 | 3.5396 | 3.5536 |
| (0.5, 0, 0) | −2.1260 | −2.0104 | −1.9702 | 3.5007 | 3.5402 | 3.5768 |
| (0.125, 0.5, 0.167) | −1.9811 | −1.9720 | −1.9323 | 3.5008 | 3.5399 | 3.5534 |
| (0.25, 0, 0.167) | −2.0525 | −2.0307 | −1.9257 | 3.5008 | 3.5274 | 3.6020 |
| (0.375, 0.125, 0) | −2.0760 | −2.0059 | −1.9507 | 3.5009 | 3.5368 | 3.5752 |
| (0.25, 0.125, 0) | −2.0371 | −2.0074 | −1.9232 | 3.5012 | 3.5263 | 3.5903 |
| (0.125, 0.5, 0.333) | −1.9821 | −1.9687 | −1.9299 | 3.5017 | 3.5403 | 3.5527 |
| (0.375, 0.125, 0.167) | −2.0706 | −2.0054 | −1.9540 | 3.5018 | 3.5368 | 3.5750 |
| (0.5, 0, 0.167) | −2.1181 | −2.0101 | −1.9739 | 3.5019 | 3.5401 | 3.5767 |
| (0.5, 0.125, 0.333) | −2.0906 | −1.9947 | −1.9815 | 3.5019 | 3.5440 | 3.5705 |
| (0.125, 0.5, 0.5) | −1.9830 | −1.9670 | −1.9289 | 3.5021 | 3.5406 | 3.5524 |
| (0.25, 0.125, 0.167) | −2.0382 | −2.0070 | −1.9278 | 3.5022 | 3.5264 | 3.5902 |
| (0.25, 0, 0.333) | −2.0600 | −2.0313 | −1.9343 | 3.5025 | 3.5278 | 3.6019 |
| (0.25, −0.125, 0) | −2.0432 | −2.0117 | −1.9276 | 3.5025 | 3.5299 | 3.5975 |
| (0.5, 0.125, 0.5) | −2.0866 | −1.9951 | −1.9841 | 3.5028 | 3.5440 | 3.5703 |
| (0.375, −0.25, 0) | −2.0542 | −1.9914 | −1.9597 | 3.5029 | 3.5430 | 3.5654 |
| (0.25, −0.125, 0.167) | −2.0493 | −2.0132 | −1.9293 | 3.5032 | 3.5300 | 3.5974 |
| (0.25, 0, 0.5) | −2.0627 | −2.0322 | −1.9386 | 3.5034 | 3.5280 | 3.6019 |
| (0.375, −0.25, 0.167) | −2.0549 | −1.9951 | −1.9548 | 3.5036 | 3.5432 | 3.5652 |
| (0.375, 0.125, 0.333) | −2.0614 | −2.0046 | −1.9596 | 3.5037 | 3.5370 | 3.5748 |
| (0.25, 0.25, 0) | −2.0116 | −1.9891 | −1.9245 | 3.5039 | 3.5299 | 3.5693 |
| (0.5, 0, 0.333) | −2.1061 | −2.0096 | −1.9816 | 3.5039 | 3.5404 | 3.5765 |
| (0.25, 0.125, 0.333) | −2.0404 | −2.0051 | −1.9374 | 3.5040 | 3.5266 | 3.5901 |
| (0.375, 0, 0) | −2.0955 | −2.0194 | −1.9530 | 3.5041 | 3.5332 | 3.5842 |
| (0.375, 0.125, 0.5) | −2.0575 | −2.0052 | −1.9622 | 3.5045 | 3.5371 | 3.5746 |
| (0.5, 0, 0.5) | −2.1011 | −2.0094 | −1.9854 | 3.5047 | 3.5406 | 3.5767 |
| (0.25, 0.25, 0.167) | −2.0149 | −1.9858 | −1.9281 | 3.5048 | 3.5299 | 3.5691 |
| (0.25, 0.125, 0.5) | −2.0417 | −2.0038 | −1.9426 | 3.5049 | 3.5267 | 3.5899 |
| (0.25, −0.125, 0.333) | −2.0600 | −2.0177 | −1.9321 | 3.5049 | 3.5306 | 3.5974 |
| (0.375, −0.125, 0) | −2.0895 | −2.0037 | −1.9586 | 3.5049 | 3.5361 | 3.5802 |
| (0.375, 0, 0.167) | −2.0914 | −2.0200 | −1.9554 | 3.5051 | 3.5332 | 3.5841 |
| (0.375, −0.25, 0.333) | −2.0573 | −2.0008 | −1.9466 | 3.5052 | 3.5432 | 3.5651 |
| (0.25, −0.125, 0.5) | −2.0642 | −2.0208 | −1.9332 | 3.5055 | 3.5308 | 3.5974 |
| (0.375, −0.125, 0.167) | −2.0883 | −2.0061 | −1.9572 | 3.5058 | 3.5360 | 3.5802 |
| (0.375, −0.25, 0.5) | −2.0584 | −2.0030 | −1.9429 | 3.5060 | 3.5433 | 3.5650 |
| (0.25, 0.375, 0) | −1.9961 | −1.9865 | −1.9241 | 3.5063 | 3.5349 | 3.5506 |
| (0.25, 0.25, 0.333) | −2.0198 | −1.9792 | −1.9349 | 3.5064 | 3.5301 | 3.5686 |
| (0.25, 0.375, 0.167) | −1.9997 | −1.9810 | −1.9256 | 3.5071 | 3.5350 | 3.5504 |
| (0.375, 0, 0.333) | −2.0852 | −2.0218 | −1.9592 | 3.5071 | 3.5333 | 3.5842 |
| (0.25, 0.25, 0.5) | −2.0223 | −1.9761 | −1.9388 | 3.5072 | 3.5302 | 3.5684 |
| (0.25, −0.375, 0.5) | −2.0042 | −1.9927 | −1.9254 | 3.5132 | 3.5333 | 3.5578 |
| (0.25, −0.25, 0) | −2.0212 | −1.9875 | −1.9367 | 3.5078 | 3.5315 | 3.5797 |
| (0.375, −0.125, 0.333) | −2.0866 | −2.0116 | −1.9543 | 3.5078 | 3.5360 | 3.5801 |
| (0.375, 0, 0.5) | −2.0831 | −2.0234 | −1.9611 | 3.5081 | 3.5333 | 3.5842 |
| (0.25, 0.375, 0.333) | −2.0025 | −1.9741 | −1.9290 | 3.5083 | 3.5350 | 3.5499 |
| (0.25, −0.25, 0.167) | −2.0250 | −1.9911 | −1.9342 | 3.5086 | 3.5317 | 3.5795 |
| (0.375, −0.125, 0.5) | −2.0867 | −2.0146 | −1.9530 | 3.5086 | 3.5361 | 3.5800 |
| (0.25, 0.5, 0.5) | −1.9913 | −1.9818 | −1.9270 | 3.5115 | 3.5358 | 3.5456 |
| (0.25, 0.5, 0.333) | −1.9919 | −1.9826 | −1.9271 | 3.5109 | 3.5358 | 3.5458 |
| (0.25, 0.375, 0.5) | −2.0033 | −1.9715 | −1.9304 | 3.5091 | 3.5350 | 3.5496 |
| (0.25, −0.375, 0.333) | −2.0039 | −1.9900 | −1.9272 | 3.5127 | 3.5334 | 3.5581 |
| (0.25, 0.5, 0) | −1.9949 | −1.9843 | −1.9274 | 3.5093 | 3.5360 | 3.5467 |
| (0.25, 0.5, 0.167) | −1.9938 | −1.9840 | −1.9275 | 3.5097 | 3.5358 | 3.5463 |
| (0.25, −0.25, 0.5) | −2.0369 | −2.0020 | −1.9278 | 3.5105 | 3.5320 | 3.5790 |
| (0.25, −0.25, 0.333) | −2.0329 | −1.9983 | −1.9296 | 3.5099 | 3.5320 | 3.5791 |
| (0.25, −0.375, 0) | −2.0034 | −1.9823 | −1.9351 | 3.5106 | 3.5334 | 3.5590 |
| (0.25, −0.375, 0.167) | −2.0035 | −1.9852 | −1.9322 | 3.5113 | 3.5334 | 3.5588 |

BoltzTraP2 returned −1.8893 eV for the valence band's top and 3.4712 eV for the conduction band's bottom. Their difference is a gap of 5.360 eV, against 5.360 eV in the run that relaxed the cell, which had rVV10 and other settings. A semilocal gap is too narrow, and a hybrid functional widens it by mixing in exact exchange. In separate runs in our DFT code, the dielectric-dependent hybrid of r²SCAN made this state's gap 5.686 eV wider than r²SCAN did, so for transport the two sides were moved that much further apart. That matters only for carriers that heat excites across it, and leaves the masses as they are.

A series can swing between its points, so 28 further k-points beside the edges were calculated and kept out of the fit:

| k | V1 calculated | V1 fitted | C1 calculated | C1 fitted |
| --- | --- | --- | --- | --- |
| (0.004, −0.009, −0.007) | −1.8895 | −1.8894 | 3.4712 | 3.4712 |
| (−0.02, −0.007, 0.019) | −1.8899 | −1.8897 | 3.4714 | 3.4715 |
| (−0.012, 0.024, −0.047) | −1.8908 | −1.8905 | 3.4714 | 3.4714 |
| (−0.051, 0.044, 0.038) | −1.8925 | −1.8924 | 3.4732 | 3.4730 |
| (0.004, −0.009, 0.159) | −1.8977 | −1.8977 | 3.4718 | 3.4718 |
| (−0.02, −0.007, 0.185) | −1.9005 | −1.9005 | 3.4723 | 3.4722 |
| (−0.012, 0.024, 0.12) | −1.8945 | −1.8946 | 3.4717 | 3.4717 |
| (−0.051, 0.044, 0.205) | −1.9042 | −1.9042 | 3.4742 | 3.4739 |
| (0.004, −0.009, 0.326) | −1.9168 | −1.9167 | 3.4734 | 3.4734 |
| (−0.02, −0.007, 0.352) | −1.9198 | −1.9196 | 3.4738 | 3.4738 |
| (−0.012, 0.024, 0.286) | −1.9123 | −1.9123 | 3.4732 | 3.4731 |
| (−0.051, 0.044, 0.371) | −1.9224 | −1.9220 | 3.4756 | 3.4754 |
| (0.004, −0.009, 0.493) | −1.9283 | −1.9282 | 3.4742 | 3.4742 |
| (−0.02, −0.007, −0.481) | −1.9282 | −1.9280 | 3.4744 | 3.4744 |
| (−0.012, 0.024, 0.453) | −1.9274 | −1.9273 | 3.4743 | 3.4743 |
| (−0.051, 0.044, −0.462) | −1.9279 | −1.9276 | 3.4760 | 3.4759 |
| (0.004, 0.116, −0.007) | −1.8978 | −1.8978 | 3.4739 | 3.4739 |
| (−0.02, 0.119, 0.019) | −1.8986 | −1.8985 | 3.4742 | 3.4741 |
| (−0.012, 0.149, −0.047) | −1.9042 | −1.9040 | 3.4755 | 3.4755 |
| (−0.051, 0.169, 0.038) | −1.9084 | −1.9089 | 3.4781 | 3.4776 |
| (0.129, −0.009, −0.007) | −1.8981 | −1.8983 | 3.4812 | 3.4811 |
| (0.105, −0.007, 0.019) | −1.8956 | −1.8954 | 3.4780 | 3.4779 |
| (0.113, 0.024, −0.047) | −1.8971 | −1.8970 | 3.4793 | 3.4792 |
| (0.074, 0.044, 0.038) | −1.8941 | −1.8938 | 3.4752 | 3.4751 |
| (0.129, 0.116, −0.007) | −1.9042 | −1.9041 | 3.4843 | 3.4843 |
| (0.105, 0.119, 0.019) | −1.9024 | −1.9022 | 3.4814 | 3.4812 |
| (0.113, 0.149, −0.047) | −1.9071 | −1.9069 | 3.4839 | 3.4838 |
| (0.074, 0.169, 0.038) | −1.9081 | −1.9078 | 3.4805 | 3.4805 |

Over all the bands, weighted by how near each level is to its edge, the root mean square miss is 0.4 meV. The series doesn't overshoot the calculated edges.

#### Valleys and band edges

A valley is a minimum of a band's distance from the gap. Minima with a barrier of under 15 meV between them count as one valley, which is placed at a point of symmetry if it holds one, and its depth is that of its lowest point. These lie within 0.3 eV of their edge. Copies are those that symmetry makes, less any that are joined in that way, and more copies or bands hold more carriers at the same energy.

| Carriers | k | Depth (eV) | Copies | Bands |
| --- | --- | --- | --- | --- |
| holes | (0, 0, 0) | 0.000 | 1 | 1 |
| holes | (0, 0.5, 0.5) | 0.068 | 1 | 1 |
| holes | (0, 0.5, 0) | 0.081 | 1 | 1 |
| holes | (0.321, −0.236, 0) | 0.263 | 2 | 1 |
| electrons | (0, 0, 0) | 0.000 | 1 | 1 |
| electrons | (0.5, 0.5, 0) | 0.015 | 1 | 1 |
| electrons | (0.5, 0.5, 0.5) | 0.055 | 1 | 1 |
| electrons | (0, 0.5, 0.5) | 0.074 | 1 | 1 |

The highest valence band is 0.10 eV wide among the calculated points, and the lowest conduction band 0.04 eV.

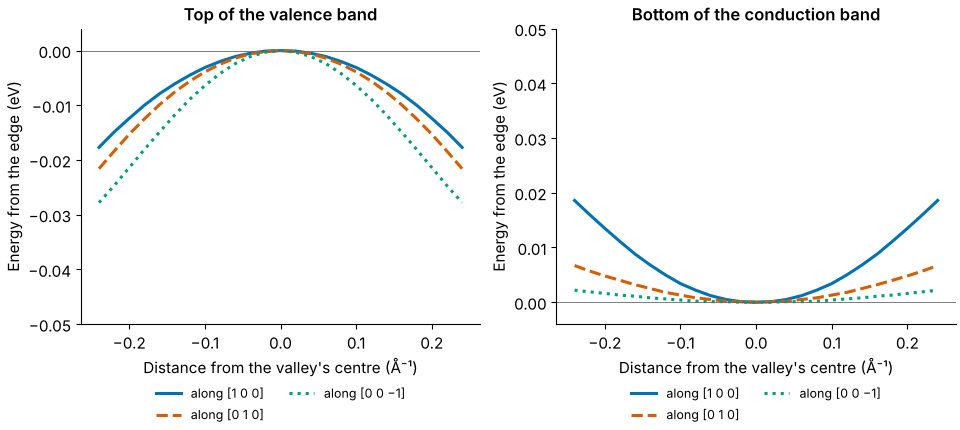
The interpolated bands of ordering F1-2 of Na2Li2TiSiF12 (F1) near each edge, in r²SCAN, along the three principal axes of that side's conductivity. Thick lines are the band at the edge, and thin ones any of the next three that come into view. The two panels have their own scales.

The band at the holes' edge, in eV from that edge, through k = (0, 0, 0):

| Distance (Å⁻¹) | Along [1 0 0] | Along [0 1 0] | Along [0 0 −1] |
| --- | --- | --- | --- |
| −0.24 | −0.0177 | −0.0216 | −0.0278 |
| −0.22 | −0.0149 | −0.0184 | −0.0247 |
| −0.20 | −0.0124 | −0.0153 | −0.0214 |
| −0.18 | −0.0100 | −0.0125 | −0.0181 |
| −0.16 | −0.0079 | −0.0099 | −0.0149 |
| −0.14 | −0.0061 | −0.0076 | −0.0118 |
| −0.12 | −0.0045 | −0.0056 | −0.0089 |
| −0.10 | −0.0031 | −0.0039 | −0.0064 |
| −0.08 | −0.0020 | −0.0025 | −0.0042 |
| −0.06 | −0.0011 | −0.0014 | −0.0024 |
| −0.04 | −0.0005 | −0.0006 | −0.0011 |
| −0.02 | −0.0001 | −0.0002 | −0.0003 |
| 0.00 | 0.0000 | 0.0000 | 0.0000 |
| 0.02 | −0.0001 | −0.0002 | −0.0003 |
| 0.04 | −0.0005 | −0.0006 | −0.0011 |
| 0.06 | −0.0011 | −0.0014 | −0.0024 |
| 0.08 | −0.0020 | −0.0025 | −0.0042 |
| 0.10 | −0.0031 | −0.0039 | −0.0064 |
| 0.12 | −0.0045 | −0.0056 | −0.0089 |
| 0.14 | −0.0061 | −0.0076 | −0.0118 |
| 0.16 | −0.0079 | −0.0099 | −0.0149 |
| 0.18 | −0.0100 | −0.0125 | −0.0181 |
| 0.20 | −0.0124 | −0.0153 | −0.0214 |
| 0.22 | −0.0149 | −0.0184 | −0.0247 |
| 0.24 | −0.0177 | −0.0216 | −0.0278 |

Its rise is its mean move away from the gap at ±0.04 Å⁻¹, and a parabola has m/mₑ = 3.81 eV Å² × k² over that rise. These masses are the fitted series' at this one point, and the next section's average over all the warm carriers.

| Along | Rise (meV) | Mass (mₑ) |
| --- | --- | --- |
| [1 0 0] | 0.50 | 12 |
| [0 1 0] | 0.60 | 10 |
| [0 0 −1] | 1.10 | 5.5 |

The band at the electrons' edge, in eV from that edge, through k = (0, 0, 0):

| Distance (Å⁻¹) | Along [1 0 0] | Along [0 1 0] | Along [0 0 −1] |
| --- | --- | --- | --- |
| −0.24 | 0.0186 | 0.0067 | 0.0022 |
| −0.22 | 0.0160 | 0.0057 | 0.0019 |
| −0.20 | 0.0135 | 0.0048 | 0.0016 |
| −0.18 | 0.0111 | 0.0040 | 0.0013 |
| −0.16 | 0.0088 | 0.0032 | 0.0011 |
| −0.14 | 0.0068 | 0.0025 | 0.0008 |
| −0.12 | 0.0050 | 0.0018 | 0.0006 |
| −0.10 | 0.0034 | 0.0013 | 0.0004 |
| −0.08 | 0.0022 | 0.0008 | 0.0002 |
| −0.06 | 0.0012 | 0.0005 | 0.0001 |
| −0.04 | 0.0005 | 0.0002 | 0.0001 |
| −0.02 | 0.0001 | 0.0001 | 0.0000 |
| 0.00 | 0.0000 | 0.0000 | 0.0000 |
| 0.02 | 0.0001 | 0.0001 | 0.0000 |
| 0.04 | 0.0005 | 0.0002 | 0.0001 |
| 0.06 | 0.0012 | 0.0005 | 0.0001 |
| 0.08 | 0.0022 | 0.0008 | 0.0002 |
| 0.10 | 0.0034 | 0.0013 | 0.0004 |
| 0.12 | 0.0050 | 0.0018 | 0.0006 |
| 0.14 | 0.0068 | 0.0025 | 0.0008 |
| 0.16 | 0.0088 | 0.0032 | 0.0011 |
| 0.18 | 0.0111 | 0.0040 | 0.0013 |
| 0.20 | 0.0135 | 0.0048 | 0.0016 |
| 0.22 | 0.0160 | 0.0057 | 0.0019 |
| 0.24 | 0.0186 | 0.0067 | 0.0022 |

Its rises and masses are found in the same way.

| Along | Rise (meV) | Mass (mₑ) |
| --- | --- | --- |
| [1 0 0] | 0.50 | 12 |
| [0 1 0] | 0.20 | flat |
| [0 0 −1] | 0.10 | flat |

#### Effective masses

The mass that counts for conduction averages over every valley and band that the carriers occupy. With one time τ between collisions, σ = ne²τ/m, so the calculated σ/τ and n give the tensor 1/m without any knowledge of τ.

For holes at 300 K, BoltzTraP2 returned these densities and conductivities, with σ/τ in 10¹⁶ S/(m s):

| Fermi level into the band (eV) | Holes per cm³ | xx | xy | xz | yy | yz | zz |
| --- | --- | --- | --- | --- | --- | --- | --- |
| −0.310 | 1.29×10¹⁶ | 0.0014 | 0.0000 | 0.0000 | 0.0006 | 0.0000 | 0.0007 |
| −0.290 | 2.79×10¹⁶ | 0.0030 | 0.0000 | −0.0001 | 0.0013 | 0.0000 | 0.0015 |
| −0.270 | 6.05×10¹⁶ | 0.0065 | 0.0000 | −0.0001 | 0.0028 | 0.0000 | 0.0033 |
| −0.250 | 1.31×10¹⁷ | 0.0141 | 0.0000 | −0.0003 | 0.0060 | 0.0000 | 0.0071 |
| −0.230 | 2.84×10¹⁷ | 0.0306 | 0.0000 | −0.0007 | 0.0130 | 0.0000 | 0.0155 |
| −0.210 | 6.16×10¹⁷ | 0.0664 | 0.0000 | −0.0015 | 0.0281 | 0.0000 | 0.0335 |
| −0.190 | 1.33×10¹⁸ | 0.1440 | 0.0000 | −0.0033 | 0.0609 | 0.0000 | 0.0727 |
| −0.170 | 2.89×10¹⁸ | 0.3120 | 0.0000 | −0.0071 | 0.1320 | 0.0000 | 0.1575 |
| −0.150 | 6.27×10¹⁸ | 0.6760 | 0.0000 | −0.0155 | 0.2857 | 0.0000 | 0.3412 |
| −0.130 | 1.36×10¹⁹ | 1.4635 | 0.0000 | −0.0334 | 0.6178 | 0.0000 | 0.7385 |
| −0.110 | 2.94×10¹⁹ | 3.1641 | 0.0000 | −0.0720 | 1.3318 | 0.0000 | 1.5952 |
| −0.090 | 6.34×10¹⁹ | 6.8201 | 0.0000 | −0.1536 | 2.8530 | 0.0000 | 3.4318 |

Between those rows, the 1.0×10¹⁷ holes per cm³ of a net doping of 10¹⁷ have this σ/τ, in the same unit:

```
    0.010789     0.000000    -0.000247
    0.000000     0.004565     0.000000
   -0.000247     0.000000     0.005448
```

Dividing by ne²/mₑ = 0.2818, also in that unit, gives 1/m in 1/mₑ:

```
    0.03829     0.00000    -0.00088
    0.00000     0.01620     0.00000
   -0.00088     0.00000     0.01933
```

Its principal masses are 26 along [−1 0 0], over 30 along [0 −1 0] and over 30 along [0 0 −1]. The conductivity mass of grains side by side is their harmonic mean, 40.6 mₑ, which says only that the band is flat and its carriers are localised. The Fermi level lies 0.257 eV from the edge, inside the gap, where one parabolic band of free electrons would hold 1.21×10¹⁵ per cm³. The density-of-states mass is therefore (1.00×10¹⁷/1.21×10¹⁵)^(2/3) = 19.0 mₑ.

With four different tenths of the k-points left out of the fit, though never the two at the edges, the conductivity mass is 40.77, 40.66, 40.68 and 40.79. Its largest change, 0.15 mₑ, is taken as the error from the sampling.

For electrons at 300 K, BoltzTraP2 returned these densities and conductivities, with σ/τ in 10¹⁶ S/(m s):

| Fermi level into the band (eV) | Electrons per cm³ | xx | xy | xz | yy | yz | zz |
| --- | --- | --- | --- | --- | --- | --- | --- |
| −0.330 | 1.39×10¹⁶ | 0.0009 | 0.0000 | 0.0000 | 0.0000 | 0.0000 | 0.0002 |
| −0.310 | 3.01×10¹⁶ | 0.0019 | 0.0000 | −0.0001 | 0.0000 | 0.0000 | 0.0005 |
| −0.290 | 6.53×10¹⁶ | 0.0042 | 0.0000 | −0.0002 | 0.0001 | 0.0000 | 0.0010 |
| −0.270 | 1.42×10¹⁷ | 0.0091 | 0.0000 | −0.0003 | 0.0001 | 0.0000 | 0.0022 |
| −0.250 | 3.07×10¹⁷ | 0.0196 | 0.0000 | −0.0007 | 0.0002 | 0.0000 | 0.0048 |
| −0.230 | 6.65×10¹⁷ | 0.0426 | 0.0000 | −0.0016 | 0.0005 | 0.0000 | 0.0105 |
| −0.210 | 1.44×10¹⁸ | 0.0923 | 0.0000 | −0.0034 | 0.0012 | 0.0000 | 0.0228 |
| −0.190 | 3.12×10¹⁸ | 0.2000 | 0.0000 | −0.0073 | 0.0025 | 0.0000 | 0.0493 |
| −0.170 | 6.77×10¹⁸ | 0.4332 | 0.0000 | −0.0158 | 0.0054 | 0.0000 | 0.1068 |
| −0.150 | 1.47×10¹⁹ | 0.9378 | 0.0000 | −0.0343 | 0.0117 | 0.0000 | 0.2313 |
| −0.130 | 3.17×10¹⁹ | 2.0270 | 0.0000 | −0.0742 | 0.0253 | 0.0000 | 0.5003 |
| −0.110 | 6.86×10¹⁹ | 4.3673 | 0.0000 | −0.1603 | 0.0545 | 0.0000 | 1.0794 |

Between those rows, the 1.0×10¹⁷ electrons per cm³ of a net doping of 10¹⁷ have this σ/τ, in the same unit:

```
    0.006402     0.000000    -0.000234
    0.000000     0.000080     0.000000
   -0.000234     0.000000     0.001578
```

Dividing by ne²/mₑ = 0.2818, also in that unit, gives 1/m in 1/mₑ:

```
    0.02272     0.00000    -0.00083
    0.00000     0.00028     0.00000
   -0.00083     0.00000     0.00560
```

Its principal masses are over 30 along [−1 0 0], over 30 along [0 −1 0] and over 30 along [0 0 −1]. The conductivity mass of grains side by side is their harmonic mean, 105 mₑ, which says only that the band is flat and its carriers are localised. The Fermi level lies 0.279 eV from the edge, inside the gap, where one parabolic band of free electrons would hold 5.16×10¹⁴ per cm³. The density-of-states mass is therefore (1.00×10¹⁷/5.16×10¹⁴)^(2/3) = 33.5 mₑ.

With four different tenths of the k-points left out of the fit, though never the two at the edges, the conductivity mass is 105.0, 105.3, 104.9 and 104.8. Its largest change, 0.44 mₑ, is taken as the error from the sampling. BoltzTraP2's four fits and sums, for both carriers, took 29 s on 4 CPUs (AMD EPYC).

Hotter carriers reach further from the edge, where a band is no longer a parabola and other valleys begin:

| Carriers | T (K) | Lightest | Middle | Heaviest | Conductivity mass | Density-of-states mass |
| --- | --- | --- | --- | --- | --- | --- |
| holes | 300 | 26.1 | over 30 | over 30 | over 30 | 19.0 |
| holes | 600 | over 30 | over 30 | over 30 | over 30 | 19.7 |
| holes | 900 | over 30 | over 30 | over 30 | over 30 | 18.1 |
| electrons | 300 | over 30 | over 30 | over 30 | over 30 | over 30 |
| electrons | 600 | over 30 | over 30 | over 30 | over 30 | 27.4 |
| electrons | 900 | over 30 | over 30 | over 30 | over 30 | 22.5 |

#### Polarons

A carrier in a polar crystal polarises the ions round it, and drags that cloud along. The coupling comes from the gap between the electronic permittivity ε∞ and the static one ε₀, which were calculated with the infrared response:

```
    2.007     0.000     0.002
    0.000     2.027     0.000
    0.002     0.000     2.049
```

```
    5.263     0.000    -0.142
    0.000     5.302     0.000
   -0.142     0.000     6.450
```

For long waves along x, y and z the longitudinal modes are the zeros of ε(ω), and each contributes a part of 1/ε∞ − 1/ε₀, here divided by three for the mean over the directions. The strongest are:

| Wave along | Energy (meV) | Frequency (THz) | Part of 1/ε∞ − 1/ε₀ |
| --- | --- | --- | --- |
| x | 98.4 | 23.80 | 0.0403 |
| z | 99.7 | 24.12 | 0.0382 |
| y | 86.3 | 20.86 | 0.0296 |
| y | 101.2 | 24.48 | 0.0295 |
| z | 80.8 | 19.54 | 0.0200 |
| z | 51.6 | 12.47 | 0.0191 |
| x | 79.4 | 19.20 | 0.0178 |
| x | 39.1 | 9.46 | 0.0122 |
| x | 16.7 | 4.03 | 0.0119 |
| y | 44.4 | 10.73 | 0.0086 |
| z | 47.3 | 11.44 | 0.0075 |
| y | 32.7 | 7.91 | 0.0053 |
| y | 49.2 | 11.90 | 0.0050 |
| y | 66.1 | 15.97 | 0.0047 |
| y | 27.3 | 6.60 | 0.0046 |
| y | 53.0 | 12.81 | 0.0042 |
| z | 21.6 | 5.21 | 0.0037 |
| x | 49.8 | 12.05 | 0.0036 |
| x | 58.9 | 14.25 | 0.0036 |
| z | 14.6 | 3.52 | 0.0035 |
| x | 40.2 | 9.71 | 0.0031 |
| z | 64.0 | 15.49 | 0.0029 |
| z | 35.1 | 8.48 | 0.0026 |
| x | 36.5 | 8.82 | 0.0025 |
| z | 13.4 | 3.23 | 0.0024 |
| y | 40.5 | 9.78 | 0.0021 |
| z | 41.0 | 9.92 | 0.0020 |
| y | 60.4 | 14.60 | 0.0019 |
| z | 37.9 | 9.16 | 0.0017 |
| z | 30.3 | 7.32 | 0.0016 |

All of them add up to 0.3153. They are replaced by the one phonon that a slow carrier would absorb as often, which is 53.1 meV at 300 K.

The holes and the electrons have a mass over 30, so they are localised already, and the models of a polaron and a hydrogen-like dopant don't apply to them.

#### The undoped crystal

A band holds carriers as N = 2(m kT/2πħ²)^(3/2) levels at its edge would, with m the density-of-states mass above. Heat then excites nᵢ = √(N_c N_v) exp(−E_g/2kT) of each kind. The gap is 5.360 + 5.686 = 11.046 eV, with the correction from the dielectric-dependent hybrid of r²SCAN, and is kept at its value for atoms at rest. Hybrids differ in how much exact exchange they mix in, and so in the gap. In the calculation of this polymorph's optics, HSE06 widens it by 7.101 − 5.349 = 1.752 eV. That would multiply nᵢ at 300 K by exp((5.686 − 1.752) eV/2kT), which is about 1.1×10³³, and shows how uncertain nᵢ is.

| T (K) | N_c (per cm³) | N_v (per cm³) | E_g/2kT | nᵢ (per cm³) | Fermi level above the valence top (eV) |
| --- | --- | --- | --- | --- | --- |
| 300 | 4.86×10²¹ | 2.08×10²¹ | 213.65 | 5.19×10⁻⁷² | 5.512 |
| 600 | 1.02×10²² | 6.19×10²¹ | 106.82 | 3.21×10⁻²⁵ | 5.510 |
| 900 | 1.39×10²² | 1.00×10²² | 71.22 | 1.39×10⁻⁹ | 5.511 |

### The polymorph's means

Each ordering counts by the share that it stands for at 300 K, among those that have the value.

| Ordering | Share | Holes' mass | Electrons' mass |
| --- | --- | --- | --- |
| F1-1 | 0.472 | 22.4 | 83.4 |
| F1-2 | 0.527 | 40.6 | 105 |
| Mean | 1.000 | none | none |

#### Limits

A mass's error bar is its largest change when a tenth of the k-points is left out of the fit. That covers the sampling alone, and not the functional or the model. Two of the holes' bands meet within 0.1 eV of the edge. The series rounds such a crossing, which can move the mass by more than its error bar. No Boltzmann mobility of F1-1 is given for holes. The holes' conductivity mass is over 3 electron masses, so they would go only about an atomic spacing between collisions, and band transport doesn't describe them. No Boltzmann mobility of F1-1 is given for electrons. The electrons' conductivity mass is over 3 electron masses, so they would go only about an atomic spacing between collisions, and band transport doesn't describe them. Whether the crystal can be doped is a question for its defects.

## Thermoelectric transport

The bands are VASP's, in r²SCAN, with a Hubbard U where the polymorph has one.

### Thermoelectric transport in Na2Li2TiSiF12 (F1)

The values are means over the orderings F1-1 (47%) and F1-2 (53%), by the shares that they stand for at 300 K. Each is treated as a perfect crystal, so the scattering by disorder among them is left out. The bands, and any rates of scattering, are those of the calculation of the carriers.

### Ordering F1-1

#### From the bands alone

The Seebeck coefficient S is the mean entropy that a carrier takes with it, over its charge. It depends on how the time between collisions changes with energy, and not on its size, so with few carriers, all of one kind, the bands nearly settle it. Rigid bands are filled to each doping. Two simple models show how much it hangs on the scattering: one time for all carriers, and a rate in proportion to the density of states, as sound waves give. σ/τ is the conductivity for each second of that one time. A mean S is tr(σS)/tr σ, in which each direction counts by its conductivity, so off-diagonal terms can put it outside the three entries shown. The second model's rate can turn the sign of S, which is that model's doing and no prediction. Where heat excites about as many carriers as the doping gives, electrons and holes cancel in S, which then hangs on the gap and on the ratio of their times.

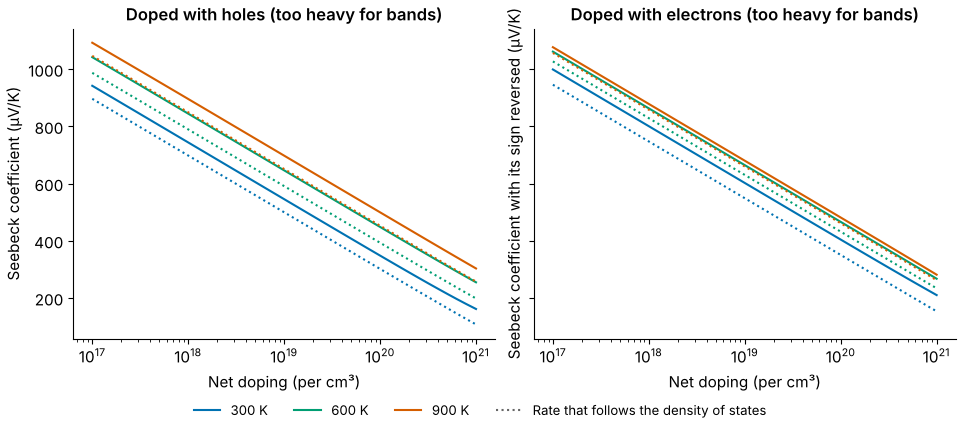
The Seebeck coefficient of ordering F1-1 of Na2Li2TiSiF12 (F1) from its bands alone, for grains side by side. Solid lines give every carrier the same time between collisions, and dotted ones a rate of scattering in proportion to the density of states. Where the carriers are too heavy for bands, the values are only formal.

With holes, which are too heavy for band transport, so that these are formal values, BoltzTraP2's sums give the following, with S in μV/K:

| T (K) | Net doping per cm³ | Fermi level into the band (eV) | S xx | S yy | S zz | Mean S | Mean S in the second model | σ/τ (S/(m s)) |
| --- | --- | --- | --- | --- | --- | --- | --- | --- |
| 300 | 10¹⁷ | −0.232 | +945 | +939 | +873 | +942 | +896 | 1.26×10¹⁴ |
| 300 | 3×10¹⁷ | −0.204 | +850 | +844 | +783 | +848 | +802 | 3.77×10¹⁴ |
| 300 | 10¹⁸ | −0.173 | +747 | +741 | +682 | +744 | +698 | 1.26×10¹⁵ |
| 300 | 3×10¹⁸ | −0.145 | +652 | +646 | +587 | +649 | +603 | 3.76×10¹⁵ |
| 300 | 10¹⁹ | −0.113 | +548 | +542 | +484 | +546 | +500 | 1.25×10¹⁶ |
| 300 | 3×10¹⁹ | −0.085 | +454 | +448 | +391 | +451 | +405 | 3.75×10¹⁶ |
| 300 | 10²⁰ | −0.053 | +351 | +345 | +292 | +348 | +302 | 1.23×10¹⁷ |
| 300 | 3×10²⁰ | −0.022 | +258 | +254 | +214 | +256 | +208 | 3.57×10¹⁷ |
| 300 | 10²¹ | +0.016 | +160 | +164 | +186 | +162 | +108 | 1.05×10¹⁸ |
| 600 | 10¹⁷ | −0.531 | +1036 | +1049 | +1186 | +1042 | +987 | 6.54×10¹³ |
| 600 | 3×10¹⁷ | −0.474 | +941 | +955 | +1092 | +948 | +893 | 1.96×10¹⁴ |
| 600 | 10¹⁸ | −0.412 | +838 | +852 | +989 | +845 | +790 | 6.55×10¹⁴ |
| 600 | 3×10¹⁸ | −0.355 | +743 | +757 | +894 | +750 | +695 | 1.96×10¹⁵ |
| 600 | 10¹⁹ | −0.293 | +640 | +654 | +791 | +646 | +591 | 6.54×10¹⁵ |
| 600 | 3×10¹⁹ | −0.236 | +545 | +559 | +697 | +552 | +497 | 1.96×10¹⁶ |
| 600 | 10²⁰ | −0.173 | +442 | +456 | +595 | +448 | +393 | 6.49×10¹⁶ |
| 600 | 3×10²⁰ | −0.115 | +348 | +363 | +504 | +355 | +299 | 1.91×10¹⁷ |
| 600 | 10²¹ | −0.050 | +247 | +263 | +411 | +255 | +198 | 6.01×10¹⁷ |
| 900 | 10¹⁷ | −0.849 | +1086 | +1099 | +1213 | +1093 | +1047 | 4.56×10¹³ |
| 900 | 3×10¹⁷ | −0.764 | +992 | +1005 | +1121 | +999 | +953 | 1.37×10¹⁴ |
| 900 | 10¹⁸ | −0.671 | +889 | +902 | +1019 | +896 | +849 | 4.57×10¹⁴ |
| 900 | 3×10¹⁸ | −0.585 | +794 | +808 | +927 | +801 | +755 | 1.37×10¹⁵ |
| 900 | 10¹⁹ | −0.492 | +691 | +704 | +824 | +698 | +651 | 4.57×10¹⁵ |
| 900 | 3×10¹⁹ | −0.407 | +596 | +609 | +729 | +603 | +556 | 1.37×10¹⁶ |
| 900 | 10²⁰ | −0.313 | +493 | +506 | +626 | +500 | +453 | 4.55×10¹⁶ |
| 900 | 3×10²⁰ | −0.227 | +398 | +412 | +531 | +405 | +359 | 1.35×10¹⁷ |
| 900 | 10²¹ | −0.131 | +296 | +309 | +428 | +303 | +257 | 4.37×10¹⁷ |

With four different tenths of the k-points left out of the fit, the mean S at 300 K and 10¹⁹ holes per cm³ is +545.5, +545.5, +545.6 and +545.2.

With electrons, which are too heavy for band transport, so that these are formal values, BoltzTraP2's sums give the following, with S in μV/K:

| T (K) | Net doping per cm³ | Fermi level into the band (eV) | S xx | S yy | S zz | Mean S | Mean S in the second model | σ/τ (S/(m s)) |
| --- | --- | --- | --- | --- | --- | --- | --- | --- |
| 300 | 10¹⁷ | −0.261 | −993 | −1012 | −1009 | −999 | −946 | 3.38×10¹³ |
| 300 | 3×10¹⁷ | −0.233 | −899 | −917 | −915 | −904 | −851 | 1.01×10¹⁴ |
| 300 | 10¹⁸ | −0.202 | −795 | −813 | −811 | −801 | −747 | 3.38×10¹⁴ |
| 300 | 3×10¹⁸ | −0.173 | −700 | −719 | −716 | −706 | −653 | 1.01×10¹⁵ |
| 300 | 10¹⁹ | −0.142 | −597 | −615 | −613 | −602 | −549 | 3.37×10¹⁵ |
| 300 | 3×10¹⁹ | −0.114 | −502 | −520 | −518 | −508 | −454 | 1.01×10¹⁶ |
| 300 | 10²⁰ | −0.082 | −398 | −417 | −416 | −404 | −351 | 3.33×10¹⁶ |
| 300 | 3×10²⁰ | −0.053 | −305 | −324 | −324 | −311 | −256 | 9.67×10¹⁶ |
| 300 | 10²¹ | −0.020 | −203 | −225 | −229 | −210 | −153 | 2.91×10¹⁷ |
| 600 | 10¹⁷ | −0.577 | −1052 | −1079 | −1074 | −1061 | −1027 | 1.49×10¹³ |
| 600 | 3×10¹⁷ | −0.520 | −957 | −984 | −980 | −967 | −933 | 4.47×10¹³ |
| 600 | 10¹⁸ | −0.458 | −853 | −880 | −876 | −863 | −829 | 1.49×10¹⁴ |
| 600 | 3×10¹⁸ | −0.401 | −759 | −786 | −781 | −768 | −734 | 4.47×10¹⁴ |
| 600 | 10¹⁹ | −0.339 | −655 | −682 | −678 | −665 | −630 | 1.49×10¹⁵ |
| 600 | 3×10¹⁹ | −0.282 | −560 | −587 | −583 | −570 | −536 | 4.46×10¹⁵ |
| 600 | 10²⁰ | −0.219 | −456 | −484 | −479 | −466 | −432 | 1.48×10¹⁶ |
| 600 | 3×10²⁰ | −0.162 | −362 | −389 | −384 | −371 | −337 | 4.38×10¹⁶ |
| 600 | 10²¹ | −0.098 | −257 | −285 | −281 | −267 | −234 | 1.40×10¹⁷ |
| 900 | 10¹⁷ | −0.899 | −1069 | −1090 | −1085 | −1077 | −1057 | 9.81×10¹² |
| 900 | 3×10¹⁷ | −0.813 | −974 | −996 | −991 | −982 | −962 | 2.94×10¹³ |
| 900 | 10¹⁸ | −0.720 | −870 | −892 | −887 | −879 | −858 | 9.81×10¹³ |
| 900 | 3×10¹⁸ | −0.635 | −775 | −797 | −792 | −784 | −764 | 2.94×10¹⁴ |
| 900 | 10¹⁹ | −0.541 | −672 | −694 | −688 | −680 | −660 | 9.81×10¹⁴ |
| 900 | 3×10¹⁹ | −0.456 | −577 | −599 | −594 | −585 | −565 | 2.94×10¹⁵ |
| 900 | 10²⁰ | −0.363 | −473 | −495 | −490 | −481 | −461 | 9.77×10¹⁵ |
| 900 | 3×10²⁰ | −0.277 | −378 | −400 | −395 | −386 | −367 | 2.90×10¹⁶ |
| 900 | 10²¹ | −0.181 | −273 | −295 | −290 | −281 | −262 | 9.39×10¹⁶ |

With four different tenths of the k-points left out of the fit, the mean S at 300 K and 10¹⁹ electrons per cm³ is −602.2, −602.2, −602.2 and −601.9.

### Ordering F1-2

#### From the bands alone

The Seebeck coefficient S is the mean entropy that a carrier takes with it, over its charge. It depends on how the time between collisions changes with energy, and not on its size, so with few carriers, all of one kind, the bands nearly settle it. Rigid bands are filled to each doping. Two simple models show how much it hangs on the scattering: one time for all carriers, and a rate in proportion to the density of states, as sound waves give. σ/τ is the conductivity for each second of that one time. A mean S is tr(σS)/tr σ, in which each direction counts by its conductivity, so off-diagonal terms can put it outside the three entries shown. The second model's rate can turn the sign of S, which is that model's doing and no prediction. Where heat excites about as many carriers as the doping gives, electrons and holes cancel in S, which then hangs on the gap and on the ratio of their times.

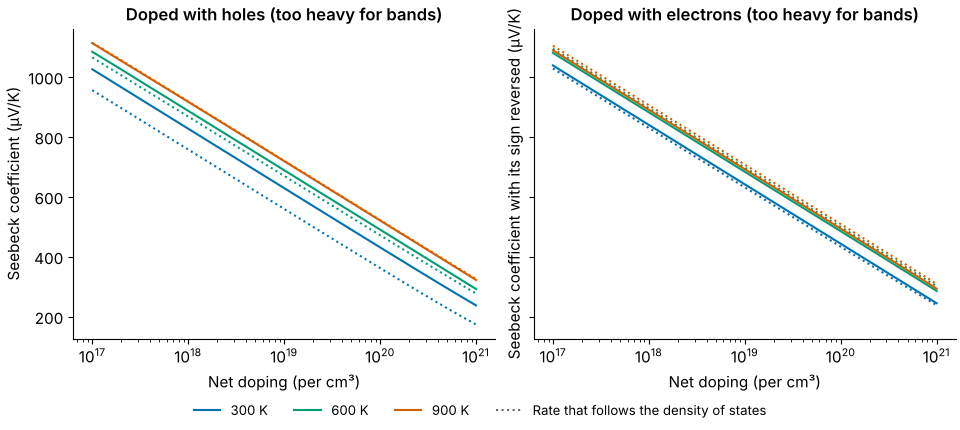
The Seebeck coefficient of ordering F1-2 of Na2Li2TiSiF12 (F1) from its bands alone, for grains side by side. Solid lines give every carrier the same time between collisions, and dotted ones a rate of scattering in proportion to the density of states. Where the carriers are too heavy for bands, the values are only formal.

With holes, which are too heavy for band transport, so that these are formal values, BoltzTraP2's sums give the following, with S in μV/K:

| T (K) | Net doping per cm³ | Fermi level into the band (eV) | S xx | S yy | S zz | Mean S | Mean S in the second model | σ/τ (S/(m s)) |
| --- | --- | --- | --- | --- | --- | --- | --- | --- |
| 300 | 10¹⁷ | −0.257 | +1038 | +963 | +1052 | +1025 | +956 | 6.93×10¹³ |
| 300 | 3×10¹⁷ | −0.229 | +944 | +869 | +958 | +931 | +861 | 2.08×10¹⁴ |
| 300 | 10¹⁸ | −0.197 | +840 | +765 | +854 | +827 | +758 | 6.93×10¹⁴ |
| 300 | 3×10¹⁸ | −0.169 | +745 | +670 | +759 | +732 | +663 | 2.08×10¹⁵ |
| 300 | 10¹⁹ | −0.138 | +642 | +567 | +656 | +629 | +559 | 6.93×10¹⁵ |
| 300 | 3×10¹⁹ | −0.109 | +547 | +472 | +561 | +534 | +465 | 2.07×10¹⁶ |
| 300 | 10²⁰ | −0.078 | +443 | +368 | +459 | +431 | +362 | 6.86×10¹⁶ |
| 300 | 3×10²⁰ | −0.049 | +348 | +274 | +367 | +337 | +269 | 2.02×10¹⁷ |
| 300 | 10²¹ | −0.016 | +244 | +171 | +273 | +237 | +174 | 6.28×10¹⁷ |
| 600 | 10¹⁷ | −0.570 | +1075 | +1035 | +1116 | +1084 | +1065 | 3.94×10¹³ |
| 600 | 3×10¹⁷ | −0.514 | +981 | +941 | +1022 | +990 | +971 | 1.18×10¹⁴ |
| 600 | 10¹⁸ | −0.451 | +878 | +838 | +919 | +887 | +868 | 3.94×10¹⁴ |
| 600 | 3×10¹⁸ | −0.395 | +783 | +743 | +825 | +792 | +773 | 1.18×10¹⁵ |
| 600 | 10¹⁹ | −0.332 | +679 | +639 | +721 | +689 | +670 | 3.94×10¹⁵ |
| 600 | 3×10¹⁹ | −0.276 | +585 | +545 | +627 | +594 | +575 | 1.18×10¹⁶ |
| 600 | 10²⁰ | −0.213 | +481 | +441 | +523 | +490 | +472 | 3.93×10¹⁶ |
| 600 | 3×10²⁰ | −0.156 | +386 | +346 | +428 | +396 | +378 | 1.17×10¹⁷ |
| 600 | 10²¹ | −0.091 | +281 | +243 | +324 | +292 | +277 | 3.79×10¹⁷ |
| 900 | 10¹⁷ | −0.893 | +1105 | +1080 | +1132 | +1113 | +1114 | 2.95×10¹³ |
| 900 | 3×10¹⁷ | −0.808 | +1012 | +986 | +1038 | +1019 | +1021 | 8.88×10¹³ |
| 900 | 10¹⁸ | −0.714 | +909 | +883 | +936 | +917 | +918 | 2.96×10¹⁴ |
| 900 | 3×10¹⁸ | −0.629 | +815 | +789 | +842 | +823 | +824 | 8.89×10¹⁴ |
| 900 | 10¹⁹ | −0.536 | +711 | +685 | +738 | +719 | +720 | 2.96×10¹⁵ |
| 900 | 3×10¹⁹ | −0.451 | +617 | +591 | +643 | +624 | +626 | 8.89×10¹⁵ |
| 900 | 10²⁰ | −0.357 | +513 | +487 | +540 | +521 | +522 | 2.96×10¹⁶ |
| 900 | 3×10²⁰ | −0.271 | +418 | +393 | +445 | +426 | +428 | 8.83×10¹⁶ |
| 900 | 10²¹ | −0.176 | +314 | +290 | +340 | +322 | +325 | 2.89×10¹⁷ |

With four different tenths of the k-points left out of the fit, the mean S at 300 K and 10¹⁹ holes per cm³ is +628.5, +628.7, +628.6 and +628.7.

With electrons, which are too heavy for band transport, so that these are formal values, BoltzTraP2's sums give the following, with S in μV/K:

| T (K) | Net doping per cm³ | Fermi level into the band (eV) | S xx | S yy | S zz | Mean S | Mean S in the second model | σ/τ (S/(m s)) |
| --- | --- | --- | --- | --- | --- | --- | --- | --- |
| 300 | 10¹⁷ | −0.279 | −1025 | −1013 | −1093 | −1038 | −1028 | 2.69×10¹³ |
| 300 | 3×10¹⁷ | −0.251 | −930 | −919 | −998 | −944 | −933 | 8.06×10¹³ |
| 300 | 10¹⁸ | −0.219 | −827 | −815 | −895 | −840 | −830 | 2.69×10¹⁴ |
| 300 | 3×10¹⁸ | −0.191 | −732 | −720 | −800 | −745 | −735 | 8.06×10¹⁴ |
| 300 | 10¹⁹ | −0.160 | −628 | −616 | −696 | −641 | −631 | 2.68×10¹⁵ |
| 300 | 3×10¹⁹ | −0.131 | −534 | −522 | −602 | −547 | −537 | 8.04×10¹⁵ |
| 300 | 10²⁰ | −0.100 | −430 | −418 | −498 | −443 | −433 | 2.67×10¹⁶ |
| 300 | 3×10²⁰ | −0.071 | −334 | −323 | −405 | −348 | −339 | 7.87×10¹⁶ |
| 300 | 10²¹ | −0.039 | −229 | −216 | −305 | −244 | −238 | 2.48×10¹⁷ |
| 600 | 10¹⁷ | −0.596 | −1061 | −1043 | −1125 | −1080 | −1094 | 1.42×10¹³ |
| 600 | 3×10¹⁷ | −0.539 | −966 | −948 | −1031 | −985 | −1000 | 4.26×10¹³ |
| 600 | 10¹⁸ | −0.477 | −862 | −844 | −927 | −882 | −896 | 1.42×10¹⁴ |
| 600 | 3×10¹⁸ | −0.420 | −768 | −749 | −832 | −787 | −801 | 4.26×10¹⁴ |
| 600 | 10¹⁹ | −0.358 | −664 | −646 | −728 | −683 | −697 | 1.42×10¹⁵ |
| 600 | 3×10¹⁹ | −0.301 | −569 | −551 | −634 | −589 | −603 | 4.26×10¹⁵ |
| 600 | 10²⁰ | −0.239 | −465 | −447 | −530 | −485 | −499 | 1.42×10¹⁶ |
| 600 | 3×10²⁰ | −0.181 | −370 | −352 | −435 | −390 | −404 | 4.21×10¹⁶ |
| 600 | 10²¹ | −0.117 | −265 | −246 | −330 | −285 | −301 | 1.36×10¹⁷ |
| 900 | 10¹⁷ | −0.918 | −1073 | −1055 | −1118 | −1089 | −1104 | 1.00×10¹³ |
| 900 | 3×10¹⁷ | −0.833 | −978 | −961 | −1023 | −994 | −1009 | 3.00×10¹³ |
| 900 | 10¹⁸ | −0.740 | −874 | −857 | −919 | −890 | −906 | 1.00×10¹⁴ |
| 900 | 3×10¹⁸ | −0.655 | −779 | −762 | −825 | −796 | −811 | 3.00×10¹⁴ |
| 900 | 10¹⁹ | −0.561 | −676 | −658 | −721 | −692 | −707 | 1.00×10¹⁵ |
| 900 | 3×10¹⁹ | −0.476 | −581 | −564 | −626 | −597 | −612 | 3.00×10¹⁵ |
| 900 | 10²⁰ | −0.382 | −477 | −460 | −522 | −493 | −509 | 9.97×10¹⁵ |
| 900 | 3×10²⁰ | −0.296 | −382 | −364 | −427 | −398 | −414 | 2.97×10¹⁶ |
| 900 | 10²¹ | −0.201 | −277 | −258 | −322 | −293 | −309 | 9.67×10¹⁶ |

With four different tenths of the k-points left out of the fit, the mean S at 300 K and 10¹⁹ electrons per cm³ is −641.4, −641.3, −641.4 and −641.4.

#### Limits

The error bar on a Seebeck coefficient from the bands alone is its largest change when a tenth of the k-points is left out of the fit. That covers the sampling alone, and not the functional or the model. Two of the holes' bands meet within 0.1 eV of the edge. The series rounds such a crossing, which can move the mass by more than its error bar. No power factor of F1-1 is given for holes. The holes' conductivity mass is over 3 electron masses, so they would go only about an atomic spacing between collisions, and band transport doesn't describe them. No power factor of F1-1 is given for electrons. The electrons' conductivity mass is over 3 electron masses, so they would go only about an atomic spacing between collisions, and band transport doesn't describe them. The holes are so heavy that they may hop, and the Seebeck coefficient of a band then doesn't apply. The electrons are so heavy that they may hop, and the Seebeck coefficient of a band then doesn't apply. The bands are taken as rigid, and as they are at 0 K. Whether the crystal can be doped so far, or survives these temperatures, isn't decided here.
